# Simulated properties of Ce2CuSi3S9F, polymorph F1 (part 1 of 2)

The nominal charges in Ce2CuSi3S9F are Ce +3, Cu +1, Si +4, S -2 and F -1. A structure search gave the polymorphs and their orderings their names. “The learned potential” is the interatomic potential of that search. PET-MAD and PET-OMat are open learned potentials, and are named wherever they're used. Our DFT code, like VASP, is a plane-wave DFT code. These logs supplement a report on the compound, whose other calculations supply the inputs that aren't derived here.

F1-1, one ordering of polymorph F1, as relaxed in r²SCAN+rVV10 with no U, in fractional coordinates:
P21; a 7.076, b 10.992, c 9.622, α 90.0, β 107.9, γ 90.0
Ce 2a 0.095 0.716 0.662
Ce 2a 0.546 0.357 0.626
Si 2a 0.097 0.309 0.706
Si 2a 0.604 0.700 0.722
Si 2a 0.954 0.909 0.951
Cu 2a 0.639 0.590 0.043
S 2a 0.118 0.221 0.099
S 2a 0.038 0.943 0.182
S 2a 0.551 0.069 0.194
S 2a 0.618 0.757 0.164
S 2a 0.673 0.626 0.541
S 2a 0.870 0.181 0.634
S 2a 0.884 0.913 0.475
S 2a 0.450 0.863 0.667
S 2a 0.184 0.928 0.865
F 2a 0.230 0.498 0.109
Ce has 7 or 8 S at 2.84–3.27 Å; Si has 4 S/F at 1.59–2.21 Å; Cu has 3 S at 2.20–2.28 Å.
By those neighbours, the Ce polyhedra share corners and edges with one another and form sheets; the Si polyhedra share corners with one another and form isolated groups; no two Cu share an anion. All the bonds between cations and anions together form a three-dimensional network.

A calculation below may use another cell or other axes, or relax the structure again.

## Magnetism of Ce2CuSi3S9F, polymorph F1

The report has this polymorph's magnetic study, which fixed its Hubbard U as follows.

Our DFT code, linear response in r²SCAN+U, polymorph F1, in a first state, with U in = Ce 4.0 eV, cell repeated 1×1×1
Crystal: 32 atoms, lattice volume = 712.206 Å³
Ce (atom 28 and its equivalents): n₀ = 1.1262, χ₀ = -0.0486 eV⁻¹, χ = -0.0412 eV⁻¹, U = 3.696 eV
Ce (atom 29 and its equivalents): n₀ = 1.1227, χ₀ = -0.0461 eV⁻¹, χ = -0.0395 eV⁻¹, U = 3.627 eV
Ce (atom 30 and its equivalents): n₀ = 1.1227, χ₀ = -0.0461 eV⁻¹, χ = -0.0395 eV⁻¹, U = 3.628 eV
Ce (atom 31 and its equivalents): n₀ = 1.1262, χ₀ = -0.0486 eV⁻¹, χ = -0.0412 eV⁻¹, U = 3.696 eV

Our DFT code, linear response in r²SCAN+U, polymorph F1, in the lowest state of that study, with U in = Ce 3.66 eV, cell repeated 1×1×1
Crystal: 32 atoms, lattice volume = 712.206 Å³
Ce (atom 28 and its equivalents): n₀ = 1.1333, χ₀ = -0.0529 eV⁻¹, χ = -0.0441 eV⁻¹, U = 3.805 eV
Ce (atom 29 and its equivalents): n₀ = 1.1295, χ₀ = -0.0502 eV⁻¹, χ = -0.0423 eV⁻¹, U = 3.737 eV

U by element, polymorph F1. The U used comes from the state before the last search, as the mean over that element's sites, and the last column is how far it moves when recalculated in that search's lowest state
element  U used (eV)  from             change (eV)
Ce       3.66         linear response  0.11

## The Hubbard U of Ce2CuSi3S9F, polymorph F1

Semilocal functionals spread the electrons of a partly filled d or f shell too far, because each electron partly repels itself. DFT+U adds a penalty on fractional occupations of that shell, and its strength U has to come from somewhere. Here it is calculated in two ways, in VASP 6.6.1 with r²SCAN.

The structure is state F1-1 of polymorph F1. These are its lattice vectors in Å, and its atoms with their fractional coordinates:

```
  -7.0763    0.0000    0.0121
   2.9411    0.0000   -9.1613
   0.0000  -10.9921    0.0000
1 F 0.7705 0.8915 0.0017
2 F 0.2295 0.1085 0.5017
3 Si 0.9034 0.2937 0.1910
4 Si 0.3956 0.2785 0.7998
5 Si 0.6044 0.7215 0.2998
6 Si 0.0966 0.7063 0.6910
7 Si 0.0456 0.0494 0.5907
8 Si 0.9544 0.9506 0.0907
9 S 0.8822 0.9007 0.2786
10 S 0.9620 0.8176 0.5566
11 S 0.0380 0.1824 0.0566
12 S 0.1178 0.0993 0.7786
13 S 0.4493 0.8057 0.4305
14 S 0.3819 0.8362 0.7429
15 S 0.6181 0.1638 0.2429
16 S 0.5507 0.1943 0.9305
17 S 0.3272 0.4592 0.8740
18 S 0.1298 0.3657 0.3195
19 S 0.8702 0.6343 0.8195
20 S 0.6728 0.5408 0.3740
21 S 0.1159 0.5251 0.5875
22 S 0.8841 0.4749 0.0875
23 S 0.5496 0.3326 0.6373
24 S 0.4504 0.6674 0.1373
25 S 0.8164 0.1352 0.5720
26 S 0.1836 0.8648 0.0720
27 Cu 0.3605 0.9570 0.9097
28 Cu 0.6395 0.0430 0.4097
29 Ce 0.9048 0.3382 0.7843
30 Ce 0.4544 0.3736 0.1430
31 Ce 0.5456 0.6264 0.6430
32 Ce 0.0952 0.6618 0.2843
```

### The U that matches a hybrid functional

A hybrid functional removes part of the same self-interaction error as a U does, with no parameter for each element. So one way to fix U is to ask at which value r²SCAN+U leaves the same moment on the open shell as HSE06 does. That moment measures how far the shell's electrons are shared with its neighbours. All these runs have the cell of 32 atoms, a 2×2×1 k-mesh and a cutoff of 500 eV, so that they can be compared directly. The U has Dudarev's form, in which it stands for U − J. Every run starts from the orbitals at U = 4 eV, directly or through its neighbours in U, and is restarted if it doesn't settle, sometimes from free atoms. The inputs shown are excerpts, and the cycles shown are the last start's last. HSE06 has PRECFOCK = Fast. In the tables of moments, ion 29 is Ce, ion 30 is Ce, ion 31 is Ce, ion 32 is Ce.

#### r²SCAN+U at U = 0 eV

```
DAV:  13    -0.393441868160E+03    0.51593E-04   -0.23581E-04  2640   0.989E-02    0.956E-02
DAV:  14    -0.393441875457E+03   -0.72969E-05   -0.11637E-04  2344   0.526E-02
   1 F= -.39344188E+03 E0= -.39344188E+03  d E =-.417053E-27  mag=     4.0000

 magnetization (x)
# of ion       s       p       d       f       tot
   29        0.017  -0.099   0.009   0.995   0.922
   30        0.016  -0.098   0.010   0.990   0.918
   31        0.016  -0.098   0.010   0.990   0.918
   32        0.017  -0.099   0.009   0.995   0.922
```

| Spin | Highest filled level (eV) | Lowest empty level (eV) |
| --- | --- | --- |
| 1 | 4.7855 | 5.7462 |
| 2 | 4.2908 | 6.5225 |

The gap is 5.7462 − (4.7855) = 0.9607 eV.

#### r²SCAN+U at U = 2 eV

```
DAV:  11    -0.392687932425E+03    0.23440E-04   -0.86487E-04  3256   0.234E-01    0.535E-02
DAV:  12    -0.392687952099E+03   -0.19674E-04   -0.14387E-04  2376   0.626E-02
   1 F= -.39268795E+03 E0= -.39268795E+03  d E =-.341537E-22  mag=     4.0000

 magnetization (x)
# of ion       s       p       d       f       tot
   29        0.017  -0.098   0.009   0.990   0.918
   30        0.017  -0.097   0.010   0.987   0.916
   31        0.017  -0.097   0.010   0.987   0.916
   32        0.017  -0.098   0.009   0.990   0.918
```

| Spin | Highest filled level (eV) | Lowest empty level (eV) |
| --- | --- | --- |
| 1 | 4.3315 | 6.3488 |
| 2 | 4.3262 | 6.6176 |

The gap is 6.3488 − (4.3315) = 2.0173 eV.

#### r²SCAN+U at U = 4 eV

```
ENCUT = 500
LASPH = True
LMAXMIX = 6
EDIFF = 3.2e-05
ISMEAR = 0
SIGMA = 0.03
ISPIN = 2
LDAU = True
LDAUTYPE = 2
LDAUL = -1 -1 -1 -1 3
LDAUU = 0 0 0 0 4
LDAUJ = 0 0 0 0 0
METAGGA = R2SCAN
ISTART = 1
ICHARG = 0
```

```
DAV:   4    -0.392125497302E+03   -0.70738E-05   -0.48081E-06  2032   0.148E-02    0.147E-02
DAV:   5    -0.392125503807E+03   -0.65046E-05   -0.70824E-06  1888   0.241E-02
   1 F= -.39212550E+03 E0= -.39212550E+03  d E =-.340064E-15  mag=     4.0000

 magnetization (x)
# of ion       s       p       d       f       tot
   29        0.017  -0.097   0.009   0.987   0.916
   30        0.017  -0.096   0.009   0.985   0.915
   31        0.017  -0.096   0.009   0.985   0.915
   32        0.017  -0.097   0.009   0.987   0.916
```

| Spin | Highest filled level (eV) | Lowest empty level (eV) |
| --- | --- | --- |
| 1 | 4.3426 | 6.4812 |
| 2 | 4.3428 | 6.6220 |

The gap is 6.4812 − (4.3428) = 2.1384 eV.

#### r²SCAN+U at U = 6 eV

```
DAV:  12    -0.391693988581E+03    0.47492E-04   -0.29937E-04  2912   0.122E-01    0.113E-01
DAV:  13    -0.391693992672E+03   -0.40913E-05   -0.22104E-04  3320   0.551E-02
   1 F= -.39169399E+03 E0= -.39169399E+03  d E =-.398464E-19  mag=     4.0000

 magnetization (x)
# of ion       s       p       d       f       tot
   29        0.017  -0.095   0.009   0.987   0.917
   30        0.017  -0.095   0.009   0.986   0.917
   31        0.017  -0.095   0.009   0.986   0.917
   32        0.017  -0.095   0.009   0.987   0.917
```

| Spin | Highest filled level (eV) | Lowest empty level (eV) |
| --- | --- | --- |
| 1 | 4.3560 | 6.4842 |
| 2 | 4.3567 | 6.6180 |

The gap is 6.4842 − (4.3567) = 2.1275 eV.

#### r²SCAN+U at U = 8 eV

```
DAV:  12    -0.391354708179E+03    0.72565E-04   -0.16236E-04  2648   0.106E-01    0.189E-01
DAV:  13    -0.391354714849E+03   -0.66701E-05   -0.12527E-04  2648   0.533E-02
   1 F= -.39135471E+03 E0= -.39135471E+03  d E =-.147498E-29  mag=     4.0000

 magnetization (x)
# of ion       s       p       d       f       tot
   29        0.017  -0.095   0.009   0.988   0.919
   30        0.017  -0.094   0.010   0.987   0.919
   31        0.017  -0.094   0.010   0.987   0.919
   32        0.017  -0.095   0.009   0.988   0.919
```

| Spin | Highest filled level (eV) | Lowest empty level (eV) |
| --- | --- | --- |
| 1 | 4.3633 | 6.4804 |
| 2 | 4.3637 | 6.6135 |

The gap is 6.4804 − (4.3637) = 2.1167 eV.

#### r²SCAN+U at U = 10 eV

```
DAV:  13    -0.391083301751E+03   -0.34620E-04   -0.11433E-04  2552   0.394E-02    0.109E-01
DAV:  14    -0.391083305333E+03   -0.35822E-05   -0.20465E-05  1776   0.262E-02
   1 F= -.39108331E+03 E0= -.39108331E+03  d E =-.576780E-32  mag=     4.0000

 magnetization (x)
# of ion       s       p       d       f       tot
   29        0.017  -0.094   0.009   0.990   0.922
   30        0.017  -0.094   0.010   0.989   0.922
   31        0.017  -0.094   0.010   0.989   0.922
   32        0.017  -0.094   0.009   0.990   0.922
```

| Spin | Highest filled level (eV) | Lowest empty level (eV) |
| --- | --- | --- |
| 1 | 4.3689 | 6.4764 |
| 2 | 4.3696 | 6.6099 |

The gap is 6.4764 − (4.3696) = 2.1068 eV.

#### HSE06

```
ENCUT = 500
LASPH = True
LMAXMIX = 6
EDIFF = 0.000128
ISMEAR = 0
SIGMA = 0.03
ISPIN = 2
GGA = PE
LHFCALC = True
HFSCREEN = 0.20787
PRECFOCK = Fast
ISTART = 1
ICHARG = 0
```

```
DAV:   7    -0.221166037553E+03    0.13844E-03   -0.21449E-04  2624   0.906E-02    0.102E+00
DAV:   8    -0.221166028350E+03    0.92026E-05   -0.32702E-04  2496   0.874E-02
   1 F= -.22116603E+03 E0= -.22116603E+03  d E =-.750608E-32  mag=     4.0000

 magnetization (x)
# of ion       s       p       d       f       tot
   29        0.002  -0.044   0.009   0.977   0.944
   30        0.002  -0.044   0.009   0.976   0.943
   31        0.002  -0.044   0.009   0.976   0.943
   32        0.002  -0.044   0.009   0.977   0.944
```

| Spin | Highest filled level (eV) | Lowest empty level (eV) |
| --- | --- | --- |
| 1 | 3.6170 | 6.6951 |
| 2 | 3.5947 | 6.8172 |

The gap is 6.6951 − (3.6170) = 3.0781 eV.

#### The start of HSE06

HSE06 ran beside the scan, and went on from a run at U = 4 eV of its own, which had the same input and ended as follows.

```
DAV:  50    -0.392090037984E+03    0.13565E-03   -0.79262E-04  3780   0.110E-01    0.236E-01
DAV:  51    -0.392090029029E+03    0.89550E-05   -0.20559E-04  3270   0.582E-02
   1 F= -.39209003E+03 E0= -.39209003E+03  d E =-.864610E-11  mag=     4.0000

 magnetization (x)
# of ion       s       p       d       f       tot
   29        0.017  -0.097   0.010   0.985   0.914
   30        0.017  -0.095   0.010   0.985   0.916
   31        0.017  -0.095   0.010   0.985   0.916
   32        0.017  -0.097   0.010   0.985   0.914
```

Its energy differs from the scan's at that U by 0.04 eV per cell, so the two may fill their orbitals differently.

#### Matching

HSE06's gap is 3.0781 eV, and the scan's gaps run from 0.9607 to 2.1384 eV. No two neighbouring runs with a gap and HSE06's spin state lie on either side of it, so the gap fixes no U.

The gap reaches half of HSE06's at U = 0 + 2 × (1.5391 − 0.9607) / (2.0173 − 0.9607) = 1.09 eV. No shell that gets a U is given a lower one, so that the crystal stays clearly an insulator, as it is in HSE06.

Ce's mean moment changes by under 0.02 μB over the scan, so it can't fix a U.

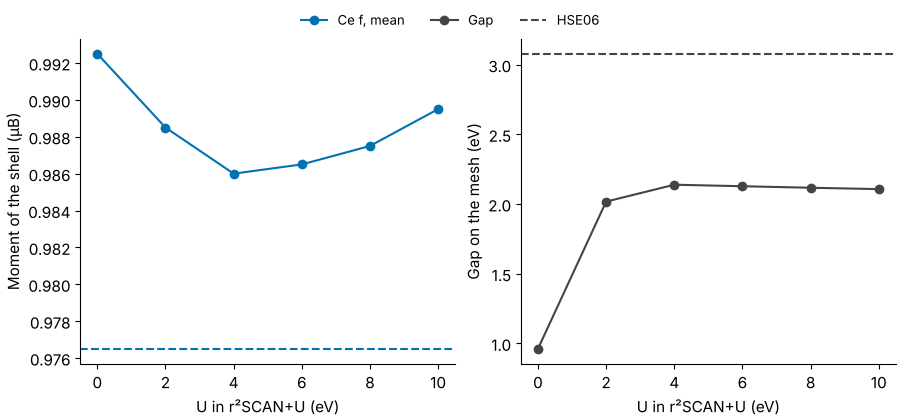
The open shell's moment (left) and the gap (right) in r²SCAN+U against U. The dashed lines are HSE06's values on the same cell and k-mesh.

### Linear response

The exact energy is straight between whole numbers of electrons, and a semilocal functional's is curved. DFT+U assumes that the same should hold for one shell. Linear response measures that curvature. The levels of one atom's shell are lowered by a small amount α, and the shell's electrons N are counted. With the density held the answer is χ₀ = dN/dα, which comes from the orbitals mixing anew, and in a metal also from their refilling. Once the density is self-consistent it is χ, which the electrons' repulsion has made smaller. Then U = 1/χ − 1/χ₀. In VASP the shift is LDAUTYPE = 3, whose LDAUU and LDAUJ lower the two spins' levels. It can't be joined with a U, so the state that answers is plain r²SCAN's. A meta-GGA's potential depends on the kinetic-energy density too, so that is held along with the density. The occupation matrices are held with them, which is why the bare count is read from the table of charges. Only the shifted atom's own answer is inverted, and not the matrix over all sites.

#### Ce (atom 29), in a cell of 32 atoms

The cell is the primitive one, which puts the shifted atom's nearest image 7.08 Å away, and the k-mesh is 3×2×2. The shifted atom is made a species of its own, so these outputs number the ions anew, with it as ion 1. Of the other Ce, ion 30 lies 5.15 Å from it, ion 31 lies 4.57 Å from it, ion 32 lies 6.26 Å from it.

The main lines of the ground state's input and its cycles, both from its last start if it needed several, the shell's occupation matrix for each spin, and the charges and moments:

```
ENCUT = 500
LASPH = True
LMAXMIX = 6
EDIFF = 9.6e-06
ISMEAR = 0
SIGMA = 0.03
ISPIN = 2
METAGGA = R2SCAN
LDAU = True
LDAUTYPE = 3
LDAUL = 3 -1 -1 -1 -1 3
LDAUU = 0 0 0 0 0 0
LDAUJ = 0 0 0 0 0 0
ISTART = 1
ICHARG = 0
```

```
       N       E                     dE             d eps       ncg     rms          rms(c)
DAV:   1    -0.393483751481E+03   -0.39348E+03   -0.35797E-06  3928   0.418E-03    0.101E-03
DAV:   2    -0.393483751847E+03   -0.36642E-06   -0.41948E-07  3960   0.273E-03    0.904E-04
DAV:   3    -0.393483751881E+03   -0.33280E-07   -0.18004E-07  3672   0.154E-03    0.922E-04
DAV:   4    -0.393483751864E+03    0.16646E-07   -0.11543E-07  3288   0.133E-03    0.948E-04
DAV:   5    -0.393483751888E+03   -0.24276E-07   -0.90305E-08  3064   0.111E-03
   1 F= -.39348375E+03 E0= -.39348375E+03  d E =-.330324E-34  mag=     4.0000
```

```
spin component  1
  0.2959 -0.0858  0.1865  0.0396  0.3005  0.1921 -0.0912
 -0.0858  0.0532 -0.0659 -0.0062 -0.1115 -0.0582  0.0397
  0.1865 -0.0659  0.1481  0.0319  0.2154  0.1289 -0.0616
  0.0396 -0.0062  0.0319  0.0197  0.0363  0.0295 -0.0081
  0.3005 -0.1115  0.2154  0.0363  0.3745  0.2043 -0.1058
  0.1921 -0.0582  0.1289  0.0295  0.2043  0.1437 -0.0604
 -0.0912  0.0397 -0.0616 -0.0081 -0.1058 -0.0604  0.0401
spin component  2
  0.0136  0.0056 -0.0032  0.0017 -0.0059  0.0029  0.0010
  0.0056  0.0117  0.0011  0.0029 -0.0015  0.0031  0.0038
 -0.0032  0.0011  0.0086  0.0030 -0.0007 -0.0016  0.0012
  0.0017  0.0029  0.0030  0.0107 -0.0030  0.0024  0.0014
 -0.0059 -0.0015 -0.0007 -0.0030  0.0126 -0.0062  0.0004
  0.0029  0.0031 -0.0016  0.0024 -0.0062  0.0145  0.0009
  0.0010  0.0038  0.0012  0.0014  0.0004  0.0009  0.0063
```

```
 total charge
# of ion       s       p       d       f       tot
    1        2.061   5.792   0.448   1.149   9.450
   30        2.061   5.793   0.454   1.144   9.452
   31        2.061   5.793   0.454   1.144   9.452
   32        2.061   5.792   0.448   1.149   9.450

 magnetization (x)
# of ion       s       p       d       f       tot
    1        0.017  -0.099   0.009   0.996   0.922
   30        0.017  -0.098   0.010   0.990   0.918
   31        0.017  -0.098   0.010   0.990   0.918
   32        0.017  -0.099   0.009   0.996   0.923
```

The two traces add to 1.0752 + 0.0780 = 1.1532 f electrons. The table of charges is a slightly different projection, and has 1.149. A run with the density held has this input, and a self-consistent one ICHARG = 1 in place of 11:

```
ENCUT = 500
LASPH = True
LMAXMIX = 6
EDIFF = 9.6e-06
ISMEAR = 0
SIGMA = 0.03
ISPIN = 2
METAGGA = R2SCAN
LDAU = True
LDAUTYPE = 3
LDAUL = 3 -1 -1 -1 -1 3
LDAUU = 0.2 0.0 0.0 0.0 0.0 0.0
LDAUJ = 0.2 0.0 0.0 0.0 0.0 0.0
ISTART = 1
ICHARG = 11
```

With the density held, and LDAUU = 0 and LDAUJ = 0, which should give back the ground state:

```
DAV:   5    -0.393483751887E+03   -0.31396E-08   -0.31582E-08  2792   0.528E-04
DAV:   6    -0.393483751889E+03   -0.26757E-08   -0.26790E-08  2776   0.436E-04
   1 F= -.39348375E+03 E0= -.39348375E+03  d E =-.342200E-34  mag=     4.0000

 total charge
# of ion       s       p       d       f       tot
    1        2.061   5.792   0.448   1.149   9.450
   30        2.061   5.793   0.454   1.144   9.452
   31        2.061   5.793   0.454   1.144   9.452
   32        2.061   5.792   0.448   1.149   9.450

 magnetization (x)
# of ion       s       p       d       f       tot
    1        0.017  -0.099   0.009   0.996   0.923
   30        0.017  -0.098   0.010   0.990   0.918
   31        0.017  -0.098   0.010   0.990   0.918
   32        0.017  -0.099   0.009   0.996   0.923
```

With the density held, and LDAUU = 0.2 and LDAUJ = 0.2:

```
DAV:   5    -0.393716703779E+03   -0.29500E-07   -0.29533E-07  3384   0.261E-03
DAV:   6    -0.393716703797E+03   -0.17753E-07   -0.17815E-07  2960   0.203E-03
   1 F= -.39371670E+03 E0= -.39371670E+03  d E =-.380797E-34  mag=     4.0000

 total charge
# of ion       s       p       d       f       tot
    1        2.061   5.792   0.448   1.173   9.473
   30        2.061   5.793   0.454   1.143   9.452
   31        2.061   5.793   0.454   1.143   9.451
   32        2.061   5.792   0.448   1.149   9.449

 magnetization (x)
# of ion       s       p       d       f       tot
    1        0.017  -0.099   0.009   1.005   0.932
   30        0.017  -0.098   0.010   0.990   0.918
   31        0.017  -0.098   0.010   0.990   0.918
   32        0.017  -0.099   0.009   0.995   0.922
```

With the density held, and LDAUU = -0.2 and LDAUJ = -0.2:

```
DAV:   5    -0.393255204616E+03   -0.27783E-07   -0.27816E-07  3592   0.243E-03
DAV:   6    -0.393255204633E+03   -0.16880E-07   -0.16779E-07  2984   0.189E-03
   1 F= -.39325520E+03 E0= -.39325520E+03  d E =-.133753E-12  mag=     4.0000

 total charge
# of ion       s       p       d       f       tot
    1        2.061   5.792   0.449   1.129   9.430
   30        2.061   5.793   0.454   1.144   9.452
   31        2.061   5.793   0.454   1.144   9.453
   32        2.061   5.792   0.448   1.149   9.450

 magnetization (x)
# of ion       s       p       d       f       tot
    1        0.017  -0.099   0.009   0.988   0.915
   30        0.017  -0.098   0.010   0.990   0.919
   31        0.017  -0.098   0.010   0.991   0.919
   32        0.017  -0.099   0.009   0.996   0.923
```

Self-consistent, with LDAUU = 0.2 and LDAUJ = 0.2:

```
DAV:   9    -0.393715705604E+03    0.63856E-06   -0.14805E-05  4096   0.156E-02    0.484E-02
DAV:  10    -0.393715704472E+03    0.11319E-05   -0.10178E-05  3960   0.203E-02
   1 F= -.39371570E+03 E0= -.39371570E+03  d E =-.720763E-35  mag=     4.0000

spin component  1
  0.2973 -0.0855  0.1863  0.0397  0.2997  0.1925 -0.0913
 -0.0855  0.0551 -0.0663 -0.0056 -0.1124 -0.0579  0.0406
  0.1863 -0.0663  0.1496  0.0324  0.2156  0.1290 -0.0615
  0.0397 -0.0056  0.0324  0.0207  0.0357  0.0297 -0.0076
  0.2997 -0.1124  0.2156  0.0357  0.3762  0.2039 -0.1062
  0.1925 -0.0579  0.1290  0.0297  0.2039  0.1447 -0.0604
 -0.0913  0.0406 -0.0615 -0.0076 -0.1062 -0.0604  0.0409
spin component  2
  0.0144  0.0060 -0.0033  0.0018 -0.0062  0.0031  0.0011
  0.0060  0.0123  0.0011  0.0031 -0.0015  0.0033  0.0040
 -0.0033  0.0011  0.0091  0.0032 -0.0008 -0.0017  0.0013
  0.0018  0.0031  0.0032  0.0112 -0.0032  0.0025  0.0015
 -0.0062 -0.0015 -0.0008 -0.0032  0.0132 -0.0066  0.0005
  0.0031  0.0033 -0.0017  0.0025 -0.0066  0.0153  0.0010
  0.0011  0.0040  0.0013  0.0015  0.0005  0.0010  0.0066
```

The traces are 1.0845 + 0.0821 = 1.1666.

Self-consistent, with LDAUU = -0.2 and LDAUJ = -0.2:

```
DAV:   9    -0.393254422329E+03    0.34990E-07   -0.92797E-06  4488   0.157E-02    0.631E-02
DAV:  10    -0.393254428570E+03   -0.62413E-05   -0.18359E-05  3808   0.175E-02
   1 F= -.39325443E+03 E0= -.39325443E+03  d E =-.125861E-25  mag=     4.0000

spin component  1
  0.2945 -0.0861  0.1865  0.0395  0.3012  0.1917 -0.0911
 -0.0861  0.0515 -0.0655 -0.0068 -0.1107 -0.0584  0.0390
  0.1865 -0.0655  0.1466  0.0314  0.2151  0.1287 -0.0616
  0.0395 -0.0068  0.0314  0.0188  0.0367  0.0292 -0.0084
  0.3012 -0.1107  0.2151  0.0367  0.3729  0.2046 -0.1055
  0.1917 -0.0584  0.1287  0.0292  0.2046  0.1427 -0.0605
 -0.0911  0.0390 -0.0616 -0.0084 -0.1055 -0.0605  0.0394
spin component  2
  0.0130  0.0053 -0.0030  0.0016 -0.0056  0.0028  0.0009
  0.0053  0.0111  0.0010  0.0027 -0.0014  0.0030  0.0036
 -0.0030  0.0010  0.0082  0.0028 -0.0007 -0.0015  0.0011
  0.0016  0.0027  0.0028  0.0101 -0.0029  0.0022  0.0013
 -0.0056 -0.0014 -0.0007 -0.0029  0.0120 -0.0059  0.0004
  0.0028  0.0030 -0.0015  0.0022 -0.0059  0.0138  0.0009
  0.0009  0.0036  0.0011  0.0013  0.0004  0.0009  0.0060
```

The traces are 1.0664 + 0.0742 = 1.1406.

With the density held, and LDAUU = 0.1 and LDAUJ = 0.1:

```
DAV:   5    -0.393599631440E+03   -0.93023E-08   -0.92875E-08  3024   0.153E-03
DAV:   6    -0.393599631445E+03   -0.57589E-08   -0.56221E-08  2832   0.117E-03
   1 F= -.39359963E+03 E0= -.39359963E+03  d E =-.306511E-34  mag=     4.0000

 total charge
# of ion       s       p       d       f       tot
    1        2.061   5.792   0.448   1.160   9.461
   30        2.061   5.793   0.454   1.143   9.452
   31        2.061   5.793   0.454   1.143   9.452
   32        2.061   5.792   0.448   1.149   9.450

 magnetization (x)
# of ion       s       p       d       f       tot
    1        0.017  -0.099   0.009   1.000   0.927
   30        0.017  -0.098   0.010   0.990   0.918
   31        0.017  -0.098   0.010   0.990   0.918
   32        0.017  -0.099   0.009   0.996   0.922
```

With the density held, and LDAUU = -0.1 and LDAUJ = -0.1:

```
DAV:   5    -0.393368969560E+03   -0.94442E-08   -0.94834E-08  3040   0.150E-03
DAV:   6    -0.393368969566E+03   -0.58317E-08   -0.57100E-08  2840   0.114E-03
   1 F= -.39336897E+03 E0= -.39336897E+03  d E =-.263434E-25  mag=     4.0000

 total charge
# of ion       s       p       d       f       tot
    1        2.061   5.792   0.448   1.138   9.440
   30        2.061   5.793   0.454   1.144   9.452
   31        2.061   5.793   0.454   1.144   9.452
   32        2.061   5.792   0.448   1.149   9.450

 magnetization (x)
# of ion       s       p       d       f       tot
    1        0.017  -0.099   0.009   0.992   0.919
   30        0.017  -0.098   0.010   0.990   0.919
   31        0.017  -0.098   0.010   0.990   0.919
   32        0.017  -0.099   0.009   0.996   0.923
```

Self-consistent, with LDAUU = 0.1 and LDAUJ = 0.1:

```
DAV:   9    -0.393599390406E+03    0.11603E-05   -0.99695E-06  3256   0.147E-02    0.143E-02
DAV:  10    -0.393599389390E+03    0.10161E-05   -0.40328E-06  2816   0.963E-03
   1 F= -.39359939E+03 E0= -.39359939E+03  d E =-.147037E-34  mag=     4.0000

spin component  1
  0.2966 -0.0857  0.1864  0.0397  0.3001  0.1923 -0.0912
 -0.0857  0.0541 -0.0661 -0.0059 -0.1119 -0.0581  0.0401
  0.1864 -0.0661  0.1488  0.0321  0.2155  0.1289 -0.0616
  0.0397 -0.0059  0.0321  0.0202  0.0360  0.0296 -0.0078
  0.3001 -0.1119  0.2155  0.0360  0.3753  0.2041 -0.1060
  0.1923 -0.0581  0.1289  0.0296  0.2041  0.1442 -0.0604
 -0.0912  0.0401 -0.0616 -0.0078 -0.1060 -0.0604  0.0405
spin component  2
  0.0140  0.0058 -0.0033  0.0018 -0.0060  0.0030  0.0011
  0.0058  0.0120  0.0011  0.0030 -0.0015  0.0032  0.0039
 -0.0033  0.0011  0.0088  0.0031 -0.0007 -0.0016  0.0012
  0.0018  0.0030  0.0031  0.0109 -0.0031  0.0024  0.0014
 -0.0060 -0.0015 -0.0007 -0.0031  0.0128 -0.0064  0.0005
  0.0030  0.0032 -0.0016  0.0024 -0.0064  0.0149  0.0009
  0.0011  0.0039  0.0012  0.0014  0.0005  0.0009  0.0064
```

The traces are 1.0797 + 0.0798 = 1.1595.

Self-consistent, with LDAUU = -0.1 and LDAUJ = -0.1:

```
DAV:   9    -0.393368768885E+03   -0.10962E-05   -0.42401E-06  3064   0.125E-02    0.143E-02
DAV:  10    -0.393368770313E+03   -0.14281E-05   -0.30779E-06  2816   0.111E-02
   1 F= -.39336877E+03 E0= -.39336877E+03  d E =-.256927E-31  mag=     4.0000

spin component  1
  0.2952 -0.0860  0.1865  0.0395  0.3009  0.1919 -0.0912
 -0.0860  0.0523 -0.0657 -0.0065 -0.1111 -0.0583  0.0393
  0.1865 -0.0657  0.1473  0.0317  0.2153  0.1288 -0.0616
  0.0395 -0.0065  0.0317  0.0192  0.0365  0.0293 -0.0082
  0.3009 -0.1111  0.2153  0.0365  0.3737  0.2045 -0.1057
  0.1919 -0.0583  0.1288  0.0293  0.2045  0.1432 -0.0605
 -0.0912  0.0393 -0.0616 -0.0082 -0.1057 -0.0605  0.0398
spin component  2
  0.0133  0.0055 -0.0031  0.0016 -0.0057  0.0028  0.0010
  0.0055  0.0114  0.0010  0.0028 -0.0015  0.0031  0.0037
 -0.0031  0.0010  0.0084  0.0029 -0.0007 -0.0015  0.0012
  0.0016  0.0028  0.0029  0.0104 -0.0030  0.0023  0.0013
 -0.0057 -0.0015 -0.0007 -0.0030  0.0123 -0.0061  0.0004
  0.0028  0.0031 -0.0015  0.0023 -0.0061  0.0142  0.0009
  0.0010  0.0037  0.0012  0.0013  0.0004  0.0009  0.0062
```

The traces are 1.0707 + 0.0762 = 1.1469.

With the density held, and LDAUU = 0.2 and LDAUJ = -0.2:

```
DAV:   5    -0.393685440302E+03   -0.28136E-07   -0.28064E-07  3464   0.250E-03
DAV:   6    -0.393685440319E+03   -0.17017E-07   -0.17039E-07  2984   0.194E-03
   1 F= -.39368544E+03 E0= -.39368544E+03  d E =-.857495E-35  mag=     4.0000

 total charge
# of ion       s       p       d       f       tot
    1        2.061   5.792   0.448   1.159   9.460
   30        2.061   5.793   0.454   1.143   9.452
   31        2.061   5.793   0.454   1.143   9.452
   32        2.061   5.792   0.448   1.149   9.449

 magnetization (x)
# of ion       s       p       d       f       tot
    1        0.017  -0.099   0.009   1.018   0.945
   30        0.017  -0.098   0.010   0.990   0.918
   31        0.017  -0.098   0.010   0.990   0.918
   32        0.017  -0.099   0.009   0.995   0.922
```

With the density held, and LDAUU = -0.2 and LDAUJ = 0.2:

```
DAV:   5    -0.393286468094E+03   -0.29315E-07   -0.29286E-07  3512   0.254E-03
DAV:   6    -0.393286468111E+03   -0.17597E-07   -0.17555E-07  2960   0.198E-03
   1 F= -.39328647E+03 E0= -.39328647E+03  d E =-.312108E-12  mag=     4.0000

 total charge
# of ion       s       p       d       f       tot
    1        2.061   5.792   0.448   1.142   9.443
   30        2.061   5.793   0.454   1.144   9.452
   31        2.061   5.793   0.454   1.144   9.452
   32        2.061   5.792   0.448   1.149   9.450

 magnetization (x)
# of ion       s       p       d       f       tot
    1        0.017  -0.099   0.010   0.974   0.902
   30        0.017  -0.098   0.010   0.990   0.919
   31        0.017  -0.098   0.010   0.991   0.919
   32        0.017  -0.099   0.009   0.996   0.923
```

Self-consistent, with LDAUU = 0.2 and LDAUJ = -0.2:

```
DAV:   9    -0.393685385769E+03   -0.30272E-05   -0.59922E-06  2896   0.199E-02    0.508E-02
DAV:  10    -0.393685384714E+03    0.10548E-05   -0.22015E-05  5104   0.193E-02
   1 F= -.39368538E+03 E0= -.39368538E+03  d E =-.117486E-10  mag=     4.0000

spin component  1
  0.2982 -0.0849  0.1863  0.0401  0.2992  0.1930 -0.0911
 -0.0849  0.0558 -0.0661 -0.0053 -0.1124 -0.0576  0.0408
  0.1863 -0.0661  0.1504  0.0329  0.2156  0.1291 -0.0613
  0.0401 -0.0053  0.0329  0.0214  0.0357  0.0301 -0.0075
  0.2992 -0.1124  0.2156  0.0357  0.3768  0.2037 -0.1061
  0.1930 -0.0576  0.1291  0.0301  0.2037  0.1455 -0.0603
 -0.0911  0.0408 -0.0613 -0.0075 -0.1061 -0.0603  0.0411
spin component  2
  0.0122  0.0050 -0.0029  0.0015 -0.0052  0.0025  0.0009
  0.0050  0.0104  0.0009  0.0025 -0.0013  0.0028  0.0034
 -0.0029  0.0009  0.0076  0.0026 -0.0006 -0.0014  0.0010
  0.0015  0.0025  0.0026  0.0095 -0.0027  0.0020  0.0012
 -0.0052 -0.0013 -0.0006 -0.0027  0.0112 -0.0056  0.0004
  0.0025  0.0028 -0.0014  0.0020 -0.0056  0.0130  0.0008
  0.0009  0.0034  0.0010  0.0012  0.0004  0.0008  0.0057
```

The traces are 1.0892 + 0.0696 = 1.1588.

Self-consistent, with LDAUU = -0.2 and LDAUJ = 0.2:

```
DAV:   9    -0.393286536622E+03    0.71293E-06   -0.27447E-06  2824   0.830E-03    0.252E-02
DAV:  10    -0.393286537911E+03   -0.12891E-05   -0.13967E-06  2792   0.512E-03
   1 F= -.39328654E+03 E0= -.39328654E+03  d E =-.288719E-15  mag=     4.0000

spin component  1
  0.2936 -0.0866  0.1865  0.0391  0.3016  0.1912 -0.0913
 -0.0866  0.0509 -0.0656 -0.0070 -0.1108 -0.0587  0.0388
  0.1865 -0.0656  0.1458  0.0310  0.2151  0.1286 -0.0618
  0.0391 -0.0070  0.0310  0.0182  0.0367  0.0288 -0.0085
  0.3016 -0.1108  0.2151  0.0367  0.3722  0.2047 -0.1057
  0.1912 -0.0587  0.1286  0.0288  0.2047  0.1419 -0.0606
 -0.0913  0.0388 -0.0618 -0.0085 -0.1057 -0.0606  0.0393
spin component  2
  0.0153  0.0064 -0.0035  0.0020 -0.0066  0.0034  0.0012
  0.0064  0.0132  0.0012  0.0034 -0.0017  0.0036  0.0043
 -0.0035  0.0012  0.0099  0.0035 -0.0008 -0.0017  0.0014
  0.0020  0.0034  0.0035  0.0120 -0.0034  0.0027  0.0016
 -0.0066 -0.0017 -0.0008 -0.0034  0.0141 -0.0069  0.0005
  0.0034  0.0036 -0.0017  0.0027 -0.0069  0.0162  0.0010
  0.0012  0.0043  0.0014  0.0016  0.0005  0.0010  0.0070
```

The traces are 1.0619 + 0.0877 = 1.1496.

For shifts of ±0.2 eV, χ₀ = (1.173 − 1.129) / 0.4 = 0.11000 and χ = (1.1666 − 1.1406) / 0.4 = 0.06500 electrons per eV. So U = 1/χ − 1/χ₀ = 15.38 − 9.09 = 6.29 eV, which the rounding of the printed numbers leaves uncertain by 0.12.

The energy falls by Nα + χα²/2, so the last cycles' energies give the same quantities by another road: χ₀ = (2 × (-393.4837519) − (-393.7167038) − (-393.2552046)) / 0.2² = 0.11012, and χ = (2 × (-393.4837519) − (-393.7157045) − (-393.2544286)) / 0.2² = 0.06573. From these U = 6.13 eV.

For shifts of ±0.1 eV, χ₀ = (1.160 − 1.138) / 0.2 = 0.11000 and χ = (1.1595 − 1.1469) / 0.2 = 0.06300 electrons per eV. So U = 1/χ − 1/χ₀ = 15.87 − 9.09 = 6.78 eV, which the rounding of the printed numbers leaves uncertain by 0.26.

The energy falls by Nα + χα²/2, so the last cycles' energies give the same quantities by another road: χ₀ = (2 × (-393.4837519) − (-393.5996314) − (-393.3689696)) / 0.1² = 0.10972, and χ = (2 × (-393.4837519) − (-393.5993894) − (-393.3687703)) / 0.1² = 0.06559. From these U = 6.13 eV.

For Hund's J the two spins are counted apart. With the density held they are half the sum and half the difference of the charge and the moment.

| Run | Lowering of ↑ (eV) | Of ↓ (eV) | ↑ electrons | ↓ electrons |
| --- | --- | --- | --- | --- |
| bare | 0.2 | 0.2 | 1.0890 | 0.0840 |
| bare | -0.2 | -0.2 | 1.0585 | 0.0705 |
| bare | 0.2 | -0.2 | 1.0885 | 0.0705 |
| bare | -0.2 | 0.2 | 1.0580 | 0.0840 |
| screened | 0.2 | 0.2 | 1.0845 | 0.0821 |
| screened | -0.2 | -0.2 | 1.0664 | 0.0742 |
| screened | 0.2 | -0.2 | 1.0892 | 0.0696 |
| screened | -0.2 | 0.2 | 1.0619 | 0.0877 |

Half the sum of the two kinds of shift's slopes is the answer to ↑ alone, and half their difference that to ↓ alone. With a row for each spin that answers and a column for each that is shifted, χ₀ = [[0.0763, 0.0000], [0.0000, 0.0338]] and χ = [[0.0567, -0.0115], [-0.0128, 0.0325]]. Then f = χ⁻¹ − χ₀⁻¹ = [[6.03, 6.77], [7.51, 3.80]] eV, and J = (f↑↓ + f↓↑ − f↑↑ − f↓↓) / 4 = 1.11 eV. With no numerical error f↑↓ and f↓↑ would be equal. That formula weighs the two spins equally. Under opposite shifts they really change by a = 0.0682 and b = -0.0453 per eV, and with those weights J = −((f↑↑ − f↓↑)a + (f↑↓ − f↓↓)b) / (2(a − b)) = 1.04 eV. The latter is the one quoted, and moving the printed numbers at random by their rounding moves it by 0.123 eV.

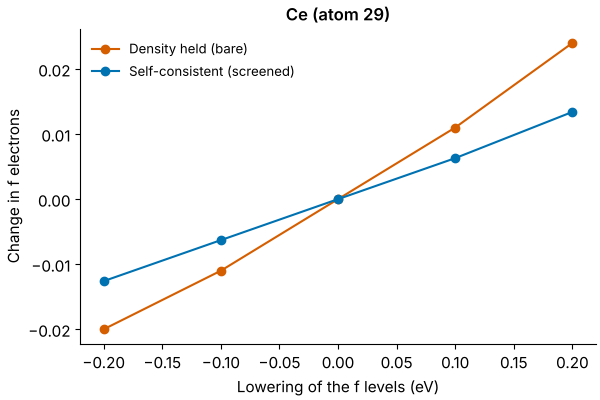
The electrons that one atom's shell gains as its levels are lowered, in the cell of 32 atoms. U is the inverse slope of the screened line less that of the bare one.

#### Results of the linear response

Ce (atom 29) has U = 6.29 eV in the cell of 32 atoms, from the counts. Its errors are 0.12 eV from the printed digits, 0.16 eV from the difference between counts and energies, 0.00 eV from halving the shift (by the energies), or 0.20 eV in quadrature. Its J is 1.04 ± 0.14 eV, with 0.12 from the printed digits, 0.08 from the weighting of the spins.

### The U that is adopted

All of this crystal's polymorphs share one U for each element, so that their results can be compared. It was fixed on polymorph F1, and is rounded to 0.1 eV. Ce takes the U of its linear response, since the gap doesn't fix this shell's own U, and by convention an f shell's response goes before the match of its moment.

| Element | U (eV) | Fixed by |
| --- | --- | --- |
| Ce | 6.3 | linear response |


```
```

### Limits

The open shells' moments start parallel. That need not be the lowest spin order, so gaps in another order or on another k-mesh will differ. There is no spin–orbit coupling, and the atoms are held where r²SCAN+rVV10 put them. The runs leave out rVV10. A U belongs to the projectors on which it acts, here those of VASP's Ce_GW, and doesn't carry over to another code or another PAW file. An open f shell can have several metastable orbital fillings, which weren't searched, and its moment here is of spin alone. Only the atoms named were shifted. Any other kind of site may answer differently, which the errors leave out. A matched U is a fit to HSE06, and the linear response's is a curvature of r²SCAN's energy, so the two need not agree, and neither's error covers their difference. The response is from one cell only, whose size is untested, for Ce (atom 29). Ce's mean moment changes by under 0.02 μB over the scan, so it can't fix a U. HSE06 started from a second run at U = 4 eV, which didn't end at the scan's energy, so the match may compare two fillings of the orbitals. The linear response of Ce (atom 29) in 64 atoms has no result, as its runs didn't finish.

## Elastic constants of Ce2CuSi3S9F, polymorph F1

The elastic tensor says how hard the crystal is to deform in each way, and so whether it is mechanically stable, how stiff a polycrystal or a film of it would be, and how fast sound travels in it. It is found here by straining the cell a little, relaxing the atoms and reading the stress.

The values are for this polymorph's structure F1-1.

### The set-up

The calculations are in VASP, with the projector augmented-wave method, plane waves up to 600 eV and r²SCAN+rVV10. The cell has 32 atoms, and its k-mesh is 3×2×2, centred on Γ. There is no spin polarisation or spin–orbit coupling. The 4f electrons of Ce are frozen in the core, as in the trivalent ion, so any moment of theirs, its coupling to strain and any change of valence are left out. The polymorph's first relaxation had them in the valence. They are frozen here because, with them in the valence and a U on them, the electrons of this structure did not settle within the cycles and time allowed. Every distorted cell keeps that mesh and the same Fourier grids, of which the finer is 108×144×160, so that the errors of the grids cancel between cells. VASP calculates one fixed geometry at a time, which is called a point, and a quasi-Newton optimiser outside it moves the atoms between points, with a first guess at the curvatures that it corrects as it goes. The first point of a run starts from rough orbitals in PBE.

These settings move the minimum, so the cell was relaxed again, from where an earlier relaxation had ended, and then the atoms alone. The points' volumes were 712.21, 726.54, 714.93, 719.09, 716.63, 716.43, 716.43, 716.43, 716.43, 716.43, 716.43, 716.43, 716.43, 716.43, 716.43 and 716.43 Å³. The second is a deliberate change, which tests the stress against the energy. A soft crystal's stress depends strongly on where its atoms sit, so the limit on forces is 3 meV/Å, or 6 after eight points. VASP's input for the last of these points was:

```
ENCUT = 600
PREC = Normal
LASPH = True
GGA_COMPAT = False
LMAXMIX = 6
LREAL = False
ISIF = 2
ALGO = Normal
EDIFF = 1.6e-06
NELM = 100
NELMIN = 14
NBANDS = 147
ISMEAR = 0
SIGMA = 0.03
NGXF = 108
NGYF = 144
NGZF = 160
NGX = 48
NGY = 60
NGZ = 72
AMIX = 0.2
AMIX_MAG = 0.6
BMIX_MAG = 0.3
AMIN = 0.03
METAGGA = R2SCAN
LUSE_VDW = True
IVDW_NL = 2
BPARAM = 11.95
CPARAM = 0.0093
```

At the first point the electrons settled in these cycles, whose columns are the step, the energy in eV, its change, the change of the band energy, the number of evaluations, and the residuals of the orbitals and of the density:

```
DAV:   1    -0.382075525993E+03   -0.38208E+03   -0.70432E+00  2876   0.110E+01    0.660E+00
DAV:   2    -0.381954270777E+03    0.12126E+00   -0.82831E-01  3632   0.912E+00    0.532E+00
DAV:   3    -0.381950071804E+03    0.41990E-02   -0.33126E-01  4044   0.272E+00    0.408E+00
DAV:   4    -0.381961597188E+03   -0.11525E-01   -0.32635E-01  3776   0.475E+00    0.218E+00
DAV:   5    -0.381937278309E+03    0.24319E-01   -0.14237E-01  3648   0.404E+00    0.691E-01
DAV:   6    -0.381937171951E+03    0.10636E-03   -0.48562E-02  3888   0.897E-01    0.481E-01
DAV:   7    -0.381935343135E+03    0.18288E-02   -0.61359E-03  3984   0.460E-01    0.310E-01
DAV:   8    -0.381934842354E+03    0.50078E-03   -0.29499E-03  4120   0.370E-01    0.137E-01
DAV:   9    -0.381934779859E+03    0.62495E-04   -0.82669E-04  3888   0.161E-01    0.561E-02
DAV:  10    -0.381934809353E+03   -0.29494E-04   -0.10014E-04  3688   0.356E-02    0.363E-02
DAV:  11    -0.381934810822E+03   -0.14687E-05   -0.23606E-05  3816   0.335E-02    0.276E-02
DAV:  12    -0.381934804679E+03    0.61424E-05   -0.22878E-05  3440   0.342E-02    0.150E-02
DAV:  13    -0.381934804460E+03    0.21892E-06   -0.10643E-05  2296   0.157E-02
```

For each point the next listing has VASP's last cycle, its energy in eV and its stress, and then the largest force. The stress is in kbar, in the order xx, yy, zz, xy, yz, zx, and is positive in compression. Below, stresses are multiplied by −0.1, to be in GPa and positive in tension, and are put in the order xx, yy, zz, yz, xz, xy.

```
point 1
DAV:  13    -0.381934804460E+03    0.21892E-06   -0.10643E-05  2296   0.157E-02
   1 F= -.38193480E+03 E0= -.38193480E+03  d E =-.883045E-35
  in kB       8.64783     4.12198     8.19486     0.00000     0.00000    -0.38137
  largest force 339.2 meV/Å
point 2
DAV:  13    -0.381926738463E+03    0.95953E-06   -0.73976E-06  2376   0.104E-02
   1 F= -.38192674E+03 E0= -.38192674E+03  d E =-.156109E-25
  in kB       1.07203    -2.92679     0.92152     0.00000     0.00000    -0.33552
  largest force 330.6 meV/Å
point 3
DAV:  15    -0.382000900602E+03   -0.13656E-06   -0.12143E-06  1648   0.572E-03
   1 F= -.38200090E+03 E0= -.38200090E+03  d E =-.666283E-27
  in kB      -0.65735     0.87547    -1.48380     0.00000     0.00000    -0.32504
  largest force 199.9 meV/Å
point 4
DAV:  11    -0.382011798402E+03    0.12797E-05   -0.10605E-05  2448   0.107E-02
   1 F= -.38201180E+03 E0= -.38201180E+03  d E =-.771695E-27
  in kB      -1.95253    -2.68567    -1.87220     0.00000     0.00000     0.23734
  largest force 62.2 meV/Å
point 5
DAV:  10    -0.382017387106E+03   -0.13785E-05   -0.54382E-06  2360   0.164E-02
   1 F= -.38201739E+03 E0= -.38201739E+03  d E =-.861117E-28
  in kB      -0.68271    -0.91352    -0.62777     0.00000     0.00000     0.01926
  largest force 25.6 meV/Å
point 6
DAV:   8    -0.382017672835E+03   -0.92388E-06   -0.45638E-06  2056   0.101E-02
   1 F= -.38201767E+03 E0= -.38201767E+03  d E =-.328969E-28
  in kB      -0.63223    -0.53068    -0.59892     0.00000     0.00000    -0.00422
  largest force 8.4 meV/Å
point 7
DAV:   5    -0.382017675294E+03   -0.45611E-07   -0.29891E-07  1392   0.389E-03
   1 F= -.38201768E+03 E0= -.38201768E+03  d E =-.331345E-28
  in kB      -0.61320    -0.52992    -0.58277     0.00000    -0.00000     0.00469
  largest force 8.0 meV/Å
point 8
DAV:   7    -0.382017679529E+03   -0.87283E-06   -0.22347E-06  1832   0.750E-03
   1 F= -.38201768E+03 E0= -.38201768E+03  d E =-.255244E-28
  in kB      -0.63146    -0.73713    -0.81971    -0.00000    -0.00000    -0.05978
  largest force 14.1 meV/Å
point 9
DAV:  12    -0.381981486568E+03    0.10540E-05   -0.10180E-05  3152   0.147E-02
   1 F= -.38198149E+03 E0= -.38198149E+03  d E =-.216908E-25
  in kB      -1.51190    -3.59045    -3.80223    -0.00000    -0.00000    -0.95849
  largest force 418.4 meV/Å
point 10
DAV:  13    -0.382017556452E+03   -0.14990E-05   -0.11587E-05  2376   0.930E-03
   1 F= -.38201756E+03 E0= -.38201756E+03  d E =-.132635E-28
  in kB      -0.53186    -0.76386    -0.86476    -0.00000    -0.00000    -0.09056
  largest force 13.4 meV/Å
point 11
DAV:  14    -0.382017654482E+03    0.16662E-07   -0.29282E-08  1296   0.907E-04
   1 F= -.38201765E+03 E0= -.38201765E+03  d E =-.184951E-28
  in kB      -0.55786    -0.72491    -0.83059    -0.00000    -0.00000    -0.06337
  largest force 10.7 meV/Å
point 12
DAV:  14    -0.382017674383E+03    0.55550E-06   -0.28588E-06  1704   0.797E-03
   1 F= -.38201767E+03 E0= -.38201767E+03  d E =-.177136E-28
  in kB      -0.52364    -0.67937    -0.77548    -0.00000    -0.00000    -0.06254
  largest force 6.9 meV/Å
point 13
DAV:  14    -0.382017688002E+03    0.90949E-09   -0.48304E-08  1280   0.116E-03
   1 F= -.38201769E+03 E0= -.38201769E+03  d E =-.146318E-28
  in kB      -0.46542    -0.59783    -0.69141    -0.00000    -0.00000    -0.03087
  largest force 10.9 meV/Å
point 14
DAV:  14    -0.382017711895E+03   -0.82855E-08   -0.18254E-08  1232   0.658E-04
   1 F= -.38201771E+03 E0= -.38201771E+03  d E =-.184721E-28
  in kB      -0.52350    -0.63798    -0.74146    -0.00000    -0.00000    -0.03273
  largest force 3.4 meV/Å
point 15
DAV:  14    -0.382017719640E+03    0.43474E-09   -0.10558E-08  1220   0.583E-04
   1 F= -.38201772E+03 E0= -.38201772E+03  d E =-.224682E-28
  in kB      -0.54712    -0.63645    -0.72377    -0.00000    -0.00000    -0.03142
  largest force 2.0 meV/Å
point 16
DAV:  14    -0.382017719641E+03    0.27285E-09   -0.43787E-10  1208   0.833E-05
   1 F= -.38201772E+03 E0= -.38201772E+03  d E =-.225981E-28
  in kB      -0.54748    -0.63675    -0.72413    -0.00000    -0.00000    -0.03141
  largest force 2.1 meV/Å
```

The last point's cell, and its atoms' positions in Å and forces in eV/Å, follow. The atoms are in the order 2 F, 6 Si, 18 S, 2 Cu and 4 Ce.

```
  volume of cell :      716.43
      direct lattice vectors                 reciprocal lattice vectors
    -7.153515930 -0.000000000 -0.019533523    -0.139668048  0.000000000 -0.045173157
     2.963816350 -0.000000000 -9.163637798     0.000297721  0.000000000 -0.109030674
    -0.000000000-10.919447770 -0.000000000    -0.000000000 -0.091579723  0.000000000

 POSITION                                       TOTAL-FORCE (eV/Angst)
 -----------------------------------------------------------------------------------
     -2.90253    -10.89499     -8.15975         0.001962     -0.000128     -0.000651
     -1.28717     -5.43526     -1.02342        -0.001962     -0.000128      0.000651
     -5.54708     -2.08952     -2.72852        -0.000270      0.000051      0.000213
     -2.04783     -8.71617     -2.53057        -0.000056      0.000228      0.000304
     -2.14187     -3.25645     -6.65260         0.000056      0.000228     -0.000304
      1.35738     -7.54925     -6.45465         0.000270      0.000051     -0.000213
     -0.19895     -6.43539     -0.44301         0.000367     -0.000444      0.000456
     -3.99075     -0.97566     -8.74016        -0.000367     -0.000444     -0.000456
     -3.58706     -3.03158     -8.28522         0.000081     -0.000040      0.000293
     -4.53751     -6.03830     -7.50611         0.000412     -0.000169      0.000008
      0.34782     -0.57858     -1.67706        -0.000412     -0.000169     -0.000008
     -0.60264     -8.49131     -0.89796        -0.000081     -0.000040     -0.000293
     -0.82546     -4.71567     -7.43094        -0.000128      0.000037      0.000158
     -0.27010     -8.13170     -7.64180         0.000378      0.000079     -0.000500
     -3.91960     -2.67197     -1.54137        -0.000378      0.000079      0.000500
     -3.36424    -10.17540     -1.75223         0.000128      0.000037     -0.000158
     -1.04085     -9.53871     -4.19704         0.000570      0.000610     -0.000458
      0.18589     -3.48424     -3.33746        -0.000187     -0.000099      0.000169
     -4.37559     -8.94397     -5.84571         0.000187     -0.000099     -0.000169
     -3.14885     -4.07899     -4.98613        -0.000570      0.000610      0.000458
      0.69738     -6.40963     -4.79686         0.000516      0.000289     -0.000238
     -4.88708     -0.94991     -4.38631        -0.000516      0.000289      0.000238
     -2.98974     -6.94175     -3.02155         0.000638      0.000067     -0.000136
     -1.19996     -1.48203     -6.16162        -0.000638      0.000067      0.000136
     -5.44557     -6.31093     -1.18799         0.000274      0.000536     -0.000468
      1.25587     -0.85121     -7.99519        -0.000274      0.000536      0.000468
      0.22485     -9.97450     -8.72898         0.000592      0.000133      0.000580
     -4.41455     -4.51478     -0.45419        -0.000592      0.000133     -0.000580
     -5.51004     -8.63788     -3.07987        -0.000051     -0.000344      0.000633
     -2.06719     -1.50038     -3.43026         0.000212     -0.000806     -0.000143
     -2.12251     -6.96010     -5.75292        -0.000212     -0.000806      0.000143
      1.32034     -3.17816     -6.10330         0.000051     -0.000344     -0.000633
 -----------------------------------------------------------------------------------
    total drift:                               -0.000001     -0.006645     -0.000000
```

This is the unstrained structure of polymorph F1. Reduced by its symmetry, with the conventional cell in Å and degrees and one atom of each site, it is:

```
P21; a 7.154, b 10.919, c 9.631, α 90.0, β 107.8, γ 90.0
Ce 2a 0.091 0.709 0.666
Ce 2a 0.556 0.363 0.627
Si 2a 0.102 0.309 0.704
Si 2a 0.600 0.702 0.725
Si 2a 0.952 0.911 0.952
Cu 2a 0.637 0.587 0.048
S 2a 0.125 0.222 0.098
S 2a 0.027 0.947 0.183
S 2a 0.549 0.068 0.190
S 2a 0.617 0.755 0.167
S 2a 0.665 0.626 0.543
S 2a 0.875 0.181 0.636
S 2a 0.881 0.913 0.477
S 2a 0.446 0.864 0.671
S 2a 0.186 0.922 0.872
F 2a 0.226 0.502 0.111
Ce has 8 or 9 S at 2.87–3.54 Å; Cu has 3 S at 2.20–2.28 Å; Si has 4 S/F at 1.59–2.22 Å.
```

Tensors and directions refer to the frame that has x along a and y along b. In it the conventional cell's vectors, in Å, are:

```
a = 7.1535 0.0000 0.0195
b = 0.0000 10.9194 0.0000
c = -2.9638 0.0000 9.1636
```

### The strained cells

Hooke's law in Voigt's notation is σ = C ε, where the indices 1 to 6 stand for xx, yy, zz, yz, xz and xy, and a shear is the engineering strain, twice the tensor's entry. The symmetry of this cell leaves 13 independent constants. Each strain gives six stresses, and 4 strains fix them all. Each is taken with both signs, and half the difference of the two stresses is used, which cancels the stress at rest and the term of second order. In each run the first point has the atoms carried along by the strain, and the later ones relax them at a fixed cell. The last geometry is calculated again, from its own orbitals, since the stress settles later than the energy. The forces' change between such repeats is their noise, and can take them a little over the limit.

Strain 1 is ε₁ = 1%.

```
point 1
DAV:  13    -0.381987560226E+03   -0.31328E-07   -0.11198E-05  2248   0.167E-02
   1 F= -.38198756E+03 E0= -.38198756E+03  d E =-.822674E-24
  in kB     -14.41699    -5.91808    -5.82617     0.00000     0.00000     0.08086
  largest force 301.7 meV/Å
point 2
DAV:  11    -0.382002806737E+03    0.93334E-07   -0.47099E-06  2080   0.776E-03
   1 F= -.38200281E+03 E0= -.38200281E+03  d E =-.441926E-26
  in kB      -7.25662    -3.37893    -3.73406     0.00000     0.00000     0.16091
  largest force 26.6 meV/Å
point 3
DAV:   9    -0.382003082515E+03    0.32950E-06   -0.97217E-06  2992   0.978E-03
   1 F= -.38200308E+03 E0= -.38200308E+03  d E =-.819091E-29
  in kB      -7.53990    -3.28547    -3.60833     0.00000     0.00000     0.33673
  largest force 16.9 meV/Å
point 4
DAV:   8    -0.382003088787E+03    0.49714E-06   -0.10727E-06  1560   0.644E-03
   1 F= -.38200309E+03 E0= -.38200309E+03  d E =-.685765E-28
  in kB      -7.82572    -3.40940    -3.71381     0.00000     0.00000     0.37336
  largest force 9.7 meV/Å
point 5
DAV:  14    -0.382003049304E+03   -0.63754E-07   -0.56426E-08  1280   0.101E-03
   1 F= -.38200305E+03 E0= -.38200305E+03  d E =-.958019E-28
  in kB      -7.88861    -3.44332    -3.74433     0.00000     0.00000     0.36135
  largest force 9.1 meV/Å
point 6
DAV:  14    -0.382003099298E+03    0.22364E-07   -0.22595E-08  1280   0.107E-03
   1 F= -.38200310E+03 E0= -.38200310E+03  d E =-.572957E-28
  in kB      -7.80504    -3.47759    -3.80110     0.00000     0.00000     0.30322
  largest force 12.7 meV/Å
point 7
DAV:  14    -0.382003135880E+03   -0.12787E-08   -0.59829E-08  1280   0.104E-03
   1 F= -.38200314E+03 E0= -.38200314E+03  d E =-.540213E-28
  in kB      -7.66642    -3.38522    -3.69735     0.00000     0.00000     0.31715
  largest force 3.0 meV/Å
point 8
DAV:  14    -0.382003137791E+03   -0.10248E-07   -0.33048E-08  1244   0.121E-03
   1 F= -.38200314E+03 E0= -.38200314E+03  d E =-.528703E-28
  in kB      -7.70870    -3.42597    -3.75408     0.00000     0.00000     0.32136
  largest force 0.7 meV/Å
point 9
DAV:  14    -0.382003137823E+03   -0.30195E-09   -0.42209E-10  1220   0.972E-05
   1 F= -.38200314E+03 E0= -.38200314E+03  d E =-.529475E-28
  in kB      -7.71000    -3.42699    -3.75489     0.00000     0.00000     0.32145
  largest force 0.7 meV/Å
```

The last point's cell, positions and forces are:

```
  volume of cell :      723.59
      direct lattice vectors                 reciprocal lattice vectors
    -7.225051100 -0.000000000 -0.019533500    -0.138285196  0.000000000 -0.045173158
     2.993454600  0.000000000 -9.163637800     0.000294773 -0.000000000 -0.109030674
    -0.000000000-10.919447800  0.000000000     0.000000000 -0.091579723  0.000000000

 POSITION                                       TOTAL-FORCE (eV/Angst)
 -----------------------------------------------------------------------------------
     -2.96096    -10.89168     -8.14734         0.000244      0.000469      0.000368
     -1.27064     -5.43195     -1.03583        -0.000244      0.000469     -0.000368
     -5.60492     -2.08789     -2.73462         0.000075      0.000056      0.000174
     -2.07477     -8.71073     -2.53233         0.000034      0.000056     -0.000047
     -2.15682     -3.25101     -6.65084        -0.000034      0.000056      0.000047
      1.37333     -7.54762     -6.44855        -0.000075      0.000056     -0.000174
     -0.19675     -6.43835     -0.44026         0.000056     -0.000561      0.000472
     -4.03485     -0.97862     -8.74291        -0.000056     -0.000561     -0.000472
     -3.61482     -3.02806     -8.27585        -0.000220     -0.000028      0.000105
     -4.59029     -6.03747     -7.50266         0.000275     -0.000047     -0.000071
      0.35869     -0.57775     -1.68051        -0.000275     -0.000047      0.000071
     -0.61677     -8.48778     -0.90732         0.000220     -0.000028     -0.000105
     -0.83834     -4.71180     -7.42644        -0.000129     -0.000090     -0.000113
     -0.25583     -8.14082     -7.62908         0.000108      0.000094     -0.000035
     -3.97577     -2.68110     -1.55409        -0.000108      0.000094      0.000035
     -3.39326    -10.17153     -1.75673         0.000129     -0.000090      0.000113
     -1.05587     -9.53282     -4.19204         0.000098      0.000352     -0.000303
      0.18962     -3.47323     -3.34678        -0.000309     -0.000062     -0.000190
     -4.42121     -8.93296     -5.83640         0.000309     -0.000062      0.000190
     -3.17572     -4.07310     -4.99113        -0.000098      0.000352      0.000303
      0.69760     -6.41276     -4.79384        -0.000010      0.000117     -0.000125
     -4.92920     -0.95303     -4.38934         0.000010      0.000117      0.000125
     -3.02863     -6.94141     -3.02272         0.000128      0.000039     -0.000171
     -1.20296     -1.48169     -6.16045        -0.000128      0.000039      0.000171
     -5.50322     -6.32669     -1.16349         0.000289     -0.000194     -0.000118
      1.27162     -0.86697     -8.01968        -0.000289     -0.000194      0.000118
      0.24347     -9.97561     -8.73367        -0.000140      0.000115     -0.000015
     -4.47506     -4.51588     -0.44951         0.000140      0.000115      0.000015
     -5.56593     -8.63867     -3.07656         0.000036      0.000137      0.000021
     -2.09309     -1.50336     -3.42829        -0.000263     -0.000452     -0.000408
     -2.13851     -6.96309     -5.75488         0.000263     -0.000452      0.000408
      1.33433     -3.17894     -6.10661        -0.000036      0.000137     -0.000021
 -----------------------------------------------------------------------------------
    total drift:                               -0.000000     -0.007203      0.000000
```

Strain 1 reversed is ε₁ = −1%.

```
point 1
DAV:  13    -0.381983327724E+03   -0.39034E-06   -0.10360E-05  2360   0.144E-02
   1 F= -.38198333E+03 E0= -.38198333E+03  d E =-.134334E-14
  in kB      14.54965     5.27307     5.03418     0.00000     0.00000    -0.10713
  largest force 331.5 meV/Å
point 2
DAV:  11    -0.381999328840E+03    0.30599E-07   -0.17863E-06  1848   0.852E-03
   1 F= -.38199933E+03 E0= -.38199933E+03  d E =-.333598E-29
  in kB       6.29044     2.35965     2.67883     0.00000     0.00000    -0.22045
  largest force 34.2 meV/Å
point 3
DAV:  10    -0.381999879148E+03   -0.50077E-06   -0.95038E-06  2496   0.127E-02
   1 F= -.38199988E+03 E0= -.38199988E+03  d E =-.824300E-28
  in kB       6.72870     2.03083     2.22957     0.00000     0.00000    -0.46255
  largest force 30.6 meV/Å
point 4
DAV:   9    -0.382000230990E+03   -0.10493E-06   -0.39006E-06  1888   0.744E-03
   1 F= -.38200023E+03 E0= -.38200023E+03  d E =-.153263E-26
  in kB       6.86517     2.23681     2.53070     0.00000     0.00000    -0.40835
  largest force 8.9 meV/Å
point 5
DAV:  14    -0.382000190279E+03    0.10818E-07   -0.14705E-07  1320   0.150E-03
   1 F= -.38200019E+03 E0= -.38200019E+03  d E =-.317856E-25
  in kB       6.69485     2.28908     2.60823     0.00000     0.00000    -0.34678
  largest force 10.5 meV/Å
point 6
DAV:  14    -0.382000256495E+03   -0.35470E-08   -0.39226E-08  1280   0.111E-03
   1 F= -.38200026E+03 E0= -.38200026E+03  d E =-.112380E-24
  in kB       6.72074     2.22004     2.51753     0.00000     0.00000    -0.38477
  largest force 1.3 meV/Å
point 7
DAV:  14    -0.382000256513E+03    0.54570E-11   -0.56570E-10  1268   0.125E-04
   1 F= -.38200026E+03 E0= -.38200026E+03  d E =-.122248E-28
  in kB       6.72112     2.22038     2.51787     0.00000     0.00000    -0.38493
  largest force 1.4 meV/Å
```

The last point's cell, positions and forces are:

```
  volume of cell :      709.26
      direct lattice vectors                 reciprocal lattice vectors
    -7.081980700  0.000000000 -0.019533500    -0.141078838 -0.000000000 -0.045173157
     2.934178200 -0.000000000 -9.163637800     0.000300728  0.000000000 -0.109030674
     0.000000000-10.919447800  0.000000000    -0.000000000 -0.091579723  0.000000000

 POSITION                                       TOTAL-FORCE (eV/Angst)
 -----------------------------------------------------------------------------------
     -2.84157    -10.89901     -8.17614        -0.000745      0.000744      0.000995
     -1.30624     -5.43928     -1.00703         0.000745      0.000744     -0.000995
     -5.49116     -2.09223     -2.72060         0.000039      0.000249      0.000304
     -2.01894     -8.72167     -2.52800        -0.000174      0.000068     -0.000024
     -2.12886     -3.26194     -6.65518         0.000174      0.000068      0.000024
      1.34336     -7.55195     -6.46257        -0.000039      0.000249     -0.000304
     -0.20014     -6.43161     -0.44610        -0.001125     -0.000462      0.000391
     -3.94767     -0.97188     -8.73707         0.001125     -0.000462     -0.000391
     -3.56236     -3.03450     -8.29393        -0.000095      0.000154      0.000032
     -4.48202     -6.04008     -7.50997        -0.000068      0.000094     -0.000107
      0.33421     -0.58035     -1.67321         0.000068      0.000094      0.000107
     -0.58545     -8.49423     -0.88924         0.000095      0.000154     -0.000032
     -0.81323     -4.71974     -7.43446        -0.000015     -0.000184     -0.000065
     -0.28327     -8.12155     -7.65668        -0.000026     -0.000331     -0.000005
     -3.86454     -2.66183     -1.52649         0.000026     -0.000331      0.000005
     -3.33458    -10.17946     -1.74871         0.000015     -0.000184      0.000065
     -1.02582     -9.54460     -4.20241         0.000210      0.000533     -0.000260
      0.18092     -3.49633     -3.32765        -0.000194      0.000071     -0.000505
     -4.32872     -8.95605     -5.85552         0.000194      0.000071      0.000505
     -3.12198     -4.08488     -4.98076        -0.000210      0.000533      0.000260
      0.70005     -6.40683     -4.80172        -0.000311     -0.000160     -0.000086
     -4.84786     -0.94711     -4.38145         0.000311     -0.000160      0.000086
     -2.94794     -6.94171     -3.01966        -0.000194      0.000035      0.000250
     -1.19986     -1.48199     -6.16351         0.000194      0.000035     -0.000250
     -5.38894     -6.29072     -1.21665         0.000386     -0.000087     -0.000488
      1.24114     -0.83100     -7.96652        -0.000386     -0.000087      0.000488
      0.19445     -9.97709     -8.72440        -0.000758     -0.000070     -0.000466
     -4.34226     -4.51737     -0.45877         0.000758     -0.000070      0.000466
     -5.45284     -8.63550     -3.08368         0.000126      0.000168     -0.000223
     -2.04281     -1.49820     -3.43308        -0.000746     -0.000821     -0.000139
     -2.10499     -6.95793     -5.75009         0.000746     -0.000821      0.000139
      1.30503     -3.17577     -6.09949        -0.000126      0.000168      0.000223
 -----------------------------------------------------------------------------------
    total drift:                               -0.000001     -0.007693     -0.000001
```

Strain 2 is ε₂ = 1%.

```
point 1
DAV:  13    -0.381986994003E+03    0.28649E-06   -0.95372E-06  2208   0.156E-02
   1 F= -.38198699E+03 E0= -.38198699E+03  d E =-.212569E-22
  in kB      -5.79857   -14.54993    -4.95712     0.00000     0.00000    -0.67157
  largest force 271.5 meV/Å
point 2
DAV:  10    -0.382005441076E+03    0.13955E-05   -0.79096E-06  2576   0.135E-02
   1 F= -.38200544E+03 E0= -.38200544E+03  d E =-.268916E-27
  in kB      -3.35135    -5.12294    -2.98837     0.00000     0.00000    -0.13372
  largest force 41.0 meV/Å
point 3
DAV:   9    -0.382006086430E+03   -0.17153E-06   -0.94555E-06  2780   0.109E-02
   1 F= -.38200609E+03 E0= -.38200609E+03  d E =-.131604E-27
  in kB      -3.11055    -5.88556    -3.34841     0.00000     0.00000    -0.27281
  largest force 21.4 meV/Å
point 4
DAV:   7    -0.382006322589E+03   -0.10560E-05   -0.93089E-07  1692   0.555E-03
   1 F= -.38200632E+03 E0= -.38200632E+03  d E =-.201866E-26
  in kB      -3.30361    -6.24793    -3.34276     0.00000     0.00000    -0.34184
  largest force 8.8 meV/Å
point 5
DAV:  14    -0.382005952089E+03   -0.49908E-07   -0.13175E-07  1424   0.286E-03
   1 F= -.38200595E+03 E0= -.38200595E+03  d E =-.185921E-25
  in kB      -3.51033    -6.42624    -3.24894     0.00000     0.00000    -0.28206
  largest force 20.1 meV/Å
point 6
DAV:  14    -0.382006358286E+03   -0.36644E-07   -0.24161E-07  1336   0.255E-03
   1 F= -.38200636E+03 E0= -.38200636E+03  d E =-.628686E-26
  in kB      -3.32286    -6.15366    -3.32282     0.00000     0.00000    -0.29152
  largest force 6.4 meV/Å
point 7
DAV:  14    -0.382006366856E+03   -0.13877E-07   -0.82386E-08  1280   0.133E-03
   1 F= -.38200637E+03 E0= -.38200637E+03  d E =-.165655E-25
  in kB      -3.41886    -6.07415    -3.24877     0.00000     0.00000    -0.24904
  largest force 7.1 meV/Å
point 8
DAV:  14    -0.382006400302E+03   -0.61955E-08   -0.14832E-08  1280   0.657E-04
   1 F= -.38200640E+03 E0= -.38200640E+03  d E =-.180508E-25
  in kB      -3.36668    -6.08464    -3.24746     0.00000     0.00000    -0.27552
  largest force 2.4 meV/Å
point 9
DAV:  14    -0.382006400264E+03   -0.60936E-09   -0.38320E-10  1220   0.111E-04
   1 F= -.38200640E+03 E0= -.38200640E+03  d E =-.210590E-25
  in kB      -3.36983    -6.08811    -3.25123     0.00000     0.00000    -0.27523
  largest force 2.4 meV/Å
```

The last point's cell, positions and forces are:

```
  volume of cell :      723.59
      direct lattice vectors                 reciprocal lattice vectors
    -7.153515900  0.000000000 -0.019533500    -0.139668049  0.000000000 -0.045173158
     2.963816400 -0.000000000 -9.163637800     0.000297721 -0.000000000 -0.109030674
    -0.000000000-11.028642300  0.000000000    -0.000000000 -0.090672992  0.000000000

 POSITION                                       TOTAL-FORCE (eV/Angst)
 -----------------------------------------------------------------------------------
     -2.89992     -0.00886     -8.15951        -0.000311     -0.002215      0.000833
     -1.28978     -5.52318     -1.02366         0.000311     -0.002215     -0.000833
     -5.55714     -2.10428     -2.72637         0.000017      0.000335     -0.000021
     -2.03045     -8.81317     -2.53673        -0.000082      0.000103     -0.000002
     -2.15925     -3.29885     -6.64644         0.000082      0.000103      0.000002
      1.36744     -7.61860     -6.45680        -0.000017      0.000335      0.000021
     -0.18948     -6.51231     -0.44701        -0.000950      0.000620      0.000061
     -4.00022     -0.99799     -8.73616         0.000950      0.000620     -0.000061
     -3.61052     -3.06008     -8.27844         0.000231      0.000075     -0.000194
     -4.52355     -6.11141     -7.51064        -0.000910      0.000268      0.000041
      0.33386     -0.59709     -1.67253         0.000910      0.000268     -0.000041
     -0.57917     -8.57440     -0.90473        -0.000231      0.000075      0.000194
     -0.83462     -4.75116     -7.42872         0.000489      0.000120     -0.000186
     -0.25724     -8.20405     -7.64909        -0.000680      0.000289     -0.000048
     -3.93246     -2.68973     -1.53408         0.000680      0.000289      0.000048
     -3.35508    -10.26548     -1.75445        -0.000489      0.000120      0.000186
     -1.02278     -9.63754     -4.19925        -0.000173     -0.000419      0.000428
      0.18025     -3.50446     -3.33977         0.000220      0.000514      0.000245
     -4.36995     -9.01878     -5.84340        -0.000220      0.000514     -0.000245
     -3.16692     -4.12322     -4.98392         0.000173     -0.000419     -0.000428
      0.70054     -6.48033     -4.79964        -0.000214      0.000623     -0.000267
     -4.89024     -0.96601     -4.38353         0.000214      0.000623      0.000267
     -2.97047     -7.03317     -3.02386         0.000236      0.000292      0.000180
     -1.21923     -1.51885     -6.15931        -0.000236      0.000292     -0.000180
     -5.44034     -6.35592     -1.20007        -0.000629     -0.000371      0.001535
      1.25064     -0.84160     -7.98310         0.000629     -0.000371     -0.001535
      0.23752    -10.05999     -8.72525        -0.000687      0.000199     -0.000474
     -4.42722     -4.54567     -0.45792         0.000687      0.000199      0.000474
     -5.49714     -8.69949     -3.07882         0.000734      0.000178     -0.000434
     -2.07752     -1.51501     -3.42549        -0.000313     -0.000611     -0.000290
     -2.11218     -7.02933     -5.75768         0.000313     -0.000611      0.000290
      1.30744     -3.18517     -6.10435        -0.000734      0.000178      0.000434
 -----------------------------------------------------------------------------------
    total drift:                               -0.000001      0.000247     -0.000000
```

Strain 2 reversed is ε₂ = −1%.

```
point 1
DAV:  13    -0.381983355769E+03    0.22253E-06   -0.10100E-05  2312   0.146E-02
   1 F= -.38198336E+03 E0= -.38198336E+03  d E =-.660191E-12
  in kB       5.38236    14.52635     4.07605     0.00000     0.00000     0.62842
  largest force 290.7 meV/Å
point 2
DAV:  11    -0.382002072795E+03    0.70873E-06   -0.35613E-06  1928   0.963E-03
   1 F= -.38200207E+03 E0= -.38200207E+03  d E =-.135206E-29
  in kB       2.47205     4.90942     2.28664     0.00000     0.00000     0.01986
  largest force 31.8 meV/Å
point 3
DAV:  10    -0.382002745838E+03    0.23249E-06   -0.27270E-06  1832   0.704E-03
   1 F= -.38200275E+03 E0= -.38200275E+03  d E =-.605988E-28
  in kB       2.22071     5.42884     2.71468     0.00000     0.00000     0.20271
  largest force 15.8 meV/Å
point 4
DAV:   7    -0.382002928209E+03   -0.11875E-05   -0.80968E-06  2576   0.132E-02
   1 F= -.38200293E+03 E0= -.38200293E+03  d E =-.132265E-28
  in kB       2.35634     5.57999     2.40608     0.00000     0.00000     0.16730
  largest force 12.1 meV/Å
point 5
DAV:  14    -0.381977227931E+03   -0.83236E-06   -0.79987E-07  1480   0.697E-03
   1 F= -.38197723E+03 E0= -.38197723E+03  d E =-.307842E-30
  in kB       2.91245     6.17363     0.10947     0.00000     0.00000    -0.33763
  largest force 200.2 meV/Å
point 6
DAV:  14    -0.382002750973E+03   -0.45403E-06   -0.12362E-06  1480   0.551E-03
   1 F= -.38200275E+03 E0= -.38200275E+03  d E =-.234660E-29
  in kB       2.62461     5.69077     2.40669     0.00000     0.00000     0.10617
  largest force 10.6 meV/Å
point 7
DAV:  14    -0.382002919228E+03   -0.17808E-08   -0.74306E-08  1344   0.158E-03
   1 F= -.38200292E+03 E0= -.38200292E+03  d E =-.171889E-28
  in kB       2.42845     5.58348     2.42812     0.00000     0.00000     0.13848
  largest force 5.2 meV/Å
point 8
DAV:  14    -0.382002939705E+03   -0.28194E-08   -0.19946E-08  1280   0.643E-04
   1 F= -.38200294E+03 E0= -.38200294E+03  d E =-.177054E-28
  in kB       2.39932     5.53471     2.43531     0.00000     0.00000     0.13959
  largest force 4.2 meV/Å
point 9
DAV:  14    -0.382002956437E+03   -0.19663E-08   -0.10357E-08  1276   0.480E-04
   1 F= -.38200296E+03 E0= -.38200296E+03  d E =-.240094E-28
  in kB       2.35949     5.50293     2.43665     0.00000     0.00000     0.14822
  largest force 1.8 meV/Å
point 10
DAV:  14    -0.382002956433E+03    0.17644E-09   -0.50867E-10  1220   0.111E-04
   1 F= -.38200296E+03 E0= -.38200296E+03  d E =-.326293E-28
  in kB       2.35970     5.50310     2.43689     0.00000     0.00000     0.14819
  largest force 1.9 meV/Å
```

The last point's cell, positions and forces are:

```
  volume of cell :      709.26
      direct lattice vectors                 reciprocal lattice vectors
    -7.153515900 -0.000000000 -0.019533500    -0.139668049  0.000000000 -0.045173158
     2.963816400  0.000000000 -9.163637800     0.000297721  0.000000000 -0.109030674
    -0.000000000-10.810253300 -0.000000000     0.000000000 -0.092504770  0.000000000

 POSITION                                       TOTAL-FORCE (eV/Angst)
 -----------------------------------------------------------------------------------
     -2.90573    -10.75489     -8.16333         0.001161     -0.000782     -0.001285
     -1.28397     -5.34976     -1.01984        -0.001161     -0.000782      0.001285
     -5.54105     -2.07692     -2.72879         0.000256     -0.000575      0.000055
     -2.06182     -8.61831     -2.52570         0.000274     -0.000204      0.000153
     -2.12788     -3.21318     -6.65748        -0.000274     -0.000204     -0.000153
      1.35135     -7.48205     -6.45438        -0.000256     -0.000575     -0.000055
     -0.20451     -6.35936     -0.43932         0.000088      0.000881     -0.000705
     -3.98519     -0.95423     -8.74385        -0.000088      0.000881      0.000705
     -3.56722     -3.00334     -8.29060        -0.000543     -0.000682     -0.000050
     -4.54547     -5.96905     -7.50200         0.000868      0.000357      0.000169
      0.35577     -0.56393     -1.68117        -0.000868      0.000357     -0.000169
     -0.62248     -8.40847     -0.89257         0.000543     -0.000682      0.000050
     -0.81776     -4.67904     -7.42971        -0.000001     -0.000252     -0.000581
     -0.28011     -8.05834     -7.63623         0.000128     -0.000041      0.000105
     -3.90959     -2.65322     -1.54694        -0.000128     -0.000041     -0.000105
     -3.37194    -10.08416     -1.75347         0.000001     -0.000252      0.000581
     -1.05496     -9.43907     -4.19529         0.000201     -0.000087      0.000001
      0.18841     -3.46639     -3.33486        -0.000263     -0.000411     -0.000432
     -4.37811     -8.87152     -5.84831         0.000263     -0.000411      0.000432
     -3.13474     -4.03394     -4.98788        -0.000201     -0.000087     -0.000001
      0.69833     -6.33978     -4.79690        -0.000590     -0.000027      0.000462
     -4.88803     -0.93466     -4.38627         0.000590     -0.000027     -0.000462
     -3.00439     -6.84868     -3.01990        -0.000538      0.000528     -0.000003
     -1.18531     -1.44356     -6.16327         0.000538      0.000528      0.000003
     -5.44826     -6.26218     -1.17797        -0.001088      0.000604     -0.000746
      1.25856     -0.85706     -8.00520         0.001088      0.000604      0.000746
      0.20715     -9.88737     -8.73703        -0.000510     -0.000262     -0.000263
     -4.39685     -4.48224     -0.44614         0.000510     -0.000262      0.000263
     -5.52032     -8.57218     -3.08226         0.000759      0.000946     -0.001009
     -2.05955     -1.48794     -3.43454         0.000252      0.000006     -0.000453
     -2.13015     -6.89307     -5.74863        -0.000252      0.000006      0.000453
      1.33062     -3.16705     -6.10091        -0.000759      0.000946      0.001009
 -----------------------------------------------------------------------------------
    total drift:                                0.000000      0.004032     -0.000001
```

Strain 3 is ε₃ = 1%, ε₄ = 1.5%.

```
point 1
DAV:  13    -0.381963119276E+03    0.18351E-06   -0.10263E-05  2304   0.152E-02
   1 F= -.38196312E+03 E0= -.38196312E+03  d E =-.359047E-20
  in kB      -5.56596    -4.72291   -14.17693    -0.78284    -7.23788     0.56548
  largest force 313.6 meV/Å
point 2
DAV:  14    -0.381995095280E+03    0.11710E-05   -0.55514E-06  2104   0.991E-03
   1 F= -.38199510E+03 E0= -.38199510E+03  d E =-.268210E-20
  in kB      -3.63653    -2.68467    -3.87249    -0.76563    -2.05694     0.11129
  largest force 68.9 meV/Å
point 3
DAV:  11    -0.381997475794E+03    0.81132E-06   -0.51157E-06  2064   0.768E-03
   1 F= -.38199748E+03 E0= -.38199748E+03  d E =-.409513E-24
  in kB      -3.28986    -3.15596    -5.29531    -0.48808    -2.50764     0.23674
  largest force 45.8 meV/Å
point 4
DAV:   9    -0.381998470443E+03   -0.40700E-06   -0.15480E-05  3544   0.153E-02
   1 F= -.38199847E+03 E0= -.38199847E+03  d E =-.107219E-21
  in kB      -3.60161    -3.19019    -5.64711    -0.50136    -2.98306     0.22041
  largest force 16.6 meV/Å
point 5
DAV:  14    -0.381998331708E+03   -0.39498E-07   -0.83516E-08  1408   0.147E-03
   1 F= -.38199833E+03 E0= -.38199833E+03  d E =-.658763E-21
  in kB      -3.91748    -3.15180    -5.59585    -0.58138    -2.83755     0.29229
  largest force 17.4 meV/Å
point 6
DAV:  14    -0.381998582493E+03   -0.29559E-07   -0.10288E-07  1344   0.140E-03
   1 F= -.38199858E+03 E0= -.38199858E+03  d E =-.237630E-21
  in kB      -3.65315    -3.18109    -5.51302    -0.52122    -2.84875     0.21676
  largest force 4.0 meV/Å
point 7
DAV:  14    -0.381998598353E+03   -0.47585E-08   -0.27420E-08  1304   0.138E-03
   1 F= -.38199860E+03 E0= -.38199860E+03  d E =-.210055E-21
  in kB      -3.61884    -3.17582    -5.51359    -0.54589    -2.73811     0.21008
  largest force 4.5 meV/Å
point 8
DAV:  14    -0.381998614797E+03   -0.18226E-08   -0.22108E-08  1244   0.713E-04
   1 F= -.38199861E+03 E0= -.38199861E+03  d E =-.299412E-21
  in kB      -3.64152    -3.18312    -5.54566    -0.53569    -2.78780     0.22743
  largest force 1.3 meV/Å
point 9
DAV:  14    -0.381998614806E+03    0.54570E-10   -0.57288E-10  1208   0.937E-05
   1 F= -.38199861E+03 E0= -.38199861E+03  d E =-.332082E-21
  in kB      -3.64072    -3.18203    -5.54477    -0.53549    -2.78767     0.22745
  largest force 1.3 meV/Å
```

The last point's cell, positions and forces are:

```
  volume of cell :      723.55
      direct lattice vectors                 reciprocal lattice vectors
    -7.153515900 -0.000146500 -0.019728800    -0.139668049  0.000335463 -0.044728390
     2.963816400 -0.068727300 -9.255274200     0.000297720  0.000809679 -0.107957175
    -0.000000000-10.919447800 -0.081895900    -0.000000000 -0.091584823  0.000680085

 POSITION                                       TOTAL-FORCE (eV/Angst)
 -----------------------------------------------------------------------------------
     -2.89967    -10.95618     -8.38247         0.000477      0.000079     -0.000034
     -1.29111     -5.47185     -1.06807        -0.000310     -0.000194      0.000331
     -5.56615     -2.12842     -2.77072        -0.000039      0.000115     -0.000090
     -2.04365     -8.73566     -2.62104         0.000178     -0.000147     -0.000171
     -2.15010     -3.29212     -6.74090        -0.000042      0.000222      0.000289
      1.37636     -7.60014     -6.57196         0.000001      0.000262     -0.000244
     -0.19064     -6.46364     -0.49633        -0.000284      0.000122      0.001252
     -4.00055     -1.04027     -8.85204        -0.000249     -0.000098      0.000083
     -3.59784     -3.08907     -8.37344         0.000228     -0.000180     -0.000048
     -4.50525     -6.12598     -7.65211        -0.000125      0.000076     -0.001037
      0.32386     -0.62173     -1.70871        -0.000177      0.000003      0.000192
     -0.60072     -8.51640     -0.97797        -0.000032      0.000174     -0.000234
     -0.82256     -4.74130     -7.52859         0.000317     -0.000184      0.000417
     -0.25712     -8.19376     -7.74644        -0.000463      0.000423      0.000195
     -3.93198     -2.71405     -1.59594        -0.000281      0.000006      0.000234
     -3.36513    -10.19252     -1.84633         0.000161     -0.000031      0.000095
     -1.03028     -9.55441     -4.28763        -0.000139      0.000104      0.000084
      0.16661     -3.51704     -3.40001         0.000121      0.000123     -0.000341
     -4.36328     -8.98605     -5.92480        -0.000187     -0.000390      0.000671
     -3.15973     -4.12681     -5.08270        -0.000047     -0.000279      0.000076
      0.72016     -6.43174     -4.92582        -0.000169     -0.000082     -0.000369
     -4.90079     -0.98825     -4.42513        -0.000260     -0.000409     -0.000460
     -2.97602     -6.95700     -3.11580         0.000336      0.000060     -0.000794
     -1.22027     -1.51404     -6.22891         0.000004     -0.000130      0.000469
     -5.44030     -6.31883     -1.25011        -0.000095     -0.000047      0.000454
      1.25914     -0.87951     -8.07674         0.000086      0.000034     -0.000398
      0.24656     -9.98971     -8.91894         0.000335      0.000049      0.000082
     -4.43048     -4.53090     -0.45571        -0.000278     -0.000055     -0.000866
     -5.50399     -8.63463     -3.16326         0.000301     -0.000158     -0.000275
     -2.08412     -1.53167     -3.48468         0.000567      0.000166     -0.000732
     -2.10829     -7.00192     -5.85583         0.000507     -0.000051      0.000603
      1.31211     -3.20074     -6.16802        -0.000443      0.000418      0.000564
 -----------------------------------------------------------------------------------
    total drift:                               -0.004007     -0.005023     -0.005175
```

Strain 3 reversed is ε₃ = −1%, ε₄ = −1.5%.

```
point 1
DAV:  13    -0.381958506229E+03   -0.75046E-06   -0.10247E-05  2304   0.146E-02
   1 F= -.38195851E+03 E0= -.38195851E+03  d E =-.480342E-14
  in kB       5.36978     4.39546    14.26985     0.79366     7.68932    -0.73837
  largest force 358.3 meV/Å
point 2
DAV:  12    -0.381990554057E+03    0.30636E-06   -0.27279E-06  1848   0.911E-03
   1 F= -.38199055E+03 E0= -.38199055E+03  d E =-.223281E-29
  in kB       2.72262     2.24269     3.11592     0.51958     2.26908    -0.27961
  largest force 76.1 meV/Å
point 3
DAV:  11    -0.381992870512E+03    0.94133E-07   -0.14205E-05  2408   0.109E-02
   1 F= -.38199287E+03 E0= -.38199287E+03  d E =-.834125E-31
  in kB       2.44669     2.82465     4.84253     0.52588     2.71011    -0.12346
  largest force 52.9 meV/Å
point 4
DAV:  10    -0.381994511204E+03   -0.89318E-06   -0.94633E-06  2496   0.110E-02
   1 F= -.38199451E+03 E0= -.38199451E+03  d E =-.173400E-31
  in kB       2.81145     2.65789     5.07354     0.43850     3.17020    -0.27150
  largest force 15.5 meV/Å
point 5
DAV:  14    -0.381994560057E+03   -0.21006E-07   -0.58120E-08  1320   0.156E-03
   1 F= -.38199456E+03 E0= -.38199456E+03  d E =-.154298E-30
  in kB       2.77096     2.60350     4.73575     0.49947     3.00270    -0.32159
  largest force 6.9 meV/Å
point 6
DAV:  14    -0.381994613074E+03   -0.29857E-07   -0.61785E-08  1280   0.158E-03
   1 F= -.38199461E+03 E0= -.38199461E+03  d E =-.261217E-30
  in kB       2.72275     2.60185     4.72571     0.48414     2.98648    -0.27993
  largest force 2.8 meV/Å
point 7
DAV:  14    -0.381994613054E+03    0.30377E-09   -0.10135E-09  1260   0.155E-04
   1 F= -.38199461E+03 E0= -.38199461E+03  d E =-.449780E-30
  in kB       2.72369     2.60302     4.72679     0.48401     2.98647    -0.28000
  largest force 2.7 meV/Å
```

The last point's cell, positions and forces are:

```
  volume of cell :      709.22
      direct lattice vectors                 reciprocal lattice vectors
    -7.153515900  0.000146500 -0.019338200    -0.139668049 -0.000342241 -0.045632045
     2.963816400  0.068727300 -9.072001400     0.000297721 -0.000826037 -0.110138252
     0.000000000-10.919447800  0.081895900     0.000000000 -0.091584926 -0.000693825

 POSITION                                       TOTAL-FORCE (eV/Angst)
 -----------------------------------------------------------------------------------
     -2.89845    -10.84193     -7.94166        -0.000028      0.001347     -0.001897
     -1.28904     -5.40392     -0.97402        -0.000768     -0.000041      0.000818
     -5.53069     -2.05153     -2.68578        -0.000006     -0.000399     -0.000354
     -2.05015     -8.69739     -2.44262        -0.000267     -0.000032      0.000313
     -2.13668     -3.22257     -6.56296        -0.000114     -0.000165      0.000973
      1.34017     -7.49874     -6.33711         0.000147      0.000023     -0.000301
     -0.20739     -6.40919     -0.39041        -0.000018     -0.000489     -0.000581
     -3.98052     -0.91367     -8.62869         0.002195     -0.001629      0.000021
     -3.58096     -2.97732     -8.19520        -0.000023      0.000206      0.000038
     -4.56266     -5.95822     -7.36094         0.000579     -0.000474     -0.000011
      0.36779     -0.53835     -1.64474        -0.000397     -0.000488      0.000288
     -0.60231     -8.46844     -0.81950         0.000013     -0.000470     -0.000463
     -0.82906     -4.69023     -7.33059         0.000298      0.001357      0.000015
     -0.28017     -8.06890     -7.53823        -0.000392      0.000565      0.000797
     -3.91012     -2.63026     -1.48617         0.000336      0.000095      0.000410
     -3.36336    -10.15680     -1.66072         0.000486     -0.000336      0.000449
     -1.04855     -9.52346     -4.10777         0.000253     -0.000055      0.000082
      0.20271     -3.45223     -3.27549         0.000264      0.000328     -0.000360
     -4.38709     -8.90119     -5.76299        -0.000669      0.000341      0.001006
     -3.14156     -4.03198     -4.88886        -0.000179     -0.000756     -0.000819
      0.67547     -6.38852     -4.66845        -0.000165      0.000663     -0.001437
     -4.87548     -0.91190     -4.34643        -0.000212     -0.000311     -0.000097
     -3.00053     -6.92610     -2.92682         0.000336      0.000338     -0.001103
     -1.18334     -1.45108     -6.09499        -0.000530      0.000128      0.000795
     -5.45353     -6.29549     -1.13031         0.000260     -0.000132      0.000947
      1.25558     -0.81562     -7.91189        -0.000636      0.000053     -0.001097
      0.21589     -9.94836     -8.54744        -0.000909      0.000366      0.000372
     -4.40533     -4.49291     -0.44457         0.000138      0.000105     -0.000120
     -5.51459     -8.63679     -2.99596         0.000066     -0.000553     -0.000116
     -2.05195     -1.47061     -3.37494         0.000575     -0.000342     -0.001163
     -2.13472     -6.91999     -5.64984         0.000672      0.000295      0.000787
      1.32542     -3.14872     -6.03824        -0.001305      0.000462      0.001811
 -----------------------------------------------------------------------------------
    total drift:                               -0.002269      0.009146     -0.000530
```

Strain 4 is ε₅ = 1.5%, ε₆ = 1.5%.

```
point 1
DAV:  13    -0.381959414078E+03    0.13607E-06   -0.10986E-05  2216   0.165E-02
   1 F= -.38195941E+03 E0= -.38195941E+03  d E =-.108695E-31
  in kB       0.16056    -1.14314     0.68930    -8.87304    -0.66136    -8.46042
  largest force 563.0 meV/Å
point 2
DAV:  11    -0.381996535021E+03    0.33935E-07   -0.23855E-06  1960   0.904E-03
   1 F= -.38199654E+03 E0= -.38199654E+03  d E =-.104050E-29
  in kB      -0.09456    -0.38330    -0.10466    -1.90250    -0.60390    -2.56608
  largest force 36.7 meV/Å
point 3
DAV:  10    -0.381998004569E+03   -0.81709E-06   -0.10524E-05  2568   0.144E-02
   1 F= -.38199800E+03 E0= -.38199800E+03  d E =-.204244E-28
  in kB       0.15615    -0.81913    -0.22036    -2.47674    -0.46144    -3.17346
  largest force 29.8 meV/Å
point 4
DAV:   9    -0.381998180610E+03    0.92514E-08   -0.84800E-06  2912   0.951E-03
   1 F= -.38199818E+03 E0= -.38199818E+03  d E =-.168891E-27
  in kB      -0.02061    -0.75532    -0.15626    -2.61125    -0.54772    -3.24943
  largest force 4.4 meV/Å
point 5
DAV:  14    -0.381998188501E+03   -0.10350E-08   -0.58342E-08  1280   0.116E-03
   1 F= -.38199819E+03 E0= -.38199819E+03  d E =-.653589E-27
  in kB      -0.03739    -0.76078    -0.22731    -2.58011    -0.50763    -3.18527
  largest force 6.7 meV/Å
point 6
DAV:  14    -0.381998205040E+03   -0.37544E-08   -0.38815E-08  1280   0.937E-04
   1 F= -.38199821E+03 E0= -.38199821E+03  d E =-.962220E-27
  in kB       0.00878    -0.76040    -0.23610    -2.54974    -0.51214    -3.17597
  largest force 3.0 meV/Å
point 7
DAV:  14    -0.381998205034E+03   -0.33833E-09   -0.38647E-10  1244   0.821E-05
   1 F= -.38199821E+03 E0= -.38199821E+03  d E =-.137504E-26
  in kB       0.00953    -0.75992    -0.23574    -2.54927    -0.51232    -3.17575
  largest force 2.9 meV/Å
```

The last point's cell, positions and forces are:

```
  volume of cell :      716.35
      direct lattice vectors                 reciprocal lattice vectors
    -7.153662400 -0.053651400 -0.073184900    -0.139344927  0.001045087 -0.044128070
     2.895089100  0.022228600 -9.141409200     0.001115577 -0.000008367 -0.109039041
    -0.081895900-10.919447800 -0.000000000     0.000686926 -0.091584875 -0.000005152

 POSITION                                       TOTAL-FORCE (eV/Angst)
 -----------------------------------------------------------------------------------
     -3.04541    -10.93426     -8.19520        -0.001380      0.000301      0.001659
     -1.36974     -5.42969     -1.02305        -0.000173      0.000250     -0.000329
     -5.57589     -2.12773     -2.77211         0.000862     -0.000011      0.000013
     -2.12722     -8.72916     -2.54475        -0.000193     -0.000244      0.000549
     -2.21187     -3.28126     -6.66862        -0.000348      0.000973     -0.000920
      1.26021     -7.53588     -6.44207        -0.000072      0.000715      0.000107
     -0.27210     -6.42397     -0.44942         0.000610      0.000611      0.000485
     -4.06240     -1.00929     -8.76498        -0.000167     -0.001425     -0.001288
     -3.65468     -3.06321     -8.30511        -0.001045     -0.000218     -0.000371
     -4.65023     -6.06359     -7.53967         0.000288      0.000172     -0.000360
      0.31390     -0.57585     -1.66737         0.000246      0.000503     -0.000545
     -0.67480     -8.47877     -0.91823         0.000432     -0.000025     -0.000182
     -0.88739     -4.72402     -7.45465        -0.001919     -0.000858     -0.000559
     -0.35779     -8.11699     -7.64557        -0.001523     -0.000787      0.000151
     -3.95666     -2.71518     -1.57536         0.000311      0.000179     -0.000841
     -3.44687    -10.18969     -1.76107         0.000617     -0.000547     -0.000250
     -1.12023     -9.55968     -4.20453        -0.001345      0.000336     -0.000741
      0.15978     -3.47470     -3.33000        -0.000884     -0.000222     -0.001212
     -4.45772     -8.97282     -5.89391        -0.001330     -0.000554      0.000855
     -3.21894     -4.11384     -5.00913         0.000210      0.001246      0.000176
      0.58434     -6.41273     -4.78117         0.001797      0.000136      0.000358
     -4.91528     -0.98284     -4.42374         0.000525      0.000295     -0.000062
     -3.07780     -6.96383     -3.04647         0.000489      0.000692     -0.000781
     -1.27997     -1.50208     -6.16956         0.001403     -0.000269      0.000784
     -5.51809     -6.34646     -1.24027         0.000061      0.000038      0.000689
      1.18859     -0.83394     -7.95570        -0.000690      0.000249      0.002790
      0.06938     -9.97910     -8.72113        -0.000337     -0.000809     -0.001013
     -4.46341     -4.56585     -0.49260        -0.000084      0.001136      0.000286
     -5.59227     -8.68675     -3.13264         0.000434     -0.000000     -0.000193
     -2.10163     -1.51326     -3.43207        -0.000294     -0.000863     -0.000207
     -2.22077     -6.96676     -5.77598         0.001389     -0.001701     -0.000552
      1.24871     -3.17396     -6.09738         0.002108      0.000701      0.001506
 -----------------------------------------------------------------------------------
    total drift:                                0.001504     -0.006270      0.002157
```

Strain 4 reversed is ε₅ = −1.5%, ε₆ = −1.5%.

```
point 1
DAV:  13    -0.381959381051E+03    0.55608E-06   -0.95500E-06  2248   0.152E-02
   1 F= -.38195938E+03 E0= -.38195938E+03  d E =-.651866E-29
  in kB      -0.14112     0.77914    -1.28333     9.00429     0.91715     8.41673
  largest force 602.9 meV/Å
point 2
DAV:  10    -0.381997197416E+03   -0.10235E-05   -0.15012E-05  3072   0.183E-02
   1 F= -.38199720E+03 E0= -.38199720E+03  d E =-.132449E-28
  in kB      -0.57076    -0.10039    -0.76353     2.06350     0.69633     2.73837
  largest force 39.4 meV/Å
point 3
DAV:   8    -0.381998280714E+03    0.10699E-06   -0.10719E-05  2608   0.106E-02
   1 F= -.38199828E+03 E0= -.38199828E+03  d E =-.366600E-28
  in kB      -1.08609    -0.12762    -0.83910     2.43252     0.50189     3.13741
  largest force 26.9 meV/Å
point 4
DAV:   8    -0.381997865720E+03    0.30738E-06   -0.10880E-05  2488   0.179E-02
   1 F= -.38199787E+03 E0= -.38199787E+03  d E =-.567443E-27
  in kB      -1.32041    -0.08911    -0.69154     2.57671     0.54782     3.38389
  largest force 32.1 meV/Å
point 5
DAV:  14    -0.381998509431E+03   -0.30053E-07   -0.94087E-08  1432   0.146E-03
   1 F= -.38199851E+03 E0= -.38199851E+03  d E =-.212775E-26
  in kB      -1.14123    -0.13259    -0.79245     2.54287     0.54346     3.23637
  largest force 9.2 meV/Å
point 6
DAV:  14    -0.381998591950E+03   -0.17631E-07   -0.47291E-08  1312   0.118E-03
   1 F= -.38199859E+03 E0= -.38199859E+03  d E =-.110377E-25
  in kB      -1.03901    -0.12171    -0.84208     2.56435     0.51287     3.22485
  largest force 18.2 meV/Å
point 7
DAV:  14    -0.381998620897E+03   -0.12207E-07   -0.40369E-08  1280   0.117E-03
   1 F= -.38199862E+03 E0= -.38199862E+03  d E =-.191164E-25
  in kB      -1.00765    -0.09444    -0.78182     2.50240     0.49069     3.16514
  largest force 4.0 meV/Å
point 8
DAV:  14    -0.381998632644E+03   -0.80800E-08   -0.20052E-08  1280   0.640E-04
   1 F= -.38199863E+03 E0= -.38199863E+03  d E =-.412705E-25
  in kB      -1.00125    -0.11511    -0.79098     2.51940     0.50590     3.16005
  largest force 2.6 meV/Å
point 9
DAV:  14    -0.381998632624E+03   -0.52751E-10   -0.41044E-10  1208   0.891E-05
   1 F= -.38199863E+03 E0= -.38199863E+03  d E =-.637898E-25
  in kB      -1.00586    -0.11986    -0.79595     2.51924     0.50573     3.16042
  largest force 2.7 meV/Å
```

The last point's cell, positions and forces are:

```
  volume of cell :      716.35
      direct lattice vectors                 reciprocal lattice vectors
    -7.153369400  0.053651400  0.034117900    -0.140022601 -0.001050170 -0.046223328
     3.032543700 -0.022228600 -9.185866400    -0.000520068 -0.000003901 -0.109034575
     0.081895900-10.919447800 -0.000000000    -0.000686926 -0.091584875 -0.000005152

 POSITION                                       TOTAL-FORCE (eV/Angst)
 -----------------------------------------------------------------------------------
     -2.75272    -10.85898     -8.13060        -0.000713     -0.000713      0.002305
     -1.20601     -5.44342     -1.02001         0.000835     -0.000626      0.000927
     -5.52109     -2.05171     -2.68392         0.000037      0.000104      0.000069
     -1.96487     -8.70393     -2.51732        -0.000020      0.000167     -0.000009
     -2.07726     -3.23191     -6.63409         0.000120     -0.000134     -0.000237
      1.45797     -7.56341     -6.46910         0.000130      0.000025      0.000120
     -0.12295     -6.44763     -0.43780         0.000119      0.000385     -0.000717
     -3.91932     -0.94193     -8.71419         0.000187      0.000107     -0.001410
     -3.52407     -3.00079     -8.26401         0.000123      0.000123     -0.000198
     -4.41805     -6.01686     -7.47342         0.000359      0.000019      0.000361
      0.37543     -0.58475     -1.68569         0.000249      0.000132     -0.000049
     -0.52538     -8.50462     -0.88019         0.000233      0.000136     -0.000091
     -0.76731     -4.70656     -7.40368        -0.000172     -0.000140      0.000443
     -0.17834     -8.14371     -7.64206         0.000621     -0.000597     -0.000156
     -3.88532     -2.62653     -1.50521         0.000265     -0.000022     -0.000334
     -3.28096    -10.15907     -1.74326         0.000240     -0.000312      0.000033
     -0.95855     -9.52065     -4.18975         0.000081     -0.000415      0.000299
      0.21075     -3.49503     -3.34594         0.000169     -0.000164     -0.000210
     -4.29148     -8.91717     -5.79888         0.000053      0.000108      0.000131
     -3.08600     -4.04426     -4.96246        -0.000231     -0.000321     -0.000349
      0.81222     -6.40841     -4.81483         0.000204      0.000074      0.000174
     -4.86082     -0.91550     -4.34595         0.000190      0.000073      0.000075
     -2.89705     -6.92048     -2.99870        -0.000378     -0.000081      0.000782
     -1.12466     -1.46223     -6.15321         0.000403     -0.000006     -0.000472
     -5.37245     -6.26926     -1.14115         0.000092      0.000392     -0.001076
      1.32610     -0.86005     -8.02637         0.000191      0.000035     -0.000116
      0.37786     -9.96804     -8.73843        -0.000597     -0.000892      0.000434
     -4.36856     -4.45869     -0.40919        -0.000237     -0.000290      0.000191
     -5.42434     -8.58885     -3.02930        -0.000319     -0.000026     -0.000217
     -2.03515     -1.48882     -3.42754        -0.000689      0.000793      0.001118
     -2.02175     -6.95786     -5.73089        -0.001122      0.001755     -0.001764
      1.38804     -3.18050     -6.11086        -0.000424      0.000311     -0.000061
 -----------------------------------------------------------------------------------
    total drift:                               -0.004445      0.003170      0.002255
```

### From the stresses to their changes

With a finite basis, VASP's normal stresses carry an offset, which its energies don't, and which falls as one over the volume. It can be read from any strain that changes the volume, provided that both its cells settled and stayed in the same state. Between the two signs, Simpson's rule gives the work per volume as (σ₊ + 4σ₀ + σ₋)·ε/3, and the excess of that over the rise in energy per volume, divided by the change in relative volume, is the offset.

| strain | work (MPa) | rise in energy (MPa) | change in relative volume | offset (GPa) |
| --- | --- | --- | --- | --- |
| 1 | 1.06 | -0.64 | 0.020 | 0.085 |
| 2 | 1.04 | -0.77 | 0.020 | 0.091 |
| 3 | 1.14 | -0.89 | 0.020 | 0.102 |

Their median, 0.091 GPa, times the unstrained volume over the cell's own, is taken off every normal stress from here on. The values span 0.016 GPa. That leaves the unstrained cell with a stress of -0.036 -0.027 -0.018 0.000 0.003 0.000 GPa.

Strain 1. Less the offset, the relaxed stress is 0.681 0.253 0.286 0.000 -0.032 0.000 GPa, and the opposite strain's -0.764 -0.314 -0.343 0.000 0.038 0.000. Half their difference is 0.722 0.283 0.315 0.000 -0.035 0.000 GPa. From the first points, with the atoms clamped, it is 1.449 0.560 0.544 0.000 -0.009 0.000 GPa. The atoms relaxed away from where the strain put them. Taking half the difference between the two signs, the root mean square and the largest shift of each element are, in mÅ: F 34.1 and 34.1; Si 7.7 and 9.5; S 16.4 and 32.2; Cu 22.7 and 22.7; Ce 5.0 and 5.7.

Strain 2. Less the offset, the relaxed stress is 0.247 0.519 0.235 0.000 0.028 0.000 GPa, and the opposite strain's -0.328 -0.642 -0.335 0.000 -0.015 0.000. Half their difference is 0.287 0.580 0.285 0.000 0.021 0.000 GPa. From the first points, with the atoms clamped, it is 0.560 1.455 0.453 0.000 0.065 0.000 GPa. The atoms relaxed away from where the strain put them. Taking half the difference between the two signs, the root mean square and the largest shift of each element are, in mÅ: F 32.5 and 32.5; Si 15.5 and 19.5; S 18.3 and 28.5; Cu 21.1 and 21.1; Ce 19.5 and 25.6.

Strain 3. Less the offset, the relaxed stress is 0.274 0.228 0.465 0.279 -0.023 0.054 GPa, and the opposite strain's -0.364 -0.352 -0.564 -0.299 0.028 -0.048. Half their difference is 0.319 0.290 0.514 0.289 -0.025 0.051 GPa. From the first points, with the atoms clamped, it is 0.548 0.457 1.423 0.746 -0.065 0.079 GPa. The atoms relaxed away from where the strain put them. Taking half the difference between the two signs, the root mean square and the largest shift of each element are, in mÅ: F 44.6 and 57.2; Si 19.6 and 25.3; S 29.7 and 47.1; Cu 46.3 and 52.9; Ce 23.4 and 28.9.

Strain 4. Less the offset, the relaxed stress is -0.092 -0.015 -0.067 0.051 0.318 0.255 GPa, and the opposite strain's 0.010 -0.079 -0.011 -0.051 -0.316 -0.252. Half their difference is -0.051 0.032 -0.028 0.051 0.317 0.253 GPa. From the first points, with the atoms clamped, it is -0.015 0.096 -0.099 0.079 0.844 0.894 GPa. The atoms relaxed away from where the strain put them. Taking half the difference between the two signs, the root mean square and the largest shift of each element are, in mÅ: F 30.3 and 38.2; Si 13.3 and 26.9; S 23.9 and 36.7; Cu 21.1 and 24.4; Ce 12.5 and 14.1.

### Checks

The energies give a second estimate of each strain's stiffness, ε·Cε/|ε|², which owes nothing to the stresses. It can be much noisier, since the number of plane waves changes in steps with the cell, and so is only a check against gross errors. The sag is the work done on a cell, by the trapezoid rule, less its rise in energy, as a mean over the two signs. It is near zero if the response is linear, and large if the atoms or electrons fell into another state.

| strain | stiffness from the stresses (GPa) | from the energies (GPa) | mean sag (meV/atom) | largest shift of an atom (mÅ) | largest stress that the fit misses (GPa) |
| --- | --- | --- | --- | --- | --- |
| 1 | 72.2 | 71.7 | 0.004 | 36.1 | 0.002 |
| 2 | 58.0 | 58.3 | -0.002 | 33.7 | 0.002 |
| 3 | 29.2 | 29.0 | 0.002 | 61.4 | 0.005 |
| 4 | 19.0 | 19.2 | -0.006 | 39.2 | 0.003 |

To test the k-mesh, strain 1's relaxed cells were calculated again on a 4×3×3 mesh, without relaxing further. Less the offset, the stress came out, in GPa, as:

```
strain 1          0.6831 0.2515 0.2896 0.0000 -0.0332 0.0000
strain 1 reversed -0.7619 -0.3153 -0.3393 0.0000 0.0372 0.0000
```

Divided by the strain's smallest component, 1%, the change in half their difference moves a constant by at most 0.01 GPa.

To test the strain's size, strain 4 was repeated at half of it.

For ε₅ = 0.75%, ε₆ = 0.75%, the points were:

```
point 1
DAV:  13    -0.382003050983E+03    0.10201E-06   -0.12079E-05  2416   0.164E-02
   1 F= -.38200305E+03 E0= -.38200305E+03  d E =-.312890E-31
  in kB      -0.25424    -0.94035    -0.05834    -4.45207    -0.36362    -4.25125
  largest force 285.6 meV/Å
point 2
DAV:  10    -0.382012342262E+03    0.74118E-07   -0.45099E-06  2016   0.110E-02
   1 F= -.38201234E+03 E0= -.38201234E+03  d E =-.620517E-31
  in kB      -0.40172    -0.56024    -0.42326    -0.96094    -0.31992    -1.32492
  largest force 17.1 meV/Å
point 3
DAV:   9    -0.382012716939E+03    0.87314E-06   -0.13703E-05  3328   0.122E-02
   1 F= -.38201272E+03 E0= -.38201272E+03  d E =-.178600E-30
  in kB      -0.27383    -0.77541    -0.51916    -1.23954    -0.23316    -1.60218
  largest force 14.7 meV/Å
point 4
DAV:   6    -0.382012769514E+03   -0.24474E-06   -0.13457E-05  2784   0.135E-02
   1 F= -.38201277E+03 E0= -.38201277E+03  d E =-.238020E-30
  in kB      -0.31091    -0.77082    -0.53294    -1.31292    -0.27260    -1.66982
  largest force 5.3 meV/Å
point 5
DAV:  14    -0.382012074518E+03   -0.53056E-07   -0.12347E-07  1472   0.248E-03
   1 F= -.38201207E+03 E0= -.38201207E+03  d E =-.554758E-30
  in kB      -0.35658    -0.68781    -0.55061    -1.44418    -0.26610    -1.76087
  largest force 29.8 meV/Å
point 6
DAV:  14    -0.382012753796E+03   -0.40380E-07   -0.14869E-07  1424   0.193E-03
   1 F= -.38201275E+03 E0= -.38201275E+03  d E =-.726174E-30
  in kB      -0.29926    -0.71999    -0.52184    -1.30905    -0.25732    -1.64102
  largest force 4.8 meV/Å
point 7
DAV:  14    -0.382012773023E+03   -0.28504E-08   -0.34645E-08  1280   0.662E-04
   1 F= -.38201277E+03 E0= -.38201277E+03  d E =-.144715E-29
  in kB      -0.31636    -0.72688    -0.51391    -1.29565    -0.25726    -1.62843
  largest force 2.5 meV/Å
point 8
DAV:  14    -0.382012772996E+03    0.58208E-09   -0.40144E-10  1248   0.892E-05
   1 F= -.38201277E+03 E0= -.38201277E+03  d E =-.329022E-29
  in kB      -0.31564    -0.72676    -0.51350    -1.29531    -0.25728    -1.62831
  largest force 2.8 meV/Å
```

For ε₅ = −0.75%, ε₆ = −0.75%, the points were:

```
point 1
DAV:  13    -0.382003202871E+03    0.13808E-06   -0.94806E-06  2216   0.157E-02
   1 F= -.38200320E+03 E0= -.38200320E+03  d E =-.791890E-34
  in kB      -0.37356     0.05673    -1.00889     4.48494     0.42672     4.18652
  largest force 296.7 meV/Å
point 2
DAV:  10    -0.382012630185E+03    0.42868E-06   -0.23774E-06  1808   0.992E-03
   1 F= -.38201263E+03 E0= -.38201263E+03  d E =-.910838E-28
  in kB      -0.68839    -0.43325    -0.78494     1.00615     0.34207     1.33333
  largest force 17.4 meV/Å
point 3
DAV:   9    -0.382012916292E+03   -0.44674E-06   -0.81409E-06  2744   0.101E-02
   1 F= -.38201292E+03 E0= -.38201292E+03  d E =-.253714E-26
  in kB      -0.77598    -0.37941    -0.78602     1.21427     0.23430     1.53656
  largest force 10.6 meV/Å
point 4
DAV:   8    -0.382012946138E+03    0.66869E-06   -0.10158E-06  1512   0.697E-03
   1 F= -.38201295E+03 E0= -.38201295E+03  d E =-.232593E-25
  in kB      -0.87176    -0.41676    -0.77339     1.28693     0.26165     1.62841
  largest force 5.1 meV/Å
point 5
DAV:  14    -0.382012939735E+03   -0.41691E-08   -0.79870E-08  1280   0.204E-03
   1 F= -.38201294E+03 E0= -.38201294E+03  d E =-.235357E-28
  in kB      -0.88524    -0.40892    -0.77399     1.30561     0.24225     1.62483
  largest force 7.5 meV/Å
point 6
DAV:  14    -0.382012974250E+03    0.80036E-09   -0.15198E-08  1280   0.842E-04
   1 F= -.38201297E+03 E0= -.38201297E+03  d E =-.120726E-27
  in kB      -0.83769    -0.42004    -0.79078     1.28047     0.24577     1.56864
  largest force 5.4 meV/Å
point 7
DAV:  14    -0.382012979672E+03   -0.60754E-09   -0.11193E-08  1272   0.440E-04
   1 F= -.38201298E+03 E0= -.38201298E+03  d E =-.241706E-27
  in kB      -0.82218    -0.40755    -0.77419     1.26531     0.24366     1.56660
  largest force 2.2 meV/Å
point 8
DAV:  14    -0.382012979680E+03   -0.36016E-09   -0.39410E-10  1212   0.926E-05
   1 F= -.38201298E+03 E0= -.38201298E+03  d E =-.442783E-27
  in kB      -0.82309    -0.40809    -0.77487     1.26519     0.24363     1.56653
  largest force 2.2 meV/Å
```

Less the offset, the relaxed stress is -0.059 -0.018 -0.039 0.026 0.163 0.130 GPa, and the opposite strain's -0.008 -0.050 -0.013 -0.024 -0.157 -0.127. Half their difference is -0.025 0.016 -0.013 0.025 0.160 0.128 GPa. Doubled, that is -0.051 0.032 -0.026 0.050 0.319 0.256 GPa, against the whole strain's -0.051 0.032 -0.028 0.051 0.317 0.253. The difference has a part of 0.0006 GPa that is common to the three normal stresses, and at most 0.0027 GPa besides. The first is read as noise in the pressure, which any strain would have, and over a normal strain of 1% it is 0.06 GPa in a constant. The second holds noise as well as any curvature, and over the whole strain's smallest component, 1.5%, it is 0.18 GPa.

### The tensor

A least-squares fit of a tensor with the crystal's symmetry to all these stresses has 7 to spare. It leaves at most 0.46 GPa unexplained in a constant, and a standard deviation of 0.29 GPa. With the atoms relaxed it is, in GPa:

```
    72.2     28.5     31.7      0.0     -3.4      0.0
    28.5     58.0     28.8      0.0      2.1      0.0
    31.7     28.8     51.4      0.0     -2.1      0.0
     0.0      0.0      0.0     19.2      0.0      3.4
    -3.4      2.1     -2.1      0.0     21.1      0.0
     0.0      0.0      0.0      3.4      0.0     16.9
```

With the atoms clamped it is:

```
   144.9     56.0     54.6      0.0     -1.0      0.0
    56.0    145.5     45.5      0.0      6.4      0.0
    54.6     45.5    142.3      0.0     -6.6      0.0
     0.0      0.0      0.0     49.8      0.0      5.3
    -1.0      6.4     -6.6      0.0     56.3      0.0
     0.0      0.0      0.0      5.3      0.0     59.6
```

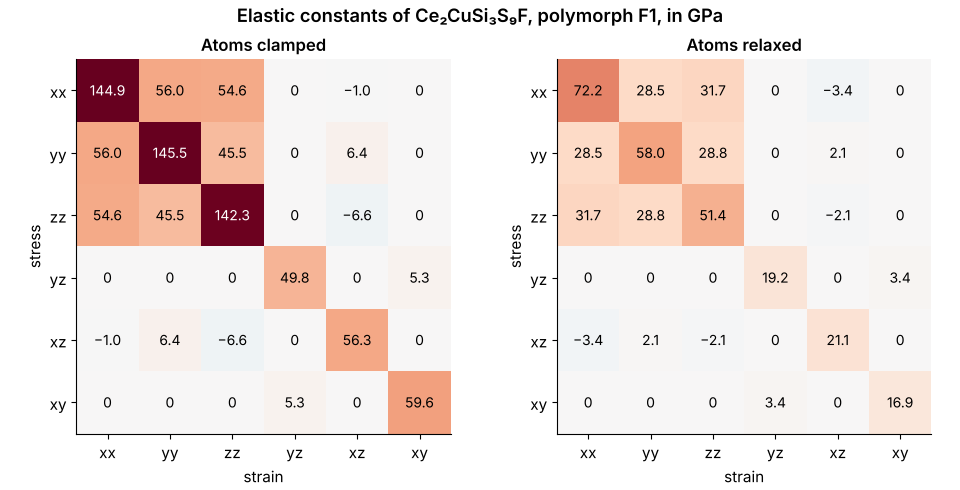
The elastic constants of polymorph F1 in GPa, with the atoms carried along by the strain (left) and after they relax (right). The atoms' own relaxation lowers the six diagonal constants by 50 to 72%.

The error bar of a constant is taken as the root of the summed squares of the fit's scatter, the change with the mesh and the change with the size of the strain, which is √(0.29² + 0.01² + 0.18²) = 0.34 GPa. A constant with an index of 1, 2 or 3 also has the noise in the pressure, which makes √(0.34² + 0.06²) = 0.34 GPa. It covers those alone, as far as the runs here test them. It leaves out the cutoff, the Fourier grids, the limit on forces, the stress left in the unstrained cell, the functional's error and the effect of temperature.

A crystal is mechanically stable if every strain costs energy, which needs all six eigenvalues to be positive in Kelvin's form, where each shear's row and column is multiplied by √2. They are 24.1, 29.0, 33.7, 43.3, 45.2 and 121.0 GPa. It is mechanically stable, since the tensor's least eigenvalue is 24.1 GPa, for a strain in the proportions ε₁ = −0.25, ε₂ = −0.66, ε₃ = 1, ε₅ = 0.29. This tests uniform strains only. The atoms relax within each strained cell's own size and symmetry, so an unstable vibration need not show.

The 4f shell of Ce is in the core here, and was in the valence in the polymorph's first relaxation, and this cell is 0.6% larger in volume than that one. No error bar covers that change, and any gap of these cells has no 4f levels, so it isn't comparable with that relaxation's.

### A polycrystal's moduli

The compliance is the tensor's inverse. In 1/TPa it is:

```
   20.20    -5.43    -9.28     0.00     2.92     0.00
   -5.43    25.59   -11.15     0.00    -4.56     0.00
   -9.28   -11.15    31.50     0.00     2.71     0.00
    0.00     0.00     0.00    53.87     0.00   -10.83
    2.92    -4.56     2.71     0.00    48.55     0.00
    0.00     0.00     0.00   -10.83     0.00    61.37
```

Voigt's bound gives every grain the same strain. With A = C₁₁ + C₂₂ + C₃₃ = 181.7, B = C₁₂ + C₁₃ + C₂₃ = 89.0 and D = C₄₄ + C₅₅ + C₆₆ = 57.3 GPa, the bulk modulus is (A + 2B)/9 = 40.0 GPa and the shear modulus (A − B + 3D)/15 = 17.6 GPa. Reuss's bound gives every grain the same stress. The same sums of the compliance are A′ = 77.29, B′ = -25.87 and D′ = 163.78 per TPa, so the bulk modulus is 1/(A′ + 2B′) = 39.1 GPa and the shear modulus 15/(4A′ − 4B′ + 3D′) = 16.6 GPa.

Hill's means of the two bounds are K = 39.5 GPa and G = 17.1 GPa. Young's modulus is then 9KG/(3K + G) = 44.9 GPa, and Poisson's ratio (3K − 2G)/(6K + 2G) = 0.311. The universal index of anisotropy comes from the ratios of the bounds, as 5 × 17.636/16.594 + 39.969/39.130 − 6 = 0.34, where an isotropic solid has 0.

Pugh's ratio K/G is 2.31. The larger it is, the more easily the crystal shears for its resistance to compression.

### How it depends on direction

Written with four indices, C_ijkl is the entry of Voigt's matrix, and S_ijkl is that of the compliance above, halved for each of its two pairs of indices that is a shear. Along a unit vector n, Young's modulus is 1/(S_ijkl n_i n_j n_k n_l), and the linear compressibility, by which a pressure shortens that direction, is S_ijkk n_i n_j. The shear modulus and Poisson's ratio also depend on a second direction at right angles, so the table has their ranges. The squares of the three sound speeds are the eigenvalues of C_ijkl n_j n_l over the density. The directions are those of the conventional cell.

| direction | Young's modulus (GPa) | linear compressibility (1/TPa) | shear modulus (GPa) | Poisson's ratio | sound speeds (km/s) |
| --- | --- | --- | --- | --- | --- |
| [1 0 0] | 49.5 | 5.48 | 16.3 to 20.6 | 0.27 to 0.46 | 2.23, 2.48, 4.61 |
| [0 1 0] | 39.1 | 9.01 | 14.5 to 21.7 | 0.18 to 0.47 | 2.06, 2.52, 4.13 |
| [0 0 1] | 37.1 | 10.22 | 16.4 to 17.9 | 0.28 to 0.34 | 2.24, 2.31, 4.18 |
| [1 1 0] | 40.1 | 7.95 | 17.4 to 19.1 | 0.26 to 0.43 | 2.28, 2.40, 4.25 |
| [1 0 1] | 35.1 | 10.51 | 16.4 to 21.3 | 0.22 to 0.42 | 2.19, 2.51, 4.04 |
| [1 0 −1] | 58.5 | 7.46 | 14.3 to 14.5 | 0.23 to 0.34 | 2.07, 2.07, 4.69 |
| [0 1 1] | 42.2 | 9.54 | 13.1 to 20.1 | 0.21 to 0.39 | 2.01, 2.47, 4.19 |
| [1 1 1] | 51.9 | 9.70 | 12.4 to 16.1 | 0.21 to 0.28 | 1.92, 2.18, 4.37 |
| [1 1 −1] | 41.9 | 8.07 | 15.1 to 20.1 | 0.27 to 0.39 | 2.19, 2.43, 4.32 |

Over all directions, given as Cartesian unit vectors, Young's modulus runs from 31.5 GPa along (0.08, 0.00, 1.00) to 60.9 GPa along (0.84, 0.00, -0.54), and the linear compressibility runs from 5.43 per TPa along (1.00, 0.00, -0.09) to 11.12 per TPa along (0.09, 0.00, 1.00). The shear modulus runs from 12.4 to 22.4 GPa, and Poisson's ratio from 0.15 to 0.49.

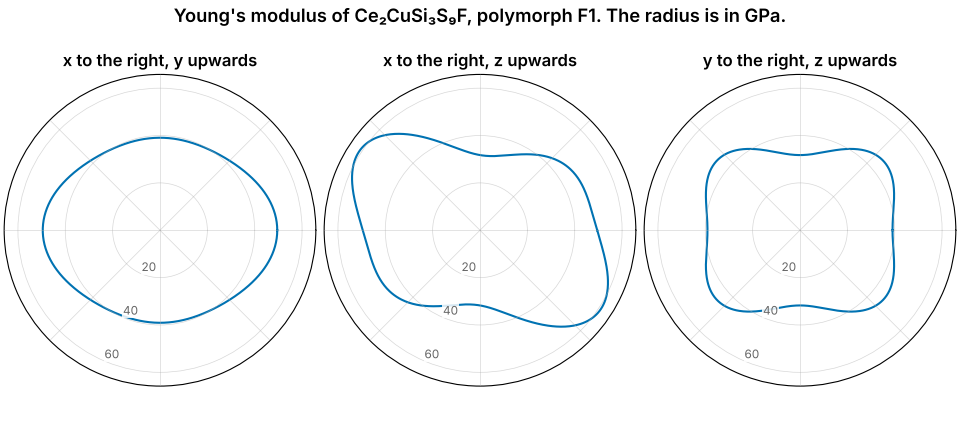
Young's modulus of polymorph F1 along each direction in the three Cartesian planes. An isotropic solid would give three equal circles. Over all directions, in these planes or not, it runs from 31.5 to 60.9 GPa.

### Sound and the Debye temperature

With the standard atomic masses, the cell's 1471.14 u in 716.43 Å³ make a density ρ of 3.410 g/cm³. In a polycrystal the longitudinal speed is √((K + 4G/3)/ρ) = 4.277 km/s and the transverse √(G/ρ) = 2.240 km/s. With these as v_l and v_t, Debye's mean speed is v = [(2/v_t³ + 1/v_l³)/3]^(−1/3) = 2.506 km/s. Averaging the single crystal's own 1/v³ over directions gives 2.492 km/s instead. With 32 atoms in the cell, Debye's wave number is k_D = (6π² N/V)^(1/3) = 1.3830 per Å, and the Debye temperature is ħ k_D v/k_B = 265 K. It governs the lattice's heat capacity at low temperatures, and ignores the optical branches.

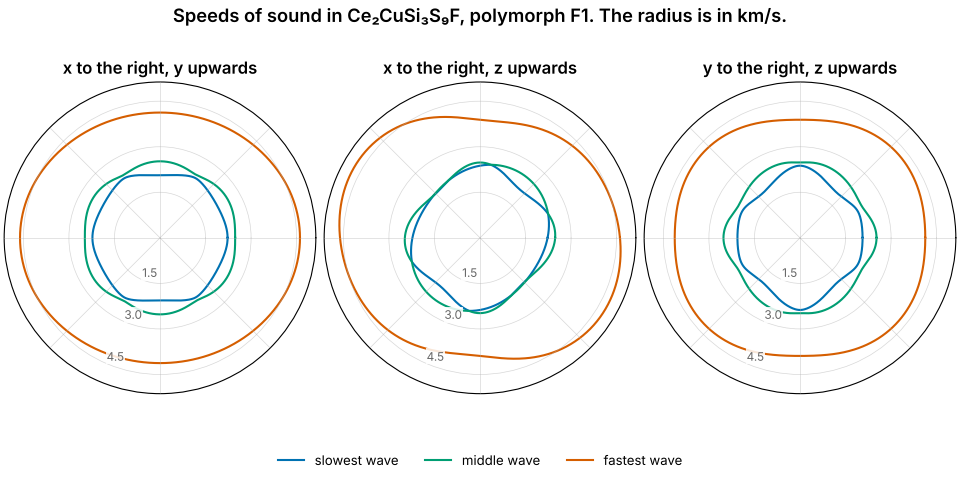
The phase speeds of the three sound waves of polymorph F1 along each direction in the three Cartesian planes. In these planes the slowest falls to 1.92 km/s, and the fastest reaches 4.75 km/s.

For error bars, the working above was repeated on 1,000 tensors. In each, every independent constant was shifted by a Gaussian draw with a standard deviation of 0.34 GPa. The noise in the pressure, 0.06 GPa, was drawn once for all the constants whose indices are both at most 3, and separately for each that has one such index. Half the range that holds the middle 68% of the results gives K = 39.5 ± 0.2 GPa, G = 17.1 ± 0.1 GPa, a Young's modulus of 44.9 ± 0.3 GPa, a Poisson's ratio of 0.311 ± 0.002, a longitudinal speed of 4.28 ± 0.01 km/s, a transverse speed of 2.24 ± 0.01 km/s and a Debye temperature of 265 ± 1 K. These leave out the uncertainty of Hill's mean itself, which the bounds put within ±0.4 GPa for K and ±0.5 GPa for G.

### Films

A film that is held to a substrate has an equal strain e in its plane and no stress on its faces. Its energy per volume is M e², where M is the plane's biaxial modulus, and its strain along the normal is proportional to e. The tensor gives these for the low-index planes:

| plane | biaxial modulus (GPa) | normal strain over e | energy at a misfit of 2% (meV/atom) |
| --- | --- | --- | --- |
| (1 0 0) | 58.9 | -0.87 | 3.3 |
| (0 1 0) | 65.2 | -0.99 | 3.6 |
| (0 0 1) | 58.1 | -1.18 | 3.2 |
| (1 1 0) | 62.4 | -0.85 | 3.5 |
| (1 0 1) | 66.9 | -0.91 | 3.7 |
| (1 0 −1) | 66.1 | -0.71 | 3.7 |
| (0 1 1) | 72.0 | -0.90 | 4.0 |
| (1 1 1) | 72.2 | -0.82 | 4.0 |
| (1 1 −1) | 59.2 | -0.90 | 3.3 |

### How far to trust it

These are the constants of a perfect crystal at 0 K without vibrations. Warming usually softens a crystal, and pores soften a polycrystal much more. No error bar here covers the functional's own error. The cell has no centre of inversion, so a strain may polarise it. These constants are at zero electric field, and the sound speeds leave out the stiffening that such a polarisation would bring.

## Compression and biaxial strain of Ce2CuSi3S9F, polymorph F1

The elastic constants hold for small strains. These calculations go further, to see how the crystal stiffens under pressure, which of its bonds give way, and what it would cost to hold it to a substrate.

The values are for this polymorph's structure F1-1.

### The set-up

The settings and the unstrained structure are those of the elastic constants: VASP with plane waves up to 600 eV and r²SCAN+rVV10, in a cell of 32 atoms with a 3×2×2 k-mesh. There is no spin polarisation or spin–orbit coupling. The 4f electrons of Ce are frozen in the core, as in the trivalent ion, so any moment of theirs, its coupling to strain and any change of valence are left out. The polymorph's first relaxation had them in the valence. They are frozen here because, with them in the valence and a U on them, the electrons of this structure did not settle within the cycles and time allowed. Normal stresses first have the finite basis's offset taken off, which the strained cells put at 0.091 GPa, with tension positive, times the unstrained volume over the cell's own. The unstrained cell keeps a stress of -0.036 -0.027 -0.018 0.000 0.003 0.000 GPa, with tension positive and in the order xx, yy, zz, yz, xz, xy. All pressures, stresses and energies here are counted from the unstrained cell's. A gap is the least over the k-mesh, whose points are in the calculated cell's reciprocal vectors, so the true one may be smaller, or none. A relaxation starts from a guess in the open learned potential PET-OMat, as far as that stays near the start, and DFT takes it to forces under 10 meV/Å, or 20 after eight points. One that doesn't get there may end by repeating its best geometry. For each point the listings have VASP's last cycle, its energy in eV and its stress, and then the largest force. The stress is in kbar, in the order xx, yy, zz, xy, yz, zx, and is positive in compression, so a tenth of the mean of the first three is a pressure in GPa. The unstrained cell's last point was:

```
DAV:  14    -0.382017719641E+03    0.27285E-09   -0.43787E-10  1208   0.833E-05
   1 F= -.38201772E+03 E0= -.38201772E+03  d E =-.225981E-28
  in kB      -0.54748    -0.63675    -0.72413    -0.00000    -0.00000    -0.03141
```

The levels, in eV, are:

```
on the mesh  k = 0.3333 0.5000 0.0000  highest filled 3.7905  lowest empty 6.0078
on the mesh  k = 0.0000 0.5000 0.0000  highest filled 3.7413  lowest empty 5.8382
```

The gap is 5.8382 − 3.7905 = 2.0477 eV.

### Under pressure

At each pressure the cell and the atoms relax to the least enthalpy, E + PV. The cell keeps its atoms and whatever symmetry it has, so a transition that needs a larger or less symmetric one would not show. Space groups are those found within 0.01 Å.

At a target of 0.75 GPa the points were:

```
point 1
DAV:  13    -0.381977432347E+03   -0.19450E-06   -0.96145E-06  2232   0.148E-02
   1 F= -.38197743E+03 E0= -.38197743E+03  d E =-.485364E-35
  in kB       7.75096     7.37398     7.25254     0.00000     0.00000    -0.04388
  largest force 31.2 meV/Å
point 2
DAV:  14    -0.381987410779E+03   -0.64446E-06   -0.39106E-06  1768   0.738E-03
   1 F= -.38198741E+03 E0= -.38198741E+03  d E =-.165553E-30
  in kB       5.94926     6.50594     6.63667     0.00000     0.00000     0.09763
  largest force 57.8 meV/Å
point 3
DAV:  11    -0.381987899793E+03    0.13489E-06   -0.42670E-06  1816   0.643E-03
   1 F= -.38198790E+03 E0= -.38198790E+03  d E =-.228274E-32
  in kB       6.94799     6.81432     6.72699     0.00000     0.00000    -0.05057
  largest force 15.8 meV/Å
point 4
DAV:  10    -0.381986460455E+03   -0.28253E-06   -0.42606E-07  1344   0.423E-03
   1 F= -.38198646E+03 E0= -.38198646E+03  d E =-.568932E-32
  in kB       6.93265     6.82165     6.72410     0.00000     0.00000    -0.02522
  largest force 2.8 meV/Å
```

The last point's cell, positions and forces are:

```
  volume of cell :      703.59
      direct lattice vectors                 reciprocal lattice vectors
    -7.121217665  0.000000000 -0.015075586    -0.140328882  0.000000000 -0.045602751
     2.955953291 -0.000000000 -9.096065764     0.000232577 -0.000000000 -0.109862059
    -0.000000000-10.854644493  0.000000000    -0.000000000 -0.092126463  0.000000000

 POSITION                                       TOTAL-FORCE (eV/Angst)
 -----------------------------------------------------------------------------------
     -2.87282    -10.80589     -8.08273         0.002715      0.000191     -0.000612
     -1.29244     -5.37857     -1.02841        -0.002715      0.000191      0.000612
     -5.50421     -2.07615     -2.69847        -0.000169      0.000262     -0.000272
     -2.04377     -8.66621     -2.50657        -0.000206      0.000418      0.000250
     -2.12149     -3.23889     -6.60457         0.000206      0.000418     -0.000250
      1.33895     -7.50348     -6.41267         0.000169      0.000262      0.000272
     -0.20755     -6.38082     -0.44560         0.001531     -0.001119      0.000272
     -3.95771     -0.95350     -8.66554        -0.001531     -0.001119     -0.000272
     -3.55895     -3.01265     -8.23567        -0.000029     -0.000281      0.000094
     -4.52867     -5.97909     -7.44090         0.000001      0.000155     -0.000621
      0.36341     -0.55177     -1.67024        -0.000001      0.000155      0.000621
     -0.60632     -8.43997     -0.87547         0.000029     -0.000281     -0.000094
     -0.81388     -4.70515     -7.37659        -0.000731      0.000287     -0.000251
     -0.28583     -8.06919     -7.60968         0.000482     -0.000953      0.000698
     -3.87943     -2.64187     -1.50146        -0.000482     -0.000953     -0.000698
     -3.35138    -10.13247     -1.73455         0.000731      0.000287      0.000251
     -1.04662     -9.48410     -4.18170         0.000303     -0.000835      0.000791
      0.19825     -3.47772     -3.28952        -0.000174      0.000518     -0.000713
     -4.36352     -8.90504     -5.82163         0.000174      0.000518      0.000713
     -3.11865     -4.05677     -4.92944        -0.000303     -0.000835     -0.000791
      0.69102     -6.37002     -4.74850         0.000421      0.000330     -0.000456
     -4.85628     -0.94270     -4.36264        -0.000421      0.000330      0.000456
     -2.98781     -6.89429     -2.98855        -0.000275     -0.000383      0.000848
     -1.17745     -1.46697     -6.12259         0.000275     -0.000383     -0.000848
     -5.42213     -6.28013     -1.18260         0.000288      0.000470      0.001809
      1.25687     -0.85281     -7.92854        -0.000288      0.000470     -0.001809
      0.19154     -9.93503     -8.64554        -0.001187      0.000590      0.000117
     -4.35681     -4.50771     -0.46560         0.001187      0.000590     -0.000117
     -5.49220     -8.61175     -3.05400         0.000588     -0.000200     -0.000933
     -2.04014     -1.49277     -3.40120         0.000916      0.000549      0.000756
     -2.12513     -6.92010     -5.70994        -0.000916      0.000549     -0.000756
      1.32694     -3.18442     -6.05714        -0.000588     -0.000200      0.000933
 -----------------------------------------------------------------------------------
    total drift:                               -0.000001     -0.003111     -0.000001
```

The levels, in eV, are:

```
on the mesh  k = 0.3333 0.5000 0.0000  highest filled 3.9601  lowest empty 6.1870
on the mesh  k = 0.0000 0.5000 0.0000  highest filled 3.9112  lowest empty 6.0082
```

The gap is 6.0082 − 3.9601 = 2.0481 eV.

At a target of 2.00 GPa the points were:

```
point 1
DAV:  13    -0.381787238573E+03   -0.96206E-06   -0.10719E-05  2296   0.159E-02
   1 F= -.38178724E+03 E0= -.38178724E+03  d E =-.178446E-15
  in kB      21.52656    20.78754    20.83590     0.00000     0.00000    -0.01533
  largest force 56.2 meV/Å
point 2
DAV:  13    -0.381835740167E+03   -0.21228E-06   -0.18083E-06  1536   0.706E-03
   1 F= -.38183574E+03 E0= -.38183574E+03  d E =-.938702E-15
  in kB      18.32681    18.80606    18.72018     0.00000     0.00000     0.05844
  largest force 28.8 meV/Å
point 3
DAV:  11    -0.381830885228E+03    0.61616E-06   -0.54918E-07  1504   0.491E-03
   1 F= -.38183089E+03 E0= -.38183089E+03  d E =-.174485E-14
  in kB      19.33357    19.14396    19.00524     0.00000     0.00000    -0.06440
  largest force 16.3 meV/Å
point 4
DAV:  10    -0.381823929233E+03   -0.51191E-06   -0.94486E-07  1472   0.766E-03
   1 F= -.38182393E+03 E0= -.38182393E+03  d E =-.287202E-14
  in kB      19.47838    19.35831    19.27634     0.00000     0.00000    -0.01854
  largest force 4.6 meV/Å
```

The last point's cell, positions and forces are:

```
  volume of cell :      684.80
      direct lattice vectors                 reciprocal lattice vectors
    -7.069204994  0.000000000 -0.008775948    -0.141401181 -0.000000000 -0.046269840
     2.942196143 -0.000000000 -8.991386380     0.000138013  0.000000000 -0.111172393
     0.000000000-10.769333450  0.000000000    -0.000000000 -0.092856258  0.000000000

 POSITION                                       TOTAL-FORCE (eV/Angst)
 -----------------------------------------------------------------------------------
     -2.81924    -10.68950     -7.97013        -0.000616      0.000821      0.001695
     -1.30776     -5.30483     -1.03003         0.000616      0.000821     -0.001695
     -5.43967     -2.05732     -2.65126        -0.001105      0.000638     -0.000515
     -2.03265     -8.60379     -2.47038         0.000174      0.000916      0.000963
     -2.09436     -3.21913     -6.52979        -0.000174      0.000916     -0.000963
      1.31267     -7.44199     -6.34890         0.001105      0.000638      0.000515
     -0.22220     -6.30879     -0.45100         0.000486     -0.001118      0.000585
     -3.90481     -0.92412     -8.54916        -0.000486     -0.001118     -0.000585
     -3.52116     -2.98950     -8.15808         0.000741      0.000040     -0.001112
     -4.50634     -5.90273     -7.34210        -0.001302     -0.000242     -0.002354
      0.37934     -0.51807     -1.65807         0.001302     -0.000242      0.002354
     -0.60585     -8.37417     -0.84209        -0.000741      0.000040      0.001112
     -0.79842     -4.69168     -7.29588        -0.001240      0.000843     -0.000857
     -0.30585     -7.98163     -7.56317        -0.000452     -0.001826      0.001335
     -3.82116     -2.59697     -1.43699         0.000452     -0.001826     -0.001335
     -3.32859    -10.07635     -1.70428         0.001240      0.000843      0.000857
     -1.05101     -9.41475     -4.15804         0.000039     -0.002178      0.001493
      0.21468     -3.46909     -3.21808         0.000403      0.000800      0.000142
     -4.34169     -8.85376     -5.78208        -0.000403      0.000800     -0.000142
     -3.07600     -4.03008     -4.84213        -0.000039     -0.002178     -0.001493
      0.68138     -6.31754     -4.67615         0.001109      0.000389     -0.000692
     -4.80838     -0.93287     -4.32401        -0.001109      0.000389      0.000692
     -2.97779     -6.83393     -2.93824        -0.000097     -0.001140      0.002339
     -1.14922     -1.44926     -6.06192         0.000097     -0.001140     -0.002339
     -5.38837     -6.23557     -1.18193         0.000370      0.001257      0.004389
      1.26137     -0.85090     -7.81823        -0.000370      0.001257     -0.004389
      0.15149     -9.88384     -8.51092        -0.000915      0.001000     -0.001076
     -4.27850     -4.49917     -0.48924         0.000915      0.001000      0.001076
     -5.45828     -8.57470     -3.01667         0.000512     -0.001176     -0.000770
     -2.00226     -1.48306     -3.35500         0.001599      0.000975      0.001867
     -2.12475     -6.86773     -5.64517        -0.001599      0.000975     -0.001867
      1.33127     -3.19003     -5.98350        -0.000512     -0.001176      0.000770
 -----------------------------------------------------------------------------------
    total drift:                                0.000001     -0.007676      0.000001
```

The levels, in eV, are:

```
on the mesh  k = 0.3333 0.5000 0.0000  highest filled 4.2279  lowest empty 6.4564
on the mesh  k = 0.0000 0.5000 0.0000  highest filled 4.1778  lowest empty 6.2659
```

The gap is 6.2659 − 4.2279 = 2.0380 eV.

At a target of 4.00 GPa the points were:

```
point 1
DAV:  13    -0.381215595452E+03   -0.12963E-05   -0.12600E-05  2584   0.145E-02
   1 F= -.38121560E+03 E0= -.38121560E+03  d E =-.354412E-21
  in kB      43.94844    42.99075    42.97506     0.00000     0.00000     0.07201
  largest force 115.6 meV/Å
point 2
DAV:  12    -0.381394422458E+03   -0.12261E-05   -0.41698E-06  1992   0.156E-02
   1 F= -.38139442E+03 E0= -.38139442E+03  d E =-.366779E-21
  in kB      37.65578    37.87170    37.81756     0.00000     0.00000    -0.04781
  largest force 29.1 meV/Å
point 3
DAV:  11    -0.381356859025E+03    0.80878E-07   -0.73824E-07  1488   0.528E-03
   1 F= -.38135686E+03 E0= -.38135686E+03  d E =-.222085E-21
  in kB      39.23234    39.20025    39.19814     0.00000     0.00000    -0.00894
  largest force 7.9 meV/Å
```

The last point's cell, positions and forces are:

```
  volume of cell :      659.77
      direct lattice vectors                 reciprocal lattice vectors
    -6.988517759  0.000000000 -0.000208533    -0.143090451  0.000000000 -0.047206581
     2.919368712 -0.000000000 -8.849058221     0.000003372 -0.000000000 -0.113005263
    -0.000000000-10.668645180  0.000000000    -0.000000000 -0.093732614  0.000000000

 POSITION                                       TOTAL-FORCE (eV/Angst)
 -----------------------------------------------------------------------------------
     -2.73834    -10.55165     -7.82415        -0.000794      0.002729      0.007003
     -1.33081     -5.21733     -1.02512         0.000794      0.002729     -0.007003
     -5.34915     -2.03594     -2.58211        -0.001252      0.000934     -0.002345
     -2.00197     -8.53518     -2.41956         0.002279     -0.000183      0.000187
     -2.06718     -3.20086     -6.42971        -0.002279     -0.000183     -0.000187
      1.28000     -7.37026     -6.26716         0.001252      0.000934      0.002345
     -0.23557     -6.22096     -0.46129        -0.004530      0.000599      0.006425
     -3.83358     -0.88663     -8.38798         0.004530      0.000599     -0.006425
     -3.48037     -2.96211     -8.05295         0.001838     -0.000900      0.001554
     -4.46006     -5.81563     -7.21166        -0.000199     -0.000407      0.001992
      0.39091     -0.48131     -1.63761         0.000199     -0.000407     -0.001992
     -0.58878     -8.29643     -0.79631        -0.001838     -0.000900     -0.001554
     -0.78216     -4.67661     -7.18748         0.002299     -0.002177      0.001340
     -0.32879     -7.87281     -7.50598        -0.002915      0.002599     -0.001995
     -3.74036     -2.53849     -1.34329         0.002915      0.002599      0.001995
     -3.28699    -10.01093     -1.66179        -0.002299     -0.002177     -0.001340
     -1.04590     -9.33830     -4.12486        -0.000745     -0.002758     -0.000153
      0.23208     -3.46013     -3.12377        -0.000989     -0.002391      0.001452
     -4.30122     -8.79445     -5.72549         0.000989     -0.002391     -0.001452
     -3.02325     -4.00398     -4.72441         0.000745     -0.002758      0.000153
      0.67073     -6.25624     -4.58414         0.002845      0.001024      0.001821
     -4.73987     -0.92192     -4.26513        -0.002845      0.001024     -0.001821
     -2.94600     -6.76645     -2.86815         0.000793      0.001200     -0.001033
     -1.12315     -1.43213     -5.98112        -0.000793      0.001200      0.001033
     -5.33140     -6.16755     -1.19283         0.002767     -0.003553      0.000602
      1.26225     -0.83322     -7.65644        -0.002767     -0.003553     -0.000602
      0.06993     -9.83018     -8.32136         0.000346     -0.001300      0.002194
     -4.13908     -4.49585     -0.52790        -0.000346     -0.001300     -0.002194
     -5.39484     -8.52443     -2.96736        -0.001958     -0.000440      0.003143
     -1.95329     -1.47486     -3.29136         0.002088      0.005025      0.001662
     -2.11586     -6.80918     -5.55790        -0.002088      0.005025     -0.001662
      1.32569     -3.19011     -5.88190         0.001958     -0.000440     -0.003143
 -----------------------------------------------------------------------------------
    total drift:                               -0.000000      0.000766      0.000000
```

The levels, in eV, are:

```
on the mesh  k = 0.3333 0.5000 0.0000  highest filled 4.6150  lowest empty 6.8265
on the mesh  k = 0.0000 0.5000 0.0000  highest filled 4.5592  lowest empty 6.6316
```

The gap is 6.6316 − 4.6150 = 2.0166 eV.

Together, the points are:

| pressure (GPa) | volume (Å³/atom) | energy (meV/atom) | a, b, c (Å) | space group | gap (eV) | Ce–S (Å) | Cu–S (Å) | Si–F (Å) | Si–S (Å) |
| --- | --- | --- | --- | --- | --- | --- | --- | --- | --- |
| 0.000 | 22.388 | 0.00 | 7.1535, 10.9194, 9.6310 | P21 | 2.048 | 3.0869 | 2.2256 | 1.5879 | 2.1236 |
| 0.748 | 21.987 | 0.98 | 7.1212, 10.8546, 9.5643 | P21 | 2.048 | 3.0701 | 2.2156 | 1.5878 | 2.1210 |
| 2.005 | 21.400 | 6.06 | 7.0692, 10.7693, 9.4605 | P21 | 2.038 | 3.0459 | 2.2021 | 1.5880 | 2.1168 |
| 3.992 | 20.618 | 20.65 | 6.9885, 10.6686, 9.3182 | P21 | 2.017 | 3.0144 | 2.1853 | 1.5889 | 2.1107 |

By 3.99 GPa the crystal's lengths have changed by -2.71% on average, and its mean bond lengths by -2.35% for Ce–S, -1.81% for Cu–S, +0.07% for Si–F and -0.61% for Si–S. The columns of bonds follow the same pairs of atoms at every pressure, those that at rest are within 1.2 times an atom's nearest distance and under 1 Å longer than the sum of the covalent radii, or else under 1.1 times that sum, counting only a cation's distances to anions.

The Birch–Murnaghan equation of third order is P = (3K/2)(x⁷ − x⁵)[1 + (3/4)(K′ − 4)(x² − 1)], with x = (V₀/V)^(1/3). With V₀ held at 22.388 Å³/atom, a fit to 4 points gives K = 39.8 ± 0.2 GPa and K′ = 4.75 ± 0.11, where the error bars are the standard errors of the fit. It returns the pressures 0.000 0.752 2.003 3.993 GPa, and misses none by more than 0.004. A single crystal under pressure has the same stress everywhere, so K should equal Reuss's bound from the elastic tensor, which is 39.1 GPa.

The parabola through the three points nearest to zero pressure gives the gap a slope of +3.7 ± 5.2 meV/GPa. Against the logarithm of the volume the slope, which is the gap's deformation potential, is -0.18 ± 0.17 eV. The error bar is the largest change as further points join the fit.

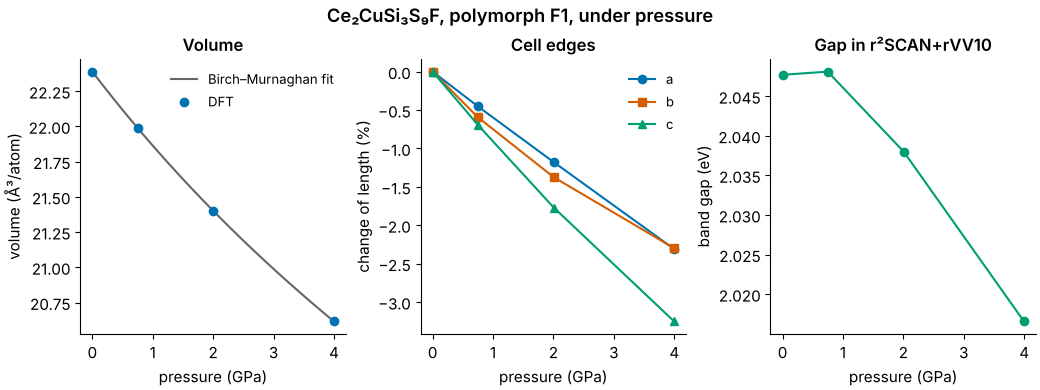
The volume of polymorph F1 against pressure (left), and the change in its cell's edges (middle) and its gap in DFT (right). That is the conventional P21 cell of these runs, whose a, b and c at rest are 7.15, 10.92 and 9.63 Å. At 3.99 GPa the volume is 7.9% smaller than at rest.

### As a strained film

The (0 1 0) planes are the lattice's most widely spaced, with the normal (0.00, 1.00, 0.00), and are the one orientation tried for a film. That plane is stretched or squeezed equally in all directions, as a substrate would hold it, with a positive misfit for a stretch, while the atoms, the thickness and the tilt of the cell's third axis relax. The cell is bulk crystal, with no surface or interface.

At a misfit of -2.0% the points were:

```
point 1
DAV:  13    -0.381886646157E+03   -0.23213E-06   -0.93704E-06  2176   0.151E-02
   1 F= -.38188665E+03 E0= -.38188665E+03  d E =-.230942E-15
  in kB      15.25341    -0.85527    11.31103     0.00000     0.00000    -1.37640
  largest force 45.8 meV/Å
point 2
DAV:  11    -0.381888004058E+03    0.36712E-06   -0.40865E-06  2112   0.870E-03
   1 F= -.38188800E+03 E0= -.38188800E+03  d E =-.121457E-11
  in kB      16.04883    -1.09002    10.66337     0.00000     0.00000    -1.84687
  largest force 61.9 meV/Å
point 3
DAV:  11    -0.381890757450E+03    0.56828E-06   -0.64193E-06  2168   0.981E-03
   1 F= -.38189076E+03 E0= -.38189076E+03  d E =-.242509E-36
  in kB      16.02950    -0.65441    11.63568     0.00000     0.00000    -1.66546
  largest force 26.1 meV/Å
point 4
DAV:   7    -0.381890929974E+03   -0.36820E-07   -0.46602E-06  2240   0.959E-03
   1 F= -.38189093E+03 E0= -.38189093E+03  d E =-.482508E-33
  in kB      15.76725    -0.73479    11.31841     0.00000     0.00000    -1.55203
  largest force 8.4 meV/Å
```

The last point's cell, positions and forces are:

```
  volume of cell :      701.57
      direct lattice vectors                 reciprocal lattice vectors
    -7.010445600  0.000000000 -0.019142800    -0.142518417  0.000000000 -0.046095059
     2.904540100 -0.000000000 -8.980365000     0.000303796 -0.000000000 -0.111255791
    -0.000000000-11.133899250  0.000000000    -0.000000000 -0.089815794  0.000000000

 POSITION                                       TOTAL-FORCE (eV/Angst)
 -----------------------------------------------------------------------------------
     -2.78239     -0.01877     -7.95729         0.000124      0.004405      0.004682
     -1.32351     -5.58571     -1.04222        -0.000124      0.004405     -0.004682
     -5.41441     -2.10266     -2.64992        -0.001888      0.000526     -0.000314
     -1.96951     -8.93365     -2.48754        -0.000544      0.000574     -0.001206
     -2.13639     -3.36670     -6.51197         0.000544      0.000574      0.001206
      1.30850     -7.66961     -6.34959         0.001888      0.000526      0.000314
     -0.20503     -6.55523     -0.46679         0.001261     -0.003571      0.000089
     -3.90088     -0.98829     -8.53272        -0.001261     -0.003571     -0.000089
     -3.56582     -3.07905     -8.14828         0.001571      0.000376     -0.000978
     -4.46258     -6.12315     -7.36095        -0.002174      0.000422     -0.001208
      0.35667     -0.55620     -1.63855         0.002174      0.000422      0.001208
     -0.54009     -8.64600     -0.85123        -0.001571      0.000376      0.000978
     -0.82146     -4.81977     -7.29619         0.000360      0.000099     -0.000624
     -0.29682     -8.23061     -7.57965        -0.003256      0.000904      0.002308
     -3.80909     -2.66366     -1.41986         0.003256      0.000904     -0.002308
     -3.28445    -10.38672     -1.70331        -0.000360      0.000099      0.000624
     -0.99410     -9.75307     -4.16667        -0.002655      0.001598     -0.002984
      0.19421     -3.53525     -3.20685        -0.001140      0.000934      0.002601
     -4.30011     -9.10220     -5.79266         0.001140      0.000934     -0.002601
     -3.11180     -4.18612     -4.83284         0.002655      0.001598      0.002984
      0.66910     -6.55299     -4.67140        -0.001317      0.002872     -0.001125
     -4.77500     -0.98604     -4.32810         0.001317      0.002872      0.001125
     -2.90487     -7.14678     -2.94700         0.002360      0.001394      0.000090
     -1.20103     -1.57983     -6.05251        -0.002360      0.001394     -0.000090
     -5.32593     -6.39359     -1.23157         0.000845     -0.000010      0.001233
      1.22003     -0.82664     -7.76794        -0.000845     -0.000010     -0.001233
      0.17804    -10.17240     -8.48321         0.000332      0.000566     -0.006767
     -4.28395     -4.60545     -0.51630        -0.000332      0.000566      0.006767
     -5.38346     -8.80380     -3.01811         0.001567     -0.004125      0.006169
     -2.00591     -1.51665     -3.33858        -0.002769     -0.006964     -0.003853
     -2.10000     -7.08360     -5.66093         0.002769     -0.006964      0.003853
      1.27755     -3.23685     -5.98139        -0.001567     -0.004125     -0.006169
 -----------------------------------------------------------------------------------
    total drift:                                0.000001     -0.023075      0.000001
```

The levels, in eV, are:

```
on the mesh  k = 0.0000 0.0000 0.0000  highest filled 3.9933  lowest empty 6.2197
on the mesh  k = 0.0000 0.5000 0.0000  highest filled 3.9474  lowest empty 6.0582
```

The gap is 6.0582 − 3.9933 = 2.0649 eV.

At a misfit of +2.0% the points were:

```
point 1
DAV:  13    -0.381861617781E+03    0.32570E-06   -0.93137E-06  2240   0.150E-02
   1 F= -.38186162E+03 E0= -.38186162E+03  d E =-.381187E-17
  in kB     -10.55958    -0.58362    -9.82929     0.00000     0.00000     1.09792
  largest force 116.0 meV/Å
point 2
DAV:  15    -0.381899751846E+03   -0.92218E-06   -0.28883E-06  1736   0.139E-02
   1 F= -.38189975E+03 E0= -.38189975E+03  d E =-.254130E-13
  in kB     -14.35454    -0.72635   -10.02799     0.00000     0.00000     1.23455
  largest force 197.5 meV/Å
point 3
DAV:  12    -0.381908905118E+03    0.13772E-05   -0.16852E-06  1624   0.828E-03
   1 F= -.38190891E+03 E0= -.38190891E+03  d E =-.169304E-11
  in kB     -15.03429    -1.18681   -10.72854     0.00000     0.00000     1.46230
  largest force 110.8 meV/Å
point 4
DAV:  10    -0.381910357853E+03    0.27817E-06   -0.26947E-06  1856   0.103E-02
   1 F= -.38191036E+03 E0= -.38191036E+03  d E =-.554091E-12
  in kB     -14.05439    -0.71246   -10.84636     0.00000     0.00000     1.61844
  largest force 31.4 meV/Å
point 5
DAV:  10    -0.381910725861E+03    0.45718E-06   -0.49214E-06  2016   0.965E-03
   1 F= -.38191073E+03 E0= -.38191073E+03  d E =-.180936E-11
  in kB     -14.33430    -0.59439   -10.44561     0.00000     0.00000     1.63916
  largest force 11.4 meV/Å
point 6
DAV:   6    -0.381910769105E+03    0.35194E-06   -0.63519E-06  2280   0.925E-03
   1 F= -.38191077E+03 E0= -.38191077E+03  d E =-.154430E-11
  in kB     -14.42957    -0.68575   -10.41678     0.00000     0.00000     1.65993
  largest force 7.1 meV/Å
```

The last point's cell, positions and forces are:

```
  volume of cell :      730.08
      direct lattice vectors                 reciprocal lattice vectors
    -7.296586200 -0.000000000 -0.019924200    -0.136929460 -0.000000000 -0.044287409
     3.023092700  0.000000000 -9.346910600     0.000291884  0.000000000 -0.106892817
     0.000000000-10.695470386  0.000000000     0.000000000 -0.093497524  0.000000000

 POSITION                                       TOTAL-FORCE (eV/Angst)
 -----------------------------------------------------------------------------------
     -3.02635    -10.61596     -8.36323        -0.004854     -0.003935     -0.003353
     -1.24714     -5.26822     -1.00361         0.004854     -0.003935      0.003353
     -5.68439     -2.07865     -2.80174        -0.000171     -0.000362     -0.001115
     -2.12324     -8.49319     -2.57450        -0.000109     -0.000461     -0.000350
     -2.15025     -3.14545     -6.79234         0.000109     -0.000461      0.000350
      1.41090     -7.42638     -6.56510         0.000171     -0.000362      0.001115
     -0.19460     -6.30611     -0.42241         0.000076      0.003086     -0.002531
     -4.07889     -0.95837     -8.94442        -0.000076      0.003086      0.002531
     -3.59968     -2.97718     -8.42852         0.001446      0.000827     -0.000923
     -4.61839     -5.94597     -7.65602         0.000815      0.000471     -0.000605
      0.34490     -0.59824     -1.71081        -0.000815      0.000471      0.000605
     -0.67382     -8.32491     -0.93832        -0.001446      0.000827      0.000923
     -0.83259     -4.61109     -7.56421        -0.000174      0.000001      0.001218
     -0.23967     -8.04796     -7.69396         0.000029      0.000914      0.000072
     -4.03382     -2.70022     -1.67288        -0.000029      0.000914     -0.000072
     -3.44090     -9.95883     -1.80262         0.000174      0.000001     -0.001218
     -1.08090     -9.31748     -4.22564         0.000500     -0.000115      0.000434
      0.16533     -3.42486     -3.46533        -0.000224      0.000690     -0.000370
     -4.43882     -8.77259     -5.90150         0.000224      0.000690      0.000370
     -3.19260     -3.96974     -5.14119        -0.000500     -0.000115     -0.000434
      0.73301     -6.26316     -4.92776         0.001398     -0.001697      0.000809
     -5.00650     -0.91543     -4.43908        -0.001398     -0.001697     -0.000809
     -3.07216     -6.73420     -3.09885        -0.000710     -0.000970     -0.000091
     -1.20133     -1.38646     -6.26798         0.000710     -0.000970      0.000091
     -5.56798     -6.22254     -1.14517        -0.003116      0.000666      0.003307
      1.29449     -0.87480     -8.22166         0.003116      0.000666     -0.003307
      0.29323     -9.75335     -8.98385         0.000359     -0.001387     -0.000312
     -4.56673     -4.40561     -0.38299        -0.000359     -0.001387      0.000312
     -5.62920     -8.46998     -3.14783         0.002989      0.002024     -0.002996
     -2.13240     -1.48003     -3.52013         0.002190      0.000248      0.001908
     -2.14109     -6.82776     -5.84670        -0.002190      0.000248     -0.001908
      1.35570     -3.12225     -6.21901        -0.002989      0.002024      0.002996
 -----------------------------------------------------------------------------------
    total drift:                               -0.000001     -0.012613      0.000000
```

The levels, in eV, are:

```
on the mesh  k = 0.3333 0.5000 0.0000  highest filled 3.6894  lowest empty 5.8081
on the mesh  k = 0.0000 0.5000 0.0000  highest filled 3.6289  lowest empty 5.6495
```

The gap is 5.6495 − 3.6894 = 1.9601 eV.

The stress that the unstrained cell keeps does work on any strain, which would favour one sign. So the strain energy is the energy less V₀ σ₀:ε, where ε is the whole strain of the relaxed cell. Together, the points are:

| misfit (%) | energy (meV/atom) | strain energy (meV/atom) | from the elastic tensor (meV/atom) | mean tension in the plane (GPa) | strain along the normal (%) | space group | gap (eV) |
| --- | --- | --- | --- | --- | --- | --- | --- |
| -2.0 | 3.96 | 3.88 | 3.65 | -1.420 | 1.96 | P21 | 2.065 |
| 0.0 | 0.00 | 0.00 | 0.00 | 0.000 | 0.00 | P21 | 2.048 |
| 2.0 | 3.34 | 3.42 | 3.65 | 1.180 | -2.05 | P21 | 1.960 |

The elastic tensor gives this plane a biaxial modulus M of 65.2 GPa, an energy of M e² per volume, and a strain along the normal of -0.99 e. The strain energies depart from that as the response stops being linear.

A strain can split a band edge or change which band it is, so the gap's slope is given for each side, from the unstrained point and the nearest other. For each 1% by which the misfit rises it is -9 meV when squeezed and -44 meV when stretched.

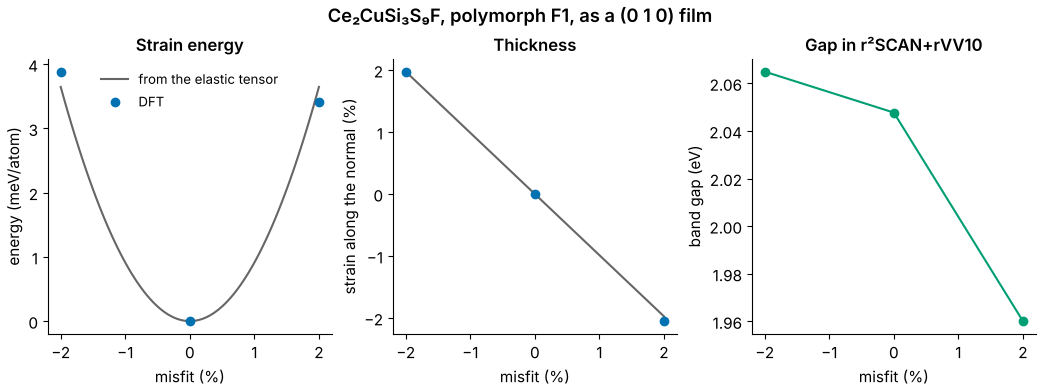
The strain energy of polymorph F1 when its (0 1 0) plane is stretched or squeezed equally in all directions (left), and its strain along the normal (middle) and its gap in DFT (right). The grey lines are what the elastic tensor predicts.

The 4f shell of Ce is in the core here, and was in the valence in the polymorph's first relaxation, and this cell is 0.6% larger in volume than that one. No error bar covers that change, and any gap of these cells has no 4f levels, so it isn't comparable with that relaxation's.

### How far to trust it

The error bars are those of the fits, and leave out the functional's error and the effect of temperature. These runs follow this polymorph alone, in its own cell and symmetry, so they would miss most transitions.

## Ideal strength of Ce2CuSi3S9F, polymorph F1

The ideal strength is the highest stress that a perfect crystal bears before it gives way. A real one fails at its flaws far sooner, but the ideal strength sets the limit, and shows which bonds go first and whether shear or tension is the easier way to fail.

The values are for this polymorph's structure F1-1.

The settings and the unstrained structure are those of the elastic constants: VASP with plane waves up to 600 eV and r²SCAN+rVV10, in a cell of 32 atoms with a 3×2×2 k-mesh. There is no spin polarisation or spin–orbit coupling. The 4f electrons of Ce are frozen in the core, as in the trivalent ion, so any moment of theirs, its coupling to strain and any change of valence are left out. The polymorph's first relaxation had them in the valence. They are frozen here because, with them in the valence and a U on them, the electrons of this structure did not settle within the cycles and time allowed. A load is applied in steps, each to the last one's relaxed cell. One strain is imposed, and the other five and the atoms relax until those stresses match the unstrained cell's, to forces under 10 meV/Å, or 20 after eight points. A relaxation starts from a guess in the open learned potential PET-OMat, where that stays near the start. That guess could break a bond too soon, so where the stress falls by over 3% straight after its highest, the step is done again without it. A load ends once its stress has fallen by about 2% from its highest, or after twelve steps, or at a step that doesn't settle. So only the first peak is found, which may be a slip or a change of structure rather than a fracture. The first pull is across the most widely spaced planes. The shear slides the most widely spaced planes along their shortest repeat, in one sense only. The cell keeps whatever symmetry the load leaves it, so a weaker way of failing that breaks that symmetry, or needs a larger cell, would be missed. The numbers of k-points and of points in the Fourier grids stay as they were, so along a stretch the k-mesh gets finer and the grids coarser.

For each point the listings have VASP's last cycle, its energy in eV and its stress, and then the largest force. The stress is in kbar, in the order xx, yy, zz, xy, yz, zx, and is positive in compression. In the tables it is multiplied by −0.1 and resolved on the load. It is the true stress, and the strain is the engineering one. Normal stresses first have the finite basis's offset taken off, which is 0.091 GPa, with tension positive, times the unstrained volume over the cell's own. The unstrained cell keeps a stress of -0.036 -0.027 -0.018 0.000 0.003 0.000 GPa, with tension positive and in the order xx, yy, zz, yz, xz, xy. Indices are the conventional cell's, and Cartesian directions refer to the frame that has x along a and y along b. The unstrained cell's last point was:

```
DAV:  14    -0.382017719641E+03    0.27285E-09   -0.43787E-10  1208   0.833E-05
   1 F= -.38201772E+03 E0= -.38201772E+03  d E =-.225981E-28
  in kB      -0.54748    -0.63675    -0.72413    -0.00000    -0.00000    -0.03141
```

Gaps are followed on the k-mesh alone, whose points are in the calculated cell's reciprocal vectors, so the true one may be smaller.

The levels, in eV, are:

```
on the mesh  k = 0.3333 0.5000 0.0000  highest filled 3.7905  lowest empty 6.0078
on the mesh  k = 0.0000 0.5000 0.0000  highest filled 3.7413  lowest empty 5.8382
```

The gap is 5.8382 − 3.7905 = 2.0477 eV.

### The pull along [0 1 0]

In Cartesian axes the pull is along (0.00, 1.00, 0.00). Each step adds a strain of 4% to the last cell. Step 5, where the stress falls, started without a guess.

Step 1:

```
point 1
DAV:  13    -0.381860970913E+03    0.31237E-06   -0.10227E-05  2232   0.167E-02
   1 F= -.38186097E+03 E0= -.38186097E+03  d E =-.317226E-19
  in kB       1.07140   -12.22780     0.86666     0.00000     0.00000     0.51828
  largest force 83.9 meV/Å
point 2
DAV:  14    -0.381881368604E+03   -0.55535E-06   -0.18194E-06  1592   0.651E-03
   1 F= -.38188137E+03 E0= -.38188137E+03  d E =-.817483E-19
  in kB      -2.02611   -16.04741    -2.32699     0.00000     0.00000    -0.48052
  largest force 228.2 meV/Å
point 3
DAV:  11    -0.381886794013E+03    0.12460E-07   -0.85994E-07  1520   0.849E-03
   1 F= -.38188679E+03 E0= -.38188679E+03  d E =-.680896E-19
  in kB      -0.89899   -15.03966    -1.07358     0.00000     0.00000    -0.11069
  largest force 14.5 meV/Å
point 4
DAV:  10    -0.381887798755E+03    0.12780E-05   -0.46064E-06  2080   0.142E-02
   1 F= -.38188780E+03 E0= -.38188780E+03  d E =-.142009E-17
  in kB      -0.60714   -14.97390    -0.74793     0.00000     0.00000     0.04968
  largest force 21.5 meV/Å
point 5
DAV:  10    -0.381888015923E+03    0.76177E-07   -0.97331E-07  1552   0.543E-03
   1 F= -.38188802E+03 E0= -.38188802E+03  d E =-.241972E-17
  in kB      -0.45957   -15.04647    -0.61681     0.00000     0.00000     0.00793
  largest force 7.4 meV/Å
```

The last point's cell, positions and forces are:

```
  volume of cell :      728.82
      direct lattice vectors                 reciprocal lattice vectors
    -7.090202361 -0.000000000  0.006960428    -0.141085153 -0.000000000 -0.046302739
     2.971602388  0.000000000 -9.054517879    -0.000108456 -0.000000000 -0.110477697
     0.000000000-11.356225700  0.000000000     0.000000000 -0.088057426  0.000000000

 POSITION                                       TOTAL-FORCE (eV/Angst)
 -----------------------------------------------------------------------------------
     -2.83721     -0.08426     -7.99444        -0.000521     -0.001126      0.001290
     -1.28139     -5.76238     -1.05312         0.000521     -0.001126     -0.001290
     -5.50219     -2.14364     -2.64846         0.000041     -0.000475      0.001276
     -1.95346     -9.11058     -2.51526         0.001102      0.000469      0.001130
     -2.16514     -3.43247     -6.53229        -0.001102      0.000469     -0.001130
      1.38359     -7.82175     -6.39909        -0.000041     -0.000475     -0.001276
     -0.16328     -6.72503     -0.46643         0.000098      0.000805     -0.000667
     -3.95532     -1.04692     -8.58113        -0.000098      0.000805      0.000667
     -3.61621     -3.13704     -8.16550         0.001536      0.000708      0.000707
     -4.45146     -6.29412     -7.40620        -0.002101     -0.000026     -0.000409
      0.33286     -0.61601     -1.64136         0.002101     -0.000026      0.000409
     -0.50239     -8.81516     -0.88206        -0.001536      0.000708     -0.000707
     -0.82899     -4.87548     -7.31746         0.000538     -0.000310     -0.001365
     -0.22881     -8.41073     -7.61123        -0.001454      0.001433      0.001680
     -3.88979     -2.73262     -1.43632         0.001454      0.001433     -0.001680
     -3.28961    -10.55359     -1.73010        -0.000538     -0.000310      0.001365
     -0.95382     -9.93094     -4.17531         0.000210      0.000462     -0.000773
      0.18727     -3.57160     -3.26321         0.001199      0.001647      0.000887
     -4.30587     -9.24971     -5.78434        -0.001199      0.001647     -0.000887
     -3.16478     -4.25283     -4.87224        -0.000210      0.000462      0.000773
      0.71616     -6.69610     -4.73257        -0.001027     -0.000348      0.000541
     -4.83476     -1.01799     -4.31499         0.001027     -0.000348     -0.000541
     -2.88944     -7.31411     -2.97373         0.001055      0.000146     -0.000551
     -1.22916     -1.63599     -6.07383        -0.001055      0.000146      0.000551
     -5.35921     -6.50912     -1.19841        -0.002408     -0.002788      0.003884
      1.24061     -0.83101     -7.84914         0.002408     -0.002788     -0.003884
      0.26591    -10.34066     -8.57057         0.001989      0.003361     -0.004947
     -4.38451     -4.66254     -0.47699        -0.001989      0.003361      0.004947
     -5.40638     -8.90732     -3.01717         0.000439      0.002350     -0.000486
     -2.05571     -1.55846     -3.34767        -0.003361     -0.006310     -0.001983
     -2.06289     -7.23657     -5.69988         0.003361     -0.006310      0.001983
      1.28778     -3.22921     -6.03039        -0.000439      0.002350      0.000486
 -----------------------------------------------------------------------------------
    total drift:                                0.000001     -0.011454      0.000001
```

The levels, in eV, are:

```
on the mesh  k = 0.0000 0.0000 0.0000  highest filled 3.6361  lowest empty 5.8210
on the mesh  k = 0.0000 0.5000 0.0000  highest filled 3.5886  lowest empty 5.6928
```

The gap is 5.6928 − 3.6361 = 2.0567 eV.

Step 2:

```
point 1
DAV:  13    -0.381181957395E+03    0.75564E-06   -0.98700E-06  2304   0.164E-02
   1 F= -.38118196E+03 E0= -.38118196E+03  d E =-.136022E-11
  in kB     -19.27756   -61.87842   -15.68225     0.00000     0.00000    -2.40378
  largest force 961.2 meV/Å
point 2
DAV:  15    -0.381492160703E+03    0.85665E-06   -0.97721E-07  1584   0.503E-03
   1 F= -.38149216E+03 E0= -.38149216E+03  d E =-.158383E-16
  in kB       4.03658   -17.92145     2.01563     0.00000     0.00000     0.62128
  largest force 300.9 meV/Å
point 3
DAV:  11    -0.381505378417E+03    0.13546E-06   -0.14358E-05  3368   0.143E-02
   1 F= -.38150538E+03 E0= -.38150538E+03  d E =-.183394E-35
  in kB       0.60626   -24.05567     0.29784     0.00000     0.00000    -0.04621
  largest force 206.0 meV/Å
point 4
DAV:  11    -0.381534807851E+03    0.86324E-06   -0.70003E-06  2752   0.121E-02
   1 F= -.38153481E+03 E0= -.38153481E+03  d E =-.154499E-32
  in kB      -1.65031   -26.66352    -1.32555     0.00000     0.00000    -0.75965
  largest force 94.3 meV/Å
point 5
DAV:  10    -0.381539073395E+03    0.90245E-06   -0.25611E-06  1816   0.837E-03
   1 F= -.38153907E+03 E0= -.38153907E+03  d E =-.295104E-12
  in kB      -0.98911   -24.15883    -1.05687     0.00000     0.00000     0.20640
  largest force 107.2 meV/Å
point 6
DAV:  10    -0.381544719318E+03    0.63729E-06   -0.36098E-06  1920   0.975E-03
   1 F= -.38154472E+03 E0= -.38154472E+03  d E =-.612714E-14
  in kB       0.14889   -21.93856    -0.64470     0.00000     0.00000     0.07240
  largest force 45.0 meV/Å
point 7
DAV:  11    -0.381547186128E+03   -0.34348E-07   -0.12120E-06  1584   0.766E-03
   1 F= -.38154719E+03 E0= -.38154719E+03  d E =-.410822E-15
  in kB      -0.44863   -22.53459    -0.68941     0.00000     0.00000    -0.26210
  largest force 37.0 meV/Å
point 8
DAV:  10    -0.381548974467E+03    0.11478E-05   -0.71158E-06  2600   0.134E-02
   1 F= -.38154897E+03 E0= -.38154897E+03  d E =-.561242E-17
  in kB      -0.70753   -21.91753    -0.67429     0.00000     0.00000    -0.11542
  largest force 17.2 meV/Å
point 9
DAV:   7    -0.381549223955E+03    0.10376E-05   -0.21977E-06  1760   0.706E-03
   1 F= -.38154922E+03 E0= -.38154922E+03  d E =-.148203E-17
  in kB      -0.47082   -21.48950    -0.72954     0.00000     0.00000    -0.00236
  largest force 8.8 meV/Å
```

The last point's cell, positions and forces are:

```
  volume of cell :      750.17
      direct lattice vectors                 reciprocal lattice vectors
    -7.053335926  0.000000000  0.077554543    -0.142304229  0.000000000 -0.047960235
     3.046318558 -0.000000000 -9.038821683    -0.001220993  0.000000000 -0.111045396
    -0.000000000-11.810474700  0.000000000     0.000000000 -0.084670602  0.000000000

 POSITION                                       TOTAL-FORCE (eV/Angst)
 -----------------------------------------------------------------------------------
     -2.81094     -0.22479     -7.93432         0.001764     -0.000344      0.000927
     -1.19607     -6.13002     -1.02695        -0.001764     -0.000344     -0.000927
     -5.58342     -2.23593     -2.51702        -0.000217      0.000347     -0.001498
     -1.76565     -9.47252     -2.55132         0.000983      0.000549     -0.002333
     -2.24137     -3.56728     -6.40994        -0.000983      0.000549      0.002333
      1.57640     -8.14116     -6.44425         0.000217      0.000347      0.001498
     -0.02266     -7.05625     -0.49332         0.003103      0.002655      0.001488
     -3.98436     -1.15101     -8.46795        -0.003103      0.002655     -0.001488
     -3.69849     -3.25966     -8.05303        -0.000527     -0.004079      0.001224
     -4.16958     -6.65009     -7.34838         0.000043      0.000072      0.000388
      0.16256     -0.74486     -1.61289        -0.000043      0.000072     -0.000388
     -0.30853     -9.16489     -0.90824         0.000527     -0.004079     -0.001224
     -0.86563     -5.00640     -7.15927         0.000856      0.001520      0.001003
     -0.02800     -8.71785     -7.68163         0.001186      0.001455     -0.000366
     -3.97901     -2.81261     -1.27964        -0.001186      0.001455      0.000366
     -3.14139    -10.91164     -1.80200        -0.000856      0.001520     -0.001003
     -0.73637    -10.22826     -4.21269        -0.000785      0.003069      0.000071
      0.13542     -3.71583     -3.23793         0.000533      0.001181     -0.000952
     -4.14244     -9.62106     -5.72333        -0.000533      0.001181      0.000952
     -3.27065     -4.32303     -4.74858         0.000785      0.003069     -0.000071
      0.89687     -6.97147     -4.80914         0.002346     -0.000656     -0.000539
     -4.90389     -1.06623     -4.15212        -0.002346     -0.000656      0.000539
     -2.68202     -7.64517     -2.97500         0.005451      0.000906     -0.001764
     -1.32500     -1.73994     -5.98626        -0.005451      0.000906      0.001764
     -5.22202     -6.68736     -1.20013         0.001352      0.002571     -0.000278
      1.21501     -0.78212     -7.76113        -0.001352      0.002571      0.000278
      0.41156    -10.69494     -8.60513        -0.000068     -0.000191      0.000453
     -4.41857     -4.78970     -0.35613         0.000068     -0.000191     -0.000453
     -5.22367     -9.10598     -2.98447        -0.005089     -0.006989     -0.001699
     -2.16627     -1.76106     -3.26383         0.000517     -0.002065     -0.004919
     -1.84075     -7.66630     -5.69744        -0.000517     -0.002065      0.004919
      1.21665     -3.20075     -5.97680         0.005089     -0.006989      0.001699
 -----------------------------------------------------------------------------------
    total drift:                               -0.000000     -0.005972     -0.000000
```

The levels, in eV, are:

```
on the mesh  k = 0.0000 0.0000 0.0000  highest filled 3.3218  lowest empty 5.5489
on the mesh  k = 0.0000 0.5000 0.0000  highest filled 3.3082  lowest empty 5.4513
```

The gap is 5.4513 − 3.3218 = 2.1295 eV.

Step 3:

```
point 1
DAV:  13    -0.380739536955E+03    0.39076E-07   -0.93935E-06  2224   0.154E-02
   1 F= -.38073954E+03 E0= -.38073954E+03  d E =-.481106E-28
  in kB     -18.38975   -64.41685   -14.58313     0.00000     0.00000    -2.42914
  largest force 940.6 meV/Å
point 2
DAV:  14    -0.381075002298E+03    0.52578E-06   -0.14536E-06  1648   0.600E-03
   1 F= -.38107500E+03 E0= -.38107500E+03  d E =-.779789E-28
  in kB       3.13224   -21.24084     0.84552     0.00000     0.00000     0.09942
  largest force 221.7 meV/Å
point 3
DAV:  11    -0.381075045361E+03    0.42538E-06   -0.15249E-05  3472   0.177E-02
   1 F= -.38107505E+03 E0= -.38107505E+03  d E =-.921330E-31
  in kB       1.71276   -25.10680     0.76645     0.00000     0.00000     0.22314
  largest force 211.4 meV/Å
point 4
DAV:  12    -0.381128469695E+03    0.14181E-05   -0.11180E-05  2600   0.214E-02
   1 F= -.38112847E+03 E0= -.38112847E+03  d E =-.201892E-24
  in kB      -3.83395   -30.65216    -1.47577     0.00000     0.00000    -0.51902
  largest force 161.5 meV/Å
point 5
DAV:  10    -0.381140400627E+03    0.14157E-05   -0.15760E-05  3512   0.163E-02
   1 F= -.38114040E+03 E0= -.38114040E+03  d E =-.101522E-28
  in kB      -0.86911   -24.91019    -1.21446     0.00000     0.00000     0.14478
  largest force 73.3 meV/Å
point 6
DAV:  10    -0.381143717834E+03    0.11058E-05   -0.16955E-06  1688   0.722E-03
   1 F= -.38114372E+03 E0= -.38114372E+03  d E =-.103833E-28
  in kB      -0.02747   -24.02946    -0.51676     0.00000     0.00000    -0.13092
  largest force 24.7 meV/Å
point 7
DAV:  10    -0.381144956920E+03    0.11956E-05   -0.14597E-06  1616   0.799E-03
   1 F= -.38114496E+03 E0= -.38114496E+03  d E =-.153801E-27
  in kB      -0.55912   -24.24954    -0.64310     0.00000     0.00000    -0.00498
  largest force 22.8 meV/Å
point 8
DAV:   7    -0.381145248152E+03   -0.32086E-06   -0.66310E-06  2384   0.108E-02
   1 F= -.38114525E+03 E0= -.38114525E+03  d E =-.390876E-27
  in kB      -0.58092   -24.39415    -0.73344     0.00000     0.00000    -0.01994
  largest force 8.2 meV/Å
```

The last point's cell, positions and forces are:

```
  volume of cell :      774.26
      direct lattice vectors                 reciprocal lattice vectors
    -7.052426478  0.000000000  0.142405050    -0.142797636  0.000000000 -0.049645894
     3.129444190 -0.000000000 -9.001292791    -0.002259132  0.000000000 -0.111880576
    -0.000000000-12.282893700  0.000000000     0.000000000 -0.081414040  0.000000000

 POSITION                                       TOTAL-FORCE (eV/Angst)
 -----------------------------------------------------------------------------------
     -2.84210     -0.34441     -7.81939        -0.002665     -0.003606     -0.002071
     -1.08088     -6.48586     -1.03950         0.002665     -0.003606      0.002071
     -5.69621     -2.34714     -2.36877        -0.000361     -0.001657     -0.000605
     -1.57875     -9.82432     -2.59812        -0.003335      0.004490      0.000234
     -2.34423     -3.68287     -6.26077         0.003335      0.004490     -0.000234
      1.77323     -8.48859     -6.49012         0.000361     -0.001657      0.000605
      0.12934     -7.37817     -0.53352        -0.003430     -0.002470     -0.004716
     -4.05232     -1.23672     -8.32536         0.003430     -0.002470      0.004716
     -3.80657     -3.35798     -7.90661        -0.001875      0.007855      0.000312
     -3.93701     -7.00583     -7.28475        -0.000245     -0.000624     -0.000923
      0.01403     -0.86438     -1.57414         0.000245     -0.000624      0.000923
     -0.11641     -9.49943     -0.95228         0.001875      0.007855     -0.000312
     -0.93109     -5.11960     -6.96478        -0.000321      0.002382      0.001893
      0.18824     -9.07738     -7.75222         0.000994      0.000398      0.000111
     -4.11122     -2.93593     -1.10667        -0.000994      0.000398     -0.000111
     -2.99189    -11.26105     -1.89410         0.000321      0.002382     -0.001893
     -0.50098    -10.54052     -4.24143         0.000864      0.002016     -0.000684
      0.07107     -3.85748     -3.18604         0.000521      0.002963      0.000534
     -3.99405     -9.99892     -5.67285        -0.000521      0.002963     -0.000534
     -3.42201     -4.39908     -4.61746        -0.000864      0.002016      0.000684
      1.06284     -7.27796     -4.89711        -0.002749     -0.000787     -0.002487
     -4.98583     -1.13651     -3.96177         0.002749     -0.000787      0.002487
     -2.48082     -7.97682     -3.01292         0.005162     -0.006301      0.000409
     -1.44216     -1.83537     -5.84596        -0.005162     -0.006301     -0.000409
     -5.09592     -6.89002     -1.18109        -0.003343      0.000733      0.002414
      1.17293     -0.74857     -7.67779         0.003343      0.000733     -0.002414
      0.55614    -11.10171     -8.63995        -0.000764     -0.000438      0.002950
     -4.47912     -4.96026     -0.21893         0.000764     -0.000438     -0.002950
     -5.04836     -9.33377     -2.95661        -0.002706     -0.004289      0.003812
     -2.29814     -1.97779     -3.12566        -0.002100     -0.000665     -0.002933
     -1.62485     -8.11924     -5.73323         0.002100     -0.000665      0.002933
      1.12538     -3.19232     -5.90228         0.002706     -0.004289     -0.003812
 -----------------------------------------------------------------------------------
    total drift:                                0.000001     -0.035356      0.000001
```

The levels, in eV, are:

```
on the mesh  k = 0.0000 0.5000 0.0000  highest filled 3.0363  lowest empty 5.1715
```

The gap is 5.1715 − 3.0363 = 2.1352 eV.

Step 4:

```
point 1
DAV:  15    -0.380280113947E+03   -0.86706E-06   -0.13776E-06  1632   0.902E-03
   1 F= -.38028011E+03 E0= -.38028011E+03  d E =-.111122E-29
  in kB     -18.21965   -64.85793   -13.73289     0.00000     0.00000    -2.39227
  largest force 921.4 meV/Å
point 2
DAV:  12    -0.380614810134E+03    0.57472E-06   -0.42610E-06  2208   0.725E-03
   1 F= -.38061481E+03 E0= -.38061481E+03  d E =-.600092E-25
  in kB       3.75807   -18.57581     2.20883     0.00000     0.00000     0.92193
  largest force 309.2 meV/Å
point 3
DAV:  11    -0.380630854297E+03   -0.59865E-06   -0.81491E-06  2704   0.164E-02
   1 F= -.38063085E+03 E0= -.38063085E+03  d E =-.380069E-18
  in kB       0.99261   -26.76444     0.17319     0.00000     0.00000    -0.23987
  largest force 207.8 meV/Å
point 4
DAV:  11    -0.380660887442E+03    0.13572E-05   -0.50710E-06  2144   0.819E-03
   1 F= -.38066089E+03 E0= -.38066089E+03  d E =-.193674E-35
  in kB      -2.36790   -30.12587    -1.26269     0.00000     0.00000    -0.45350
  largest force 103.4 meV/Å
point 5
DAV:  11    -0.380665713304E+03   -0.81567E-06   -0.19990E-06  1576   0.918E-03
   1 F= -.38066571E+03 E0= -.38066571E+03  d E =-.389742E-11
  in kB      -0.48580   -26.27916    -0.65876     0.00000     0.00000     0.08617
  largest force 34.8 meV/Å
point 6
DAV:  10    -0.380666769753E+03    0.28346E-06   -0.13643E-06  1512   0.841E-03
   1 F= -.38066677E+03 E0= -.38066677E+03  d E =-.763345E-12
  in kB      -0.32557   -26.05166    -0.46927     0.00000     0.00000    -0.01837
  largest force 10.6 meV/Å
point 7
DAV:  11    -0.380667738551E+03    0.21422E-06   -0.14340E-06  1512   0.761E-03
   1 F= -.38066774E+03 E0= -.38066774E+03  d E =-.280207E-12
  in kB      -0.52990   -25.96839    -0.58217     0.00000     0.00000    -0.05312
  largest force 9.3 meV/Å
point 8
DAV:  11    -0.380668653940E+03   -0.44488E-06   -0.57449E-06  2368   0.978E-03
   1 F= -.38066865E+03 E0= -.38066865E+03  d E =-.134776E-13
  in kB      -0.59048   -25.24480    -0.73272     0.00000     0.00000    -0.04061
  largest force 18.7 meV/Å
point 9
DAV:   9    -0.380668720456E+03   -0.33582E-06   -0.89299E-06  2568   0.110E-02
   1 F= -.38066872E+03 E0= -.38066872E+03  d E =-.348952E-13
  in kB      -0.40788   -25.15615    -0.54893     0.00000     0.00000    -0.04516
  largest force 8.7 meV/Å
```

The last point's cell, positions and forces are:

```
  volume of cell :      802.74
      direct lattice vectors                 reciprocal lattice vectors
    -6.997519402 -0.000000000  0.188071747    -0.144260202 -0.000000000 -0.050318885
     3.162071315  0.000000000 -9.065404472    -0.002992836 -0.000000000 -0.111353395
     0.000000000-12.774209400  0.000000000     0.000000000 -0.078282731  0.000000000

 POSITION                                       TOTAL-FORCE (eV/Angst)
 -----------------------------------------------------------------------------------
     -2.77551     -0.43539     -7.95252         0.006833      0.004722     -0.002566
     -1.05993     -6.82250     -0.92482        -0.006833      0.004722      0.002566
     -5.71904     -2.47716     -2.35890         0.000081     -0.000395      0.000380
     -1.47611    -10.16924     -2.56431        -0.000258     -0.000067     -0.000011
     -2.35934     -3.78214     -6.31303         0.000258     -0.000067      0.000011
      1.88359     -8.86427     -6.51843        -0.000081     -0.000395     -0.000380
     -6.80503     -7.69581     -0.30383         0.003154     -0.006271     -0.000633
      2.96958     -1.30871     -8.57350        -0.003154     -0.006271      0.000633
     -3.82796     -3.43429     -7.95254        -0.000449      0.000959     -0.000545
     -3.73061     -7.39985     -7.24759         0.001380     -0.001063      0.004019
     -0.10484     -1.01275     -1.62975        -0.001380     -0.001063     -0.004019
     -0.00749     -9.82139     -0.92479         0.000449      0.000959      0.000545
     -0.91410     -5.18282     -6.99651         0.000239      0.000654      0.000429
      0.32278     -9.48729     -7.79422        -0.000228     -0.001494     -0.000049
     -4.15823     -3.10018     -1.08312         0.000228     -0.001494      0.000049
     -2.92135    -11.56993     -1.88082        -0.000239      0.000654     -0.000429
     -0.35844    -10.91432     -4.17567        -0.000448      0.002256     -0.001088
      0.05238     -4.00839     -3.28410        -0.002468      0.000563      0.000607
     -3.88783    -10.39550     -5.59323         0.002468      0.000563     -0.000607
     -3.47700     -4.52721     -4.70167         0.000448      0.002256      0.001088
      1.13782     -7.61374     -4.97340         0.000099     -0.000720      0.001307
     -4.97327     -1.22664     -3.90393        -0.000099     -0.000720     -0.001307
     -2.31547     -8.29261     -3.02188        -0.001452     -0.000754      0.000928
     -1.51998     -1.90551     -5.85545         0.001452     -0.000754     -0.000928
     -5.02845     -7.10295     -1.14411         0.002571      0.001568     -0.002306
      1.19300     -0.71584     -7.73323        -0.002571      0.001568      0.002306
      0.66698    -11.52353     -8.68825         0.000424      0.000265      0.000256
     -4.50243     -5.13642     -0.18908        -0.000424      0.000265     -0.000256
     -4.91003     -9.57297     -2.89138         0.000872     -0.000373      0.000327
     -2.35406     -2.23697     -3.14416         0.002384      0.000149     -0.000325
     -1.48138     -8.62408     -5.73318        -0.002384      0.000149      0.000325
      1.07458     -3.18587     -5.98595        -0.000872     -0.000373     -0.000327
 -----------------------------------------------------------------------------------
    total drift:                                0.000001      0.074673      0.000001
```

The levels, in eV, are:

```
on the mesh  k = 0.0000 0.5000 0.0000  highest filled 2.7919  lowest empty 4.8910
```

The gap is 4.8910 − 2.7919 = 2.0991 eV.

Step 5:

```
point 1
DAV:  18    -0.379778183183E+03   -0.31405E-06   -0.14526E-07  1472   0.228E-03
   1 F= -.37977818E+03 E0= -.37977818E+03  d E =-.144115E-12
  in kB     -17.46157   -63.26080   -13.07982     0.00000     0.00000    -2.18039
  largest force 906.1 meV/Å
point 2
DAV:  12    -0.380155314371E+03    0.12127E-05   -0.18692E-06  1800   0.811E-03
   1 F= -.38015531E+03 E0= -.38015531E+03  d E =-.877093E-21
  in kB       2.75605   -20.49651     1.54814     0.00000     0.00000     0.25767
  largest force 232.0 meV/Å
point 3
DAV:  14    -0.380221291924E+03   -0.95900E-06   -0.60805E-07  1592   0.516E-03
   1 F= -.38022129E+03 E0= -.38022129E+03  d E =-.408754E-19
  in kB      -1.26308   -23.34290    -0.35753     0.00000     0.00000    -0.27230
  largest force 131.4 meV/Å
point 4
DAV:  15    -0.380269450587E+03   -0.14664E-05   -0.13373E-06  1608   0.604E-03
   1 F= -.38026945E+03 E0= -.38026945E+03  d E =-.917109E-15
  in kB      -5.78646   -24.68192    -3.50375     0.00000     0.00000     0.11529
  largest force 228.3 meV/Å
point 5
DAV:  17    -0.380297407237E+03   -0.91565E-06   -0.40350E-07  1480   0.463E-03
   1 F= -.38029741E+03 E0= -.38029741E+03  d E =-.576839E-17
  in kB      -4.05996   -21.08831    -3.42623     0.00000     0.00000     0.03577
  largest force 172.8 meV/Å
point 6
DAV:  11    -0.380311242293E+03    0.36372E-06   -0.49865E-06  2008   0.149E-02
   1 F= -.38031124E+03 E0= -.38031124E+03  d E =-.195567E-20
  in kB       0.11394   -16.64974    -0.58852     0.00000     0.00000     0.07561
  largest force 79.9 meV/Å
point 7
DAV:  10    -0.380313599466E+03   -0.94030E-06   -0.59406E-06  2232   0.999E-03
   1 F= -.38031360E+03 E0= -.38031360E+03  d E =-.113535E-19
  in kB      -0.98082   -16.39277    -0.47745     0.00000     0.00000    -0.01046
  largest force 89.2 meV/Å
point 8
DAV:  10    -0.380313725785E+03   -0.77586E-06   -0.16987E-06  1600   0.715E-03
   1 F= -.38031373E+03 E0= -.38031373E+03  d E =-.984530E-20
  in kB      -0.29406   -16.73267    -0.29555     0.00000     0.00000    -0.05261
  largest force 74.2 meV/Å
point 9
DAV:   9    -0.380314616116E+03    0.52392E-07   -0.48707E-06  2104   0.933E-03
   1 F= -.38031462E+03 E0= -.38031462E+03  d E =-.502410E-20
  in kB      -0.42176   -16.92661    -0.64115     0.00000     0.00000    -0.07368
  largest force 18.9 meV/Å
```

The last point's cell, positions and forces are:

```
  volume of cell :      839.93
      direct lattice vectors                 reciprocal lattice vectors
    -6.877539536  0.000000000  0.229789562    -0.147068509 -0.000000000 -0.049912994
     3.155646210 -0.000000000 -9.298103531    -0.003634592 -0.000000000 -0.108782343
     0.000000000-13.285177800  0.000000000     0.000000000 -0.075271857  0.000000000

 POSITION                                       TOTAL-FORCE (eV/Angst)
 -----------------------------------------------------------------------------------
     -2.59153     -0.64349     -8.51672        -0.004153      0.004882     -0.005885
     -1.13036     -7.28608     -0.55159         0.004153      0.004882      0.005885
     -5.74611     -2.58928     -2.50515         0.001112     -0.001761     -0.001989
     -1.33430    -10.47567     -2.43243        -0.001403      0.000799     -0.000883
     -2.38759     -3.83308     -6.63588         0.001403      0.000799      0.000883
      2.02421     -9.23187     -6.56316        -0.001112     -0.001761      0.001989
     -6.63758     -8.05058     -0.07633         0.004204     -0.000537     -0.007615
      2.91568     -1.40799     -8.99198        -0.004204     -0.000537      0.007615
     -3.87562     -3.51383     -8.25735         0.000027      0.007459     -0.001315
     -3.33220     -7.89011     -7.23807        -0.001133      0.003787     -0.003147
     -0.38969     -1.24752     -1.83024         0.001133      0.003787      0.003147
      0.15373    -10.15642     -0.81096        -0.000027      0.007459      0.001315
     -0.85354     -5.09194     -7.32821         0.002079      0.001727     -0.000244
      0.51954     -9.86685     -7.90099         0.000958     -0.004324     -0.002606
     -4.24143     -3.22426     -1.16733        -0.000958     -0.004324      0.002606
     -2.86836    -11.73453     -1.74010        -0.002079      0.001727      0.000244
     -0.15280    -11.37467     -3.93590        -0.003322     -0.001394     -0.003220
      0.07605     -4.18274     -3.61200         0.004479     -0.003010      0.000807
     -3.79794    -10.82533     -5.45632        -0.004479     -0.003010     -0.000807
     -3.56909     -4.73208     -5.13241         0.003322     -0.001394      0.003220
      1.17305     -7.95797     -5.10576        -0.002918      0.001005     -0.000081
     -4.89495     -1.31538     -3.96256         0.002918      0.001005      0.000081
     -2.03010     -8.57815     -3.06230         0.003448     -0.000128      0.001166
     -1.69179     -1.93556     -6.00602        -0.003448     -0.000128     -0.001166
     -5.03031     -7.25911     -1.09464        -0.016036     -0.009342      0.003718
      1.30842     -0.61652     -7.97367         0.016036     -0.009342     -0.003718
      0.83393    -11.89616     -8.81355        -0.000675      0.002590     -0.001236
     -4.55582     -5.25357     -0.25477         0.000675      0.002590      0.001236
     -4.71129     -9.71570     -2.79907         0.000238      0.002951      0.007821
     -2.44592     -2.76298     -3.34746        -0.002084     -0.004703     -0.001628
     -1.27598     -9.40557     -5.72085         0.002084     -0.004703      0.001628
      0.98939     -3.07311     -6.26925        -0.000238      0.002951     -0.007821
 -----------------------------------------------------------------------------------
    total drift:                               -0.000002      0.094357     -0.000000
```

The levels, in eV, are:

```
on the mesh  k = 0.0000 0.5000 0.0000  highest filled 2.4881  lowest empty 4.5786
on the mesh  k = 0.3333 0.0000 0.0000  highest filled 2.3955  lowest empty 4.5109
```

The gap is 4.5109 − 2.4881 = 2.0228 eV.

The table follows the longest of each kind of bond that the unstrained crystal has, which are the contacts within 1.2 times an atom's nearest distance and under 1 Å longer than the sum of the covalent radii, or else under 1.1 times that sum, counting only a cation's distances to anions. Together, the steps are:

| strain (%) | stress (GPa) | energy (meV/atom) | volume (Å³/atom) | space group | gap on the mesh (eV) | longest Ce–S (Å) | longest Cu–S (Å) | longest Si–F (Å) | longest Si–S (Å) |
| --- | --- | --- | --- | --- | --- | --- | --- | --- | --- |
| 0.00 | -0.027 | 0.00 | 22.388 | P21 | 2.048 | 3.541 | 2.283 | 1.588 | 2.221 |
| 4.00 | 1.415 | 4.05 | 22.776 | P21 | 2.057 | 3.746 | 2.300 | 1.588 | 2.222 |
| 8.16 | 2.062 | 14.64 | 23.443 | P21 | 2.130 | 4.096 | 2.303 | 1.587 | 2.218 |
| 12.49 | 2.355 | 27.26 | 24.195 | P21 | 2.135 | 4.564 | 2.299 | 1.586 | 2.225 |
| 16.99 | 2.435 | 42.16 | 25.086 | P21 | 2.099 | 4.966 | 2.298 | 1.587 | 2.228 |
| 21.67 | 1.615 | 53.22 | 26.248 | P21 | 2.023 | 5.583 | 2.297 | 1.588 | 2.224 |

In the relaxed steps the other five stresses stay within 0.010 GPa of the unstrained cell's. The first step's rise in stress over its strain is 36.1 GPa, where the elastic tensor, calculated separately, gives 39.1 for a very small one. The work of a step is the mean of stress times volume at its two ends, times its logarithmic strain, summed over the components. Up to step 4 that comes to 41.2 meV per atom, against a rise in energy of 42.2.

The highest stress is 2.43 GPa, at step 4, so the peak lies at a strain between 12.5 and 21.7%. If the curve bends downwards, no step rises by more than the one before it, so the peak is at most 2 × 2.355 − 2.062 = 2.65 GPa. The strength is then 2.43 to 2.65 GPa. At step 5 the bond that has stretched most in proportion, which need not be the longest, is Ce–S, from 3.15 Å at rest to 5.24.

### The shear on (0 1 0) along [−1 0 0]

In Cartesian axes the plane's normal is (0.00, 1.00, 0.00), and the side that it faces slides along (-1.00, 0.00, 0.00). Each step adds a strain of 5.3% to the last cell.

Step 1:

```
point 1
DAV:  13    -0.381886132687E+03   -0.61255E-06   -0.89035E-06  2080   0.140E-02
   1 F= -.38188613E+03 E0= -.38188613E+03  d E =-.196776E-25
  in kB      -0.01810     0.12631    -0.11206     7.11325    -0.14962     0.35613
  largest force 144.6 meV/Å
point 2
DAV:  13    -0.381909600798E+03    0.14693E-05   -0.71423E-06  2648   0.122E-02
   1 F= -.38190960E+03 E0= -.38190960E+03  d E =-.392899E-25
  in kB      -1.40584    -1.33747    -1.53338     8.05563     0.04915    -0.29606
  largest force 248.8 meV/Å
point 3
DAV:  11    -0.381915165428E+03   -0.21016E-06   -0.57855E-06  2112   0.734E-03
   1 F= -.38191517E+03 E0= -.38191517E+03  d E =-.733671E-29
  in kB      -1.35665    -1.14837    -1.14346     7.99254    -0.14570     0.05254
  largest force 142.8 meV/Å
point 4
DAV:  11    -0.381916917967E+03   -0.11459E-05   -0.12667E-06  1568   0.996E-03
   1 F= -.38191692E+03 E0= -.38191692E+03  d E =-.746178E-28
  in kB      -0.59974    -0.55950    -0.70798     8.02689     0.00109     0.01759
  largest force 23.9 meV/Å
point 5
DAV:   9    -0.381917247353E+03    0.11754E-05   -0.11077E-05  3088   0.103E-02
   1 F= -.38191725E+03 E0= -.38191725E+03  d E =-.347810E-26
  in kB      -0.53147    -0.66549    -0.65537     8.06973     0.04055    -0.01723
  largest force 17.5 meV/Å
point 6
DAV:   9    -0.381917199961E+03   -0.84738E-06   -0.93970E-06  3184   0.109E-02
   1 F= -.38191720E+03 E0= -.38191720E+03  d E =-.262661E-25
  in kB      -0.65228    -0.69846    -0.77528     8.12584     0.02673    -0.07218
  largest force 37.5 meV/Å
point 7
DAV:   6    -0.381917259283E+03    0.49935E-06   -0.26382E-06  1888   0.768E-03
   1 F= -.38191726E+03 E0= -.38191726E+03  d E =-.701305E-25
  in kB      -0.55070    -0.65195    -0.74690     8.05852     0.00818    -0.04225
  largest force 10.1 meV/Å
point 8
DAV:   9    -0.381916841067E+03    0.37084E-06   -0.80056E-06  2712   0.890E-03
   1 F= -.38191684E+03 E0= -.38191684E+03  d E =-.411851E-24
  in kB      -0.21402    -0.42891    -0.58257     7.87758    -0.03912     0.04416
  largest force 122.0 meV/Å
point 9
DAV:  10    -0.381917300037E+03   -0.65601E-06   -0.15064E-06  1536   0.675E-03
   1 F= -.38191730E+03 E0= -.38191730E+03  d E =-.598346E-24
  in kB      -0.46892    -0.55077    -0.62686     8.03330     0.00483    -0.01232
  largest force 22.6 meV/Å
point 10
DAV:   7    -0.381917320286E+03    0.44173E-06   -0.33154E-06  2016   0.752E-03
   1 F= -.38191732E+03 E0= -.38191732E+03  d E =-.175136E-23
  in kB      -0.51790    -0.65141    -0.76390     8.05687     0.01372    -0.03310
  largest force 13.8 meV/Å
```

The last point's cell, positions and forces are:

```
  volume of cell :      718.75
      direct lattice vectors                 reciprocal lattice vectors
    -7.144088761  0.000010234 -0.014732766    -0.139882822 -0.007207860 -0.045122215
     2.966224432 -0.048123528 -9.187868518     0.000224309  0.000566553 -0.108769723
     0.581874956-10.943123018 -0.055799881    -0.000001117 -0.091384090  0.000478284

 POSITION                                       TOTAL-FORCE (eV/Angst)
 -----------------------------------------------------------------------------------
     -2.25345    -10.91543     -8.26300         0.001585     -0.000310     -0.001094
     -0.91764     -5.53952     -1.04934        -0.011798      0.006280     -0.003253
     -5.47176     -2.11407     -2.73401        -0.000640     -0.000118     -0.000234
     -1.58116     -8.77273     -2.58820         0.000584      0.000029      0.000383
     -2.00359     -3.27143     -6.67443        -0.000159      0.000271     -0.000488
      1.75514     -7.59460     -6.51544        -0.000025      0.000287      0.000006
      0.20989     -6.50315     -0.48588        -0.001076     -0.006343      0.007059
     -3.91051     -0.99839     -8.76850        -0.000853      0.000315      0.000528
     -3.47377     -3.04470     -8.29194         0.000271     -0.000462      0.000251
     -4.10394     -6.13539     -7.58287         0.000851      0.001195      0.002010
      0.39361     -0.59736     -1.70326         0.000138     -0.000336     -0.000342
     -0.15279     -8.56661     -0.93596         0.000083     -0.000382     -0.000524
     -0.64363     -4.71536     -7.45124        -0.000537     -0.000349      0.000570
      0.14605     -8.22452     -7.70005         0.000601     -0.000089     -0.000916
     -3.83380     -2.63435     -1.53024         0.000734      0.000599     -0.000665
     -2.87642    -10.22471     -1.80027         0.000116     -0.000058      0.000335
     -0.55611     -9.57778     -4.25391        -0.000012      0.000073      0.000043
      0.26927     -3.52337     -3.34614         0.000291     -0.001387      0.001599
     -3.97968     -8.99137     -5.86516         0.000727     -0.000092     -0.000359
     -2.99046     -4.11876     -5.01385         0.000029      0.000579     -0.000185
      1.08504     -6.42501     -4.88106         0.000443      0.000552     -0.000223
     -4.80959     -0.98821     -4.40068         0.000179     -0.000708     -0.000259
     -2.52674     -6.99442     -3.07622         0.000486     -0.000055     -0.000838
     -1.08471     -1.48954     -6.17791         0.000087      0.000267      0.000099
     -5.04592     -6.32282     -1.26688         0.006076     -0.003390     -0.004294
      1.32619     -0.87040     -8.03532        -0.000972     -0.000079     -0.000468
      0.83039    -10.01736     -8.81134         0.000076     -0.000226      0.000185
     -4.13404     -4.50729     -0.45114         0.001894      0.003727     -0.000391
     -5.03598     -8.65927     -3.10119         0.000416     -0.000193      0.000305
     -2.00140     -1.52322     -3.45631        -0.000437      0.000910      0.001412
     -1.72480     -7.03664     -5.81874        -0.000390      0.000026     -0.000333
      1.46636     -3.19139     -6.09490         0.001232     -0.000535      0.000079
 -----------------------------------------------------------------------------------
    total drift:                                0.005843      0.011547      0.002898
```

The levels, in eV, are:

```
on the mesh  k = 0.3333 0.5000 0.0000  highest filled 3.7587  lowest empty 5.9666
on the mesh  k = 0.0000 0.5000 0.0000  highest filled 3.7231  lowest empty 5.8058
```

The gap is 5.8058 − 3.7587 = 2.0471 eV.

Step 2:

```
point 1
DAV:  14    -0.381626823445E+03    0.49041E-06   -0.81412E-07  1488   0.469E-03
   1 F= -.38162682E+03 E0= -.38162682E+03  d E =-.141881E-22
  in kB       0.85395     0.56305     0.96616    10.65052     0.04081     0.61945
  largest force 135.9 meV/Å
point 2
DAV:  15    -0.381654891526E+03   -0.10991E-06   -0.51340E-06  2264   0.988E-03
   1 F= -.38165489E+03 E0= -.38165489E+03  d E =-.735415E-24
  in kB      -1.37424    -1.89481    -1.58671    11.45334    -0.04840    -0.33000
  largest force 261.7 meV/Å
point 3
DAV:  11    -0.381661561815E+03   -0.42605E-06   -0.39570E-06  2008   0.176E-02
   1 F= -.38166156E+03 E0= -.38166156E+03  d E =-.210928E-21
  in kB      -1.19047    -1.20267    -0.98982    11.65102    -0.08769    -0.03509
  largest force 61.8 meV/Å
point 4
DAV:  12    -0.381662409017E+03    0.37122E-06   -0.11426E-06  1552   0.596E-03
   1 F= -.38166241E+03 E0= -.38166241E+03  d E =-.145616E-22
  in kB      -0.56390    -0.37685    -0.46197    12.23196     0.15969     0.02413
  largest force 60.9 meV/Å
point 5
DAV:  10    -0.381663244293E+03    0.11463E-06   -0.11263E-06  1656   0.452E-03
   1 F= -.38166324E+03 E0= -.38166324E+03  d E =-.194429E-21
  in kB      -0.40280    -0.37227    -0.65038    12.21867     0.03526    -0.00615
  largest force 19.8 meV/Å
point 6
DAV:   7    -0.381663375064E+03    0.13459E-05   -0.76565E-06  2608   0.988E-03
   1 F= -.38166338E+03 E0= -.38166338E+03  d E =-.171147E-21
  in kB      -0.72809    -0.89024    -0.85231    12.20445     0.03953    -0.03702
  largest force 19.8 meV/Å
point 7
DAV:   8    -0.381663377827E+03   -0.81321E-06   -0.92674E-07  1472   0.723E-03
   1 F= -.38166338E+03 E0= -.38166338E+03  d E =-.166554E-21
  in kB      -0.50479    -0.55757    -0.66439    12.22748     0.03189    -0.05730
  largest force 5.5 meV/Å
```

The last point's cell, positions and forces are:

```
  volume of cell :      726.67
      direct lattice vectors                 reciprocal lattice vectors
    -7.143437184 -0.000042689  0.010202677    -0.140053560 -0.014191744 -0.045518725
     3.000640367 -0.113808670 -9.196989231    -0.000155400  0.001321225 -0.108798286
     1.165701398-11.067494871 -0.136066490     0.000002138 -0.090368215  0.001118964

 POSITION                                       TOTAL-FORCE (eV/Angst)
 -----------------------------------------------------------------------------------
     -1.60400    -11.11063     -8.35960         0.003186      0.000721     -0.000729
     -0.47085     -5.72991     -1.10006         0.002871     -0.001112      0.001541
     -5.43753     -2.14665     -2.69327         0.000132      0.000425     -0.000070
     -1.06285     -8.91438     -2.67578        -0.000658      0.000027     -0.000170
     -1.92561     -3.31845     -6.63632         0.000560     -0.000074      0.000056
      2.23510     -7.72825     -6.60711        -0.000650     -0.000690     -0.000269
      0.70726     -6.64539     -0.56398         0.000761      0.000432     -0.001401
     -3.85100     -1.07981     -8.75536         0.001230     -0.000347     -0.000684
     -3.41196     -3.12403     -8.25847        -0.000398     -0.001032      0.000307
     -3.55392     -6.34838     -7.64953        -0.000533      0.000500     -0.001868
      0.38609     -0.64675     -1.70970         0.000532      0.000082     -0.000029
      0.37995     -8.71275     -1.02594        -0.000141      0.000681      0.000358
     -0.49984     -4.74112     -7.38554         0.000365      0.000985     -0.000648
      0.66173     -8.38684     -7.82758         0.000275     -0.000381     -0.000046
     -3.79802     -2.60601     -1.46480        -0.000302     -0.000721      0.000080
     -2.36039    -10.33481     -1.85704         0.000010      0.000498      0.000198
     -0.02881     -9.74626     -4.32614        -0.000472      0.000117     -0.000687
      0.34621     -3.58526     -3.35952        -0.000176      0.000025     -0.000270
     -3.54304     -9.15814     -5.89783        -0.000200     -0.000124     -0.000114
     -2.92989     -4.11449     -4.97599        -0.000237      0.001437      0.000531
      1.51737     -6.55814     -4.99733         0.000067     -0.000453      0.001011
     -4.78025     -0.98568     -4.34121         0.000242     -0.000417     -0.000198
     -1.99781     -7.13328     -3.19487         0.000331     -0.000230      0.000521
     -1.02462     -1.51412     -6.17770         0.000093     -0.000465     -0.000014
     -4.56645     -6.37990     -1.34769        -0.004098      0.002477      0.002656
      1.39402     -0.89284     -8.03285        -0.001846     -0.000912      0.001256
      1.46295    -10.17036     -8.90076         0.000695     -0.000075      0.001240
     -3.90802     -4.51027     -0.39675        -0.001875     -0.001089     -0.002292
     -4.51856     -8.75899     -3.14767         0.001554      0.000099      0.000267
     -1.97763     -1.57929     -3.46249        -0.000881      0.000099     -0.000283
     -1.23028     -7.30348     -5.94251         0.000802     -0.001261      0.000101
      1.56852     -3.14617     -6.07226        -0.001237      0.000776     -0.000352
 -----------------------------------------------------------------------------------
    total drift:                                0.003184     -0.008213      0.003117
```

The levels, in eV, are:

```
on the mesh  k = 0.3333 0.5000 0.0000  highest filled 3.6443  lowest empty 5.8847
on the mesh  k = 0.0000 0.5000 0.0000  highest filled 3.6336  lowest empty 5.7067
```

The gap is 5.7067 − 3.6443 = 2.0624 eV.

Step 3:

```
point 1
DAV:  14    -0.380998786988E+03    0.73289E-07   -0.94881E-07  1552   0.476E-03
   1 F= -.38099879E+03 E0= -.38099879E+03  d E =-.324380E-22
  in kB       1.16518     5.04700     0.67448    42.64271     3.38775    -0.28245
  largest force 1396.9 meV/Å
point 2
DAV:  14    -0.381315329904E+03   -0.84803E-06   -0.19544E-06  1768   0.635E-03
   1 F= -.38131533E+03 E0= -.38131533E+03  d E =-.133627E-17
  in kB       0.92352     2.14635    -0.25429    16.19904     1.00142     0.51352
  largest force 151.6 meV/Å
point 3
DAV:  13    -0.381332332067E+03   -0.31463E-06   -0.47027E-06  2104   0.708E-03
   1 F= -.38133233E+03 E0= -.38133233E+03  d E =-.165291E-17
  in kB      -1.17253    -0.53441    -0.45408    14.52067     0.15451     0.31077
  largest force 111.8 meV/Å
point 4
DAV:  12    -0.381332460605E+03    0.38634E-06   -0.25282E-06  1824   0.767E-03
   1 F= -.38133246E+03 E0= -.38133246E+03  d E =-.766689E-16
  in kB      -1.03853    -1.26527    -1.38673    14.64697    -0.07835    -0.07822
  largest force 135.6 meV/Å
point 5
DAV:  11    -0.381336765505E+03    0.12418E-06   -0.80000E-06  2520   0.112E-02
   1 F= -.38133677E+03 E0= -.38133677E+03  d E =-.215675E-18
  in kB      -0.20912    -0.69794    -0.80835    14.86628     0.01122     0.17866
  largest force 60.2 meV/Å
point 6
DAV:  10    -0.381337520665E+03    0.49756E-06   -0.85140E-06  2368   0.178E-02
   1 F= -.38133752E+03 E0= -.38133752E+03  d E =-.597503E-17
  in kB      -0.70864    -0.28519    -0.38294    14.70533     0.07692     0.01085
  largest force 55.2 meV/Å
point 7
DAV:  10    -0.381338236673E+03   -0.14323E-05   -0.13424E-05  2528   0.136E-02
   1 F= -.38133824E+03 E0= -.38133824E+03  d E =-.103957E-15
  in kB      -0.34856    -0.64198    -0.75094    14.76138    -0.08292    -0.00760
  largest force 38.9 meV/Å
point 8
DAV:   9    -0.381338455799E+03   -0.15762E-05   -0.14920E-05  2704   0.130E-02
   1 F= -.38133846E+03 E0= -.38133846E+03  d E =-.843750E-16
  in kB      -0.68943    -0.78393    -0.82723    14.76473     0.04910     0.10503
  largest force 20.7 meV/Å
point 9
DAV:   6    -0.381338635361E+03    0.15702E-06   -0.15421E-05  3456   0.173E-02
   1 F= -.38133864E+03 E0= -.38133864E+03  d E =-.166123E-15
  in kB      -0.43553    -0.47300    -0.59655    14.77233     0.01980     0.05857
  largest force 9.9 meV/Å
```

The last point's cell, positions and forces are:

```
  volume of cell :      735.63
      direct lattice vectors                 reciprocal lattice vectors
    -7.157890148  0.000290829  0.039986026    -0.139963788 -0.020876429 -0.045999729
     3.051163473 -0.218846333 -9.184481669    -0.000609593  0.002491229 -0.109141180
     1.760409459-11.216670517 -0.265861369     0.000008265 -0.089202163  0.002128240

 POSITION                                       TOTAL-FORCE (eV/Angst)
 -----------------------------------------------------------------------------------
     -0.91518    -11.39116     -8.48701        -0.005102      0.006341      0.005714
     -0.03278     -5.90203     -1.21423         0.001299     -0.000031      0.000470
     -5.35538     -2.18409     -2.66244        -0.001777      0.001073     -0.001237
     -0.58324     -9.06435     -2.79425         0.001700      0.001137     -0.001775
     -1.81333     -3.41285     -6.58962         0.000362     -0.000227      0.001438
      2.69653     -7.93983     -6.71265        -0.002124      0.000871      0.000024
      1.17407     -6.77223     -0.67238        -0.003236      0.000847      0.000763
     -3.76095     -1.21440     -8.74034         0.001644     -0.002581     -0.001944
     -3.31208     -3.25492     -8.21690        -0.001977      0.000275     -0.000608
     -3.08718     -6.58634     -7.71712         0.005820     -0.001646      0.000364
      0.42496     -0.70183     -1.73537         0.000519     -0.001542      0.000077
      0.88920     -8.84434     -1.15388         0.001484      0.000180     -0.003230
     -0.34050     -4.82680     -7.29963        -0.000149      0.001698     -0.002868
      1.17432     -8.66478     -7.95713         0.000047     -0.002579     -0.002352
     -3.72484     -2.59318     -1.40061         0.000432      0.001702     -0.000472
     -1.90752    -10.41133     -1.92437         0.001604     -0.003546      0.002813
      0.47702     -9.94749     -4.40451        -0.000705      0.002116      0.000956
      0.47963     -3.65354     -3.36652         0.001654     -0.000187     -0.001463
     -3.12310     -9.37365     -5.93041         0.000130     -0.001106      0.001018
     -2.84303     -4.14851     -4.92447         0.003478     -0.000806     -0.001933
      1.92542     -6.75002     -5.14449        -0.000793      0.001471     -0.000415
     -4.67825     -1.03127     -4.30147        -0.001567      0.001760     -0.001021
     -1.48877     -7.27587     -3.36926         0.000941     -0.000601     -0.000140
     -0.91889     -1.59088     -6.17300        -0.005242      0.004055      0.001801
     -4.11368     -6.42029     -1.39886         0.001715     -0.000529     -0.000321
      1.50351     -0.97530     -8.04362         0.003798      0.000650     -0.001176
      2.11713    -10.41177     -9.00140        -0.001032      0.003517     -0.002555
     -3.70416     -4.51541     -0.34458        -0.000067     -0.001709      0.004263
     -4.03652     -8.82277     -3.20077        -0.001717     -0.000070      0.003443
     -1.90271     -1.67403     -3.46479         0.000016     -0.001596     -0.000321
     -0.75053     -7.62669     -6.11701        -0.002751     -0.000655     -0.003882
      1.70493     -3.16679     -6.05959         0.001597     -0.008283      0.004569
 -----------------------------------------------------------------------------------
    total drift:                                0.011535     -0.015105      0.003082
```

The levels, in eV, are:

```
on the mesh  k = 0.0000 0.5000 0.0000  highest filled 3.5435  lowest empty 5.5997
```

The gap is 5.5997 − 3.5435 = 2.0562 eV.

Step 4:

```
point 1
DAV:  14    -0.380943572493E+03    0.22352E-07   -0.20695E-06  1648   0.589E-03
   1 F= -.38094357E+03 E0= -.38094357E+03  d E =-.131854E-25
  in kB       0.12688     0.33132     0.39349    15.78979    -0.06759     0.99041
  largest force 166.8 meV/Å
point 2
DAV:  15    -0.380962570384E+03   -0.65763E-06   -0.43267E-06  2184   0.117E-02
   1 F= -.38096257E+03 E0= -.38096257E+03  d E =-.911302E-20
  in kB      -1.09399    -1.26001    -1.26940    16.67814     0.50246    -0.64617
  largest force 219.2 meV/Å
point 3
DAV:  11    -0.380966146792E+03    0.18377E-06   -0.15830E-06  1664   0.805E-03
   1 F= -.38096615E+03 E0= -.38096615E+03  d E =-.256781E-19
  in kB      -0.84630    -0.69936    -0.92320    16.13300     0.16921    -0.19538
  largest force 57.2 meV/Å
point 4
DAV:  10    -0.380967970494E+03    0.25883E-06   -0.19159E-06  1808   0.939E-03
   1 F= -.38096797E+03 E0= -.38096797E+03  d E =-.121174E-18
  in kB      -0.57591    -0.21471    -0.65128    16.16308     0.07133    -0.07643
  largest force 48.6 meV/Å
point 5
DAV:  10    -0.380970285908E+03   -0.81389E-06   -0.77984E-06  2708   0.100E-02
   1 F= -.38097029E+03 E0= -.38097029E+03  d E =-.499442E-17
  in kB      -0.42536    -0.19008    -0.67755    16.41940     0.05790     0.02029
  largest force 30.0 meV/Å
point 6
DAV:  10    -0.380971691825E+03    0.61628E-06   -0.13330E-05  2856   0.200E-02
   1 F= -.38097169E+03 E0= -.38097169E+03  d E =-.464761E-16
  in kB      -0.53210    -0.39712    -0.75425    16.57867     0.08920    -0.05980
  largest force 15.8 meV/Å
point 7
DAV:  10    -0.380972119240E+03    0.50974E-06   -0.18334E-06  1552   0.842E-03
   1 F= -.38097212E+03 E0= -.38097212E+03  d E =-.817913E-16
  in kB      -0.54297    -0.58085    -0.74318    16.56734     0.08137    -0.04349
  largest force 21.1 meV/Å
point 8
DAV:   7    -0.380972234782E+03   -0.13876E-06   -0.70837E-06  2480   0.110E-02
   1 F= -.38097223E+03 E0= -.38097223E+03  d E =-.947024E-16
  in kB      -0.51156    -0.68783    -0.71346    16.48564     0.06457    -0.04329
  largest force 6.1 meV/Å
```

The last point's cell, positions and forces are:

```
  volume of cell :      743.12
      direct lattice vectors                 reciprocal lattice vectors
    -7.151091193  0.001123639  0.065399921    -0.140261460 -0.027612793 -0.045741156
     3.092177284 -0.349011773 -9.271215432    -0.000990196  0.003958746 -0.108340003
     2.357663683-11.258766906 -0.432943950     0.000016697 -0.088945147  0.003353879

 POSITION                                       TOTAL-FORCE (eV/Angst)
 -----------------------------------------------------------------------------------
     -2.52910     -0.36241     -8.36088        -0.000189     -0.001753     -0.001374
      0.23587     -6.00191     -1.25828        -0.002813      0.002185     -0.002305
     -5.14850     -2.21319     -2.69132         0.000816     -0.000281     -0.000126
     -0.19352     -9.09278     -2.93510        -0.000347     -0.000608      0.000309
     -1.60467     -3.52883     -6.67874         0.000281      0.000148     -0.000796
      3.10720     -8.11868     -6.89296         0.000149     -0.000446      0.000757
      1.52005     -6.80199     -0.79081         0.000449     -0.002226      0.000719
     -3.62214     -1.39769     -8.87083        -0.000623      0.001101      0.001903
     -3.13931     -3.41893     -8.28704        -0.000029      0.001158      0.000761
     -2.63354     -6.82118     -7.88755         0.001026     -0.000360      0.001253
      0.49778     -0.82610     -1.80671        -0.000533     -0.000266      0.000433
      1.32384     -8.87542     -1.31135        -0.000585     -0.001716     -0.000399
     -0.09701     -4.91653     -7.36451        -0.001068      0.002941      0.000846
      1.63728     -8.94525     -8.12349         0.000432     -0.002262     -0.000764
     -3.52233     -2.51313     -1.39006        -0.001466     -0.000231     -0.000505
     -1.60871    -10.24952     -1.97328         0.000484      0.001768     -0.000471
      0.91249    -10.05211     -4.47370        -0.000319      0.001068     -0.000854
      0.75389     -3.75024     -3.43713        -0.000780      0.000225      0.000649
     -2.74505     -9.51986     -5.96339         0.000832      0.001256     -0.000850
     -2.62584     -4.27055     -5.00933        -0.000297      0.001814      0.000814
      2.28763     -6.83663     -5.41985         0.000373     -0.002039      0.001148
     -4.42727     -1.10780     -4.33179         0.000748     -0.000075      0.000710
     -1.00429     -7.28141     -3.60777        -0.000200     -0.001123     -0.002049
     -0.74448     -1.68315     -6.26660        -0.000309      0.000640      0.000760
     -3.81021     -6.28475     -1.52396         0.005521      0.002684     -0.000223
      1.65116     -1.08973     -8.17664        -0.001029      0.000684     -0.000663
      2.76030    -10.58153     -9.23485        -0.000542      0.000536     -0.000062
     -3.47059     -4.43475     -0.31912         0.000646      0.000823      0.000287
     -3.63297     -8.68384     -3.31193        -0.000072     -0.002752     -0.000411
     -1.69018     -1.87519     -3.56485         0.001291     -0.002332     -0.000936
     -0.31661     -7.86734     -6.32411        -0.002335      0.000583      0.002364
      1.91970     -3.22361     -6.12923         0.000488     -0.001142     -0.000925
 -----------------------------------------------------------------------------------
    total drift:                               -0.000589      0.002328     -0.000544
```

The levels, in eV, are:

```
on the mesh  k = 0.3333 0.5000 0.0000  highest filled 3.4593  lowest empty 5.7096
on the mesh  k = 0.0000 0.0000 0.5000  highest filled 3.4087  lowest empty 5.4938
```

The gap is 5.4938 − 3.4593 = 2.0345 eV.

Step 5:

```
point 1
DAV:  14    -0.380487218718E+03    0.19222E-06   -0.13182E-06  1568   0.498E-03
   1 F= -.38048722E+03 E0= -.38048722E+03  d E =-.103182E-15
  in kB      -0.17682     0.42096     0.02268    19.01194    -0.05028     0.60140
  largest force 169.9 meV/Å
point 2
DAV:  13    -0.380506831738E+03   -0.37552E-06   -0.49188E-06  2264   0.131E-02
   1 F= -.38050683E+03 E0= -.38050683E+03  d E =-.883078E-11
  in kB      -0.94647    -1.72559    -1.27398    19.74137     0.03724    -0.39200
  largest force 202.8 meV/Å
point 3
DAV:  10    -0.380510815220E+03   -0.15306E-06   -0.39173E-06  2184   0.106E-02
   1 F= -.38051082E+03 E0= -.38051082E+03  d E =-.234942E-36
  in kB      -0.97746    -0.93044    -0.96165    20.28587     0.14493    -0.07038
  largest force 66.1 meV/Å
point 4
DAV:  10    -0.380511794460E+03   -0.10452E-05   -0.29058E-06  1792   0.855E-03
   1 F= -.38051179E+03 E0= -.38051179E+03  d E =-.210122E-36
  in kB      -0.47604    -0.53597    -0.60555    20.43151     0.07530    -0.00622
  largest force 24.6 meV/Å
point 5
DAV:  10    -0.380512159457E+03   -0.14365E-05   -0.11500E-06  1520   0.752E-03
   1 F= -.38051216E+03 E0= -.38051216E+03  d E =-.185389E-35
  in kB      -0.46425    -0.44606    -0.57898    20.58365     0.15305    -0.11480
  largest force 33.5 meV/Å
point 6
DAV:  10    -0.380512505805E+03   -0.12743E-06   -0.17788E-06  1752   0.615E-03
   1 F= -.38051251E+03 E0= -.38051251E+03  d E =-.329491E-35
  in kB      -0.57435    -0.53661    -0.68338    20.53951     0.13933    -0.09290
  largest force 13.8 meV/Å
point 7
DAV:   7    -0.380512796345E+03   -0.13717E-05   -0.57473E-06  2536   0.113E-02
   1 F= -.38051280E+03 E0= -.38051280E+03  d E =-.114708E-34
  in kB      -0.47004    -0.58521    -0.71952    20.49579     0.11533    -0.07237
  largest force 19.0 meV/Å
point 8
DAV:  12    -0.380508489712E+03    0.14479E-06   -0.64469E-06  2504   0.105E-02
   1 F= -.38050849E+03 E0= -.38050849E+03  d E =-.196220E-14
  in kB      -0.53506    -0.77237    -0.94531    20.23817    -0.04231     0.01790
  largest force 89.6 meV/Å
point 9
DAV:  11    -0.380512978444E+03    0.28011E-06   -0.67374E-06  2280   0.896E-03
   1 F= -.38051298E+03 E0= -.38051298E+03  d E =-.109292E-10
  in kB      -0.30521    -0.47416    -0.57938    20.41727     0.06815    -0.01949
  largest force 11.5 meV/Å
```

The last point's cell, positions and forces are:

```
  volume of cell :      751.72
      direct lattice vectors                 reciprocal lattice vectors
    -7.104947910  0.002136054  0.084036005    -0.141294460 -0.034189348 -0.045417969
     3.114416343 -0.458370226 -9.343843555    -0.001272269  0.005053170 -0.107694290
     2.940355288-11.395193295 -0.569415249     0.000024691 -0.087965972  0.004323476

 POSITION                                       TOTAL-FORCE (eV/Angst)
 -----------------------------------------------------------------------------------
     -2.37334     -0.55200     -8.45720         0.001860     -0.000128      0.000914
      0.64803     -6.16905     -1.39176        -0.010619      0.004027     -0.001741
     -5.03589     -2.26498     -2.67100         0.002411     -0.000965     -0.000029
      0.31487     -9.21407     -3.10785        -0.000233     -0.000911      0.000937
     -1.47677     -3.62579     -6.69057         0.001100      0.000376     -0.000592
      3.56113     -8.38905     -7.08732         0.000258     -0.001002      0.001492
      1.96278     -6.91804     -0.92734         0.000163     -0.005884      0.003018
     -3.50702     -1.55827     -8.93206         0.004760      0.000690     -0.000895
     -3.02949     -3.56883     -8.29230        -0.000995      0.002358     -0.000003
     -2.14616     -7.10123     -8.07954         0.000545     -0.000519      0.002741
      0.51878     -0.93368     -1.80579         0.001075      0.000031      0.000803
      1.83948     -8.98686     -1.48555         0.000739     -0.000884     -0.000799
      0.07581     -4.98066     -7.35744        -0.001483      0.000551     -0.002080
      2.12297     -9.27889     -8.30166         0.002574     -0.002800      0.001525
     -3.41066     -2.52358     -1.36110        -0.002290     -0.000510     -0.000517
     -1.13276    -10.29891     -2.11773         0.001846      0.000947      0.000103
      1.44833    -10.21144     -4.59606        -0.000706      0.001211      0.000057
      0.86517     -3.81755     -3.47818         0.001295      0.000191      0.001086
     -2.24687     -9.73083     -6.04473        -0.000319      0.001216     -0.001969
     -2.50633     -4.32937     -5.00693        -0.000047      0.001247     -0.000663
      2.72401     -7.03351     -5.69279        -0.000898     -0.000528      0.000936
     -4.31613     -1.12912     -4.29370        -0.000636     -0.000089      0.000115
     -0.45285     -7.39425     -3.83166         0.000398     -0.001282     -0.000509
     -0.66069     -1.75056     -6.29780        -0.000877      0.000390      0.000126
     -3.33367     -6.28065     -1.58221         0.006579      0.002169     -0.003773
      1.74820     -1.13351     -8.23500        -0.008751     -0.000391     -0.002836
      3.33755    -10.82630     -9.47758        -0.001179      0.001187     -0.001819
     -3.24421     -4.44200     -0.26081         0.000510      0.002274      0.002110
     -3.10841     -8.67034     -3.46525         0.000497     -0.002512      0.000466
     -1.59927     -1.94589     -3.59082         0.000451     -0.000478      0.000031
      0.17184     -8.11848     -6.53080        -0.000449      0.002135      0.000810
      2.02261     -3.20617     -6.15548         0.002421     -0.002115      0.000953
 -----------------------------------------------------------------------------------
    total drift:                               -0.006360      0.002449     -0.001133
```

The levels, in eV, are:

```
on the mesh  k = 0.3333 0.5000 0.0000  highest filled 3.3400  lowest empty 5.5920
on the mesh  k = 0.0000 0.0000 0.5000  highest filled 3.2980  lowest empty 5.3945
```

The gap is 5.3945 − 3.3400 = 2.0545 eV.

Step 6:

```
point 1
DAV:  11    -0.379630305620E+03   -0.32891E-06   -0.15740E-05  3520   0.246E-02
   1 F= -.37963031E+03 E0= -.37963031E+03  d E =-.608596E-19
  in kB       2.21209     5.90861     1.45488    50.07892     3.50324    -0.25562
  largest force 1431.7 meV/Å
point 2
DAV:  13    -0.379953619094E+03    0.10946E-05   -0.15011E-05  3056   0.120E-02
   1 F= -.37995362E+03 E0= -.37995362E+03  d E =-.481167E-13
  in kB      -1.17639     1.87582     0.15777    23.20105    -0.22473     0.70822
  largest force 169.5 meV/Å
point 3
DAV:  14    -0.379992489013E+03   -0.93232E-06   -0.10119E-06  1664   0.571E-03
   1 F= -.37999249E+03 E0= -.37999249E+03  d E =-.404361E-32
  in kB      -2.07024    -1.20027    -1.00659    20.58403     0.08870     0.02357
  largest force 181.9 meV/Å
point 4
DAV:  13    -0.380006321368E+03    0.15234E-05   -0.10582E-05  2840   0.119E-02
   1 F= -.38000632E+03 E0= -.38000632E+03  d E =-.237907E-28
  in kB      -1.95544    -1.39685    -1.96715    18.00980    -0.03675    -0.53308
  largest force 326.9 meV/Å
point 5
DAV:  14    -0.380029375872E+03    0.12331E-05   -0.96451E-06  2344   0.182E-02
   1 F= -.38002938E+03 E0= -.38002938E+03  d E =-.861319E-28
  in kB       0.77021    -0.84131    -1.38850    16.65779    -0.59114    -0.08721
  largest force 226.4 meV/Å
point 6
DAV:  13    -0.380050192710E+03    0.78007E-06   -0.30169E-06  2160   0.995E-03
   1 F= -.38005019E+03 E0= -.38005019E+03  d E =-.497958E-27
  in kB      -1.74019     1.23811    -0.47146    12.79611    -0.94861     0.67012
  largest force 347.7 meV/Å
point 7
DAV:  14    -0.380101109871E+03   -0.15269E-05   -0.38304E-06  2120   0.779E-03
   1 F= -.38010111E+03 E0= -.38010111E+03  d E =-.931963E-24
  in kB      -0.16415     1.90447     0.14453    10.58591    -1.08668     0.20041
  largest force 207.3 meV/Å
point 8
DAV:  15    -0.380135414341E+03   -0.12714E-05   -0.16478E-06  1616   0.600E-03
   1 F= -.38013541E+03 E0= -.38013541E+03  d E =-.369490E-22
  in kB       0.54886     0.02015     0.42130    10.42963    -0.76953    -0.78431
  largest force 366.1 meV/Å
point 9
DAV:  13    -0.380167320255E+03    0.10225E-05   -0.10759E-05  2824   0.158E-02
   1 F= -.38016732E+03 E0= -.38016732E+03  d E =-.235818E-16
  in kB      -1.28560    -0.88993    -1.18800     8.81206    -0.99218     0.19887
  largest force 364.4 meV/Å
point 10
DAV:  12    -0.380204339342E+03   -0.75355E-06   -0.76417E-06  2960   0.969E-03
   1 F= -.38020434E+03 E0= -.38020434E+03  d E =-.176135E-22
  in kB       1.56415     1.17384     1.21024     7.86551    -1.42370    -0.51946
  largest force 200.9 meV/Å
point 11
DAV:  14    -0.380243419364E+03   -0.80433E-06   -0.32567E-06  2200   0.839E-03
   1 F= -.38024342E+03 E0= -.38024342E+03  d E =-.149606E-19
  in kB      -0.41734    -0.03534     0.03213     6.81013    -0.59895    -0.84728
  largest force 238.3 meV/Å
point 12
DAV:  14    -0.380269473952E+03   -0.15018E-05   -0.51003E-06  2264   0.121E-02
   1 F= -.38026947E+03 E0= -.38026947E+03  d E =-.952823E-22
  in kB      -1.34488    -1.62873    -0.82607     7.46488     0.21349    -0.59022
  largest force 212.4 meV/Å
point 13
DAV:  14    -0.380290760732E+03   -0.93280E-06   -0.22431E-06  2056   0.991E-03
   1 F= -.38029076E+03 E0= -.38029076E+03  d E =-.742013E-22
  in kB       0.52100    -2.04442    -0.86665     6.15330    -0.91118     0.14867
  largest force 268.7 meV/Å
point 14
DAV:  13    -0.380264651296E+03   -0.13510E-05   -0.12082E-05  3016   0.108E-02
   1 F= -.38026465E+03 E0= -.38026465E+03  d E =-.293306E-23
  in kB      -1.00834    -2.31285    -2.73176     5.41867     0.59736     0.78250
  largest force 709.1 meV/Å
point 15
DAV:  13    -0.380306092284E+03   -0.53796E-06   -0.27942E-06  2120   0.906E-03
   1 F= -.38030609E+03 E0= -.38030609E+03  d E =-.154538E-21
  in kB      -0.28715    -1.18336    -0.70303     5.59582    -0.05446    -0.31854
  largest force 61.8 meV/Å
point 16
DAV:  11    -0.380313384839E+03   -0.11247E-05   -0.31887E-06  2080   0.804E-03
   1 F= -.38031338E+03 E0= -.38031338E+03  d E =-.112717E-23
  in kB      -0.24564    -0.56925    -0.72576     5.65193    -0.17917    -0.17310
  largest force 98.2 meV/Å
point 17
DAV:  12    -0.380322416857E+03   -0.29453E-07   -0.35633E-06  2240   0.699E-03
   1 F= -.38032242E+03 E0= -.38032242E+03  d E =-.877401E-24
  in kB      -0.34707    -0.58981    -0.51038     4.82148     0.00575     0.17661
  largest force 136.0 meV/Å
point 18
DAV:  13    -0.380335509522E+03   -0.13584E-05   -0.51307E-06  2368   0.112E-02
   1 F= -.38033551E+03 E0= -.38033551E+03  d E =-.136266E-22
  in kB      -0.89096    -1.01297    -1.14701     4.46470    -0.09153    -0.25175
  largest force 150.7 meV/Å
```

The last point's cell, positions and forces are:

```
  volume of cell :      810.18
      direct lattice vectors                 reciprocal lattice vectors
    -6.911428095 -0.006338075  0.083284669    -0.145219894 -0.042264177 -0.047364422
     3.048934139  0.286536142 -9.603750791    -0.001257610 -0.003494852 -0.104629513
     3.448558290-12.261804571  0.368120285     0.000045675 -0.081613887 -0.002420520

 POSITION                                       TOTAL-FORCE (eV/Angst)
 -----------------------------------------------------------------------------------
     -2.41416      0.13222     -8.81406        -0.011814     -0.009527     -0.023212
      1.22847     -7.03048      0.08578        -0.007080     -0.000601      0.040686
     -5.17261     -2.19674     -2.88803         0.016301     -0.016084     -0.003443
      1.09701     -9.84590     -2.10881        -0.000906     -0.006539     -0.016954
     -1.73950     -2.99683     -7.08517         0.011915     -0.004753     -0.003554
      4.49142     -8.57628     -6.27413         0.006799     -0.037486      0.037984
     -4.23405     -7.67606      0.25083         0.001430      0.003178      0.039084
     -3.58659     -0.84359     -9.27462        -0.029234      0.025728      0.012334
      3.68662     -2.87149     -8.80279        -0.001473     -0.015346     -0.001431
     -0.83147     -7.43346     -7.21659        -0.030525      0.009573     -0.049886
      0.29121     -0.89409     -1.87203        -0.015012     -0.005832      0.007138
      2.64361     -9.72305     -0.50139        -0.002851     -0.014874      0.016196
     -0.19599     -4.20947     -7.83678        -0.014227     -0.019733     -0.004101
      2.99509     -9.24491     -7.58348         0.045762      0.036211      0.022945
     -3.54077     -2.76633     -1.69507        -0.024310      0.019093     -0.045836
     -0.42431    -10.95611     -1.24625         0.025032      0.001367     -0.032068
      2.20461    -10.82157     -3.65507        -0.004142      0.016502      0.017731
      0.52879     -3.60062     -3.94098         0.025739     -0.002349      0.019067
     -1.36594    -10.13905     -5.23383        -0.001427      0.052071     -0.025950
     -2.83446     -3.89088     -5.52808        -0.016788      0.006956     -0.011974
      3.61629     -7.35735     -4.78746         0.026754     -0.027235     -0.022497
     -4.49488     -0.77934     -4.30978        -0.028412     -0.002983      0.009252
      0.47370     -7.95350     -2.78260        -0.025583     -0.023109     -0.014390
     -1.03545     -1.11494     -6.47128        -0.002891     -0.006214      0.001326
     -2.81842     -6.74571     -0.92022         0.017773      0.052400      0.041027
      1.49908     -0.36847     -8.53454        -0.025671      0.130777     -0.070363
      3.90806    -10.79884     -8.89728         0.054972     -0.086310      0.016321
     -3.35587     -4.59808     -0.49292         0.018162     -0.023634     -0.000770
     -2.26220     -9.14122     -2.60925         0.014090     -0.010115     -0.055508
     -1.80651     -1.73657     -3.79474        -0.013465      0.011861      0.027480
      1.16783     -8.79716     -5.48888        -0.016407     -0.019746      0.050430
      1.65186     -2.48404     -6.55573         0.007491     -0.033246      0.022934
 -----------------------------------------------------------------------------------
    total drift:                                0.002467      0.009039     -0.000699
```

The levels, in eV, are:

```
on the mesh  k = 0.3333 0.0000 0.0000  highest filled 2.7015  lowest empty 4.7120
on the mesh  k = 0.3333 0.0000 0.5000  highest filled 2.6904  lowest empty 4.6999
```

The gap is 4.6999 − 2.7015 = 1.9984 eV.

The table follows the longest of each kind of bond that the unstrained crystal has, which are the contacts within 1.2 times an atom's nearest distance and under 1 Å longer than the sum of the covalent radii, or else under 1.1 times that sum, counting only a cation's distances to anions. Together, the steps are:

| strain (%) | stress (GPa) | energy (meV/atom) | volume (Å³/atom) | space group | gap on the mesh (eV) | longest Ce–S (Å) | longest Cu–S (Å) | longest Si–F (Å) | longest Si–S (Å) |
| --- | --- | --- | --- | --- | --- | --- | --- | --- | --- |
| 0.00 | 0.000 | 0.00 | 22.388 | P21 | 2.048 | 3.541 | 2.283 | 1.588 | 2.221 |
| 5.33 | 0.806 | 3.14 | 22.461 | P1 | 2.047 | 3.649 | 2.313 | 1.589 | 2.229 |
| 10.67 | 1.223 | 11.07 | 22.708 | P1 | 2.062 | 4.106 | 2.322 | 1.590 | 2.231 |
| 16.12 | 1.477 | 21.22 | 22.988 | P1 | 2.056 | 4.492 | 2.332 | 1.590 | 2.243 |
| 21.58 | 1.649 | 32.67 | 23.223 | P1 | 2.034 | 4.798 | 2.381 | 1.590 | 2.257 |
| 26.91 | 2.042 | 47.02 | 23.491 | P1 | 2.054 | 5.277 | 2.404 | 1.588 | 2.254 |
| 31.59 | 0.446 | 52.57 | 25.318 | P1 | 1.998 | 6.678 | 2.340 | 1.593 | 2.234 |

At step 6 the atoms were still moving when the relaxation stopped, with a force of 151 meV/Å, so that row is no relaxed state. In the relaxed steps the other five stresses stay within 0.020 GPa of the unstrained cell's. The first step's rise in stress over its strain is 15.1 GPa, where the elastic tensor, calculated separately, gives 16.3 for a very small one. The work of a step is the mean of stress times volume at its two ends, times its logarithmic strain, summed over the components. Up to step 5 that comes to 46.8 meV per atom, against a rise in energy of 47.0.

The stress was at its highest in the last relaxed step, and the next step did not settle, so that stress, 2.04 GPa at a strain of 26.9%, is only a lower bound on this path's strength. By the last relaxed step a new bond has formed, Cu–S, from 2.92 Å at rest to 2.52, so the structure is rearranging and not only stretching. A contact that was no bond at rest counts as a new one once it comes from beyond 1.25 to within 1.15 times its atom's nearest distance at rest, or from beyond 1.5 to within 1.2, if it is then under 1 Å longer than the sum of the covalent radii.

### All the loads

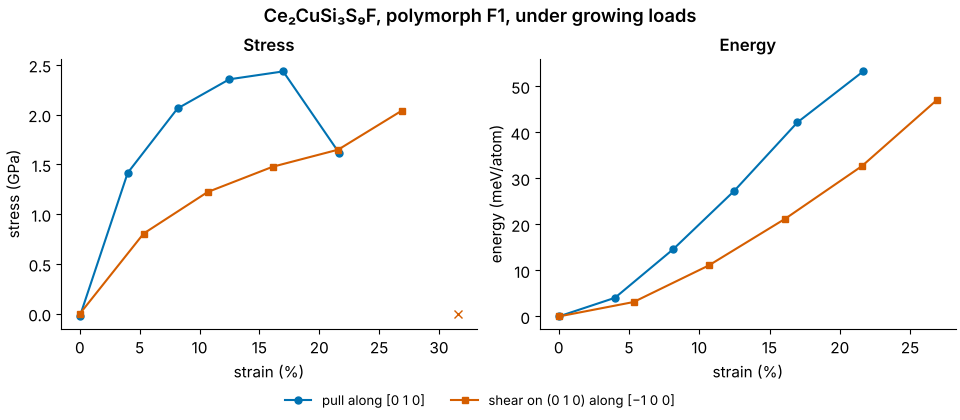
The stress (left) and the energy (right) of polymorph F1 along each load, with the other strains and the atoms relaxed at every step. A curve's peak, which lies near its highest point, is its ideal strength. A curve that ends without a peak gives only a lower bound on its strength. A cross at zero stress marks the strain of a further step, which isn't drawn since its atoms didn't settle.

The 4f shell of Ce is in the core here, and was in the valence in the polymorph's first relaxation, and this cell is 0.6% larger in volume than that one. No error bar covers that change, and any gap of these cells has no 4f levels, so it isn't comparable with that relaxation's. In the shear on (0 1 0) along [−1 0 0], the atoms were still moving when the last step stopped, with a force of 151 meV/Å. By then the volume had changed by +7.8% in that step, so the structure may have been changing into another. These strengths are for a perfect crystal at 0 K, with its symmetry kept, and along these loads alone. The weakest direction may be another, and vibrations and flaws would lower them all. Their ranges come from the steps' size alone, and leave out the k-mesh and the functional's error.

## Vibrations at the zone centre, in DFT: polymorph F1 of Ce2CuSi3S9F

The state of this polymorph that was run is F1-1.

### The relaxed cell

A calculation with spin can converge on a state that isn't the lowest. With a U, here 3.66 eV on Ce, several fillings of a partly filled shell can each be self-consistent too. So a single point in r²SCAN+rVV10+U came before the relaxation, on a coarse k-mesh and with scf.lower_state_search set to standard. At that setting our DFT code can try other magnetic orders of the same cell and keep a lower one. It doesn't always try any, and no setting proves that a state is the lowest.

That run ended at an energy of -61393.5010 eV, with a net moment of 0.00 μB in its cell. The magnetic atoms kept the relative signs that they started with. The relaxed cell has a net moment of 0.00 μB, with opposed moments (2 Ce up, 2 Ce down). The table has each atom that was given a starting moment or ended either run with at least 0.3 μB. These moments needn't add up to the cell's.

| Atom | Start (μB) | After the single point (μB) | Relaxed (μB) |
|---|---:|---:|---:|
| Ce1 | 0.99 | 1.00 | 1.00 |
| Ce2 | 0.99 | 0.99 | 0.99 |
| Ce3 | -0.99 | -0.99 | -0.99 |
| Ce4 | -0.99 | -1.00 | -1.00 |

Frequencies are curvatures of the energy at its minimum, and a low one moves a lot with a small error in the structure. So the cell and the atoms were relaxed again with the settings that give the forces: r²SCAN+rVV10 with a Hubbard U of 3.66 eV on Ce in our DFT code, with projector-augmented waves up to 500 eV and a mesh of 4×3×2 k-points through Γ. All the runs here are without spin–orbit coupling. Our DFT code's steps follow, between which the energy can also shift slightly as the basis follows the cell. The aim was forces under 0.004 eV/Å and stresses under 0.01 GPa.

| Step | Energy above the lowest (meV/atom) | Largest force component (eV/Å) | Pressure (GPa) |
| --- | --- | --- | --- |
| 1 | 0.169 | 0.0461 | -0.037 |
| 2 | 0.041 | 0.0220 | 0.044 |
| 3 | 0.025 | 0.0214 | 0.017 |
| 4 | 0.010 | 0.0092 | -0.002 |
| 5 | 0.005 | 0.0086 | -0.008 |
| 6 | 0.002 | 0.0078 | -0.010 |
| 7 | 0.001 | 0.0063 | -0.005 |
| 8 | 0.000 | 0.0032 | 0.000 |
| 9 | 0.024 | 0.0032 | 0.000 |

The volume went from 22.446 to 22.315 Å³ per atom. The total energy at rest is -1918.5471 eV per atom, which compares only with runs of the same build and settings and the same U. The space group is P2_1 and the point group 2. The gap on this mesh is 2.15 eV. The primitive cell that it returned, averaged over that symmetry, has these vectors, as rows in Å. They fix the Cartesian axes x, y and z of every tensor below:

```
 7.1042  -0.0005  -0.0011
 2.9527   9.1745  -0.0008
 0.0017   0.0004  10.9558
```

The conventional cell, to whose axes a, b and c the modes' labels refer, is:

```
-7.1042   0.0005   0.0011
 0.0017   0.0004  10.9558
 2.9527   9.1745  -0.0008
```

| Atom | Fractional coordinates in the primitive cell | Moment (μB) |
| --- | --- | --- |
| F1 | 0.22907 0.89216 0.99970 | 0.00 |
| F2 | 0.77114 0.10828 0.49970 | 0.00 |
| Si1 | 0.09913 0.29575 0.80868 | 0.00 |
| Si2 | 0.60201 0.27675 0.20101 | 0.00 |
| Si3 | 0.39820 0.72370 0.70101 | 0.00 |
| Si4 | 0.90108 0.70469 0.30868 | 0.00 |
| Si5 | 0.95308 0.04812 0.40986 | 0.00 |
| Si6 | 0.04713 0.95233 0.90986 | 0.00 |
| S1 | 0.12098 0.90232 0.72149 | 0.00 |
| S2 | 0.03353 0.81672 0.44504 | 0.00 |
| S3 | 0.96668 0.18372 0.94504 | 0.00 |
| S4 | 0.87923 0.09813 0.22149 | 0.00 |
| S5 | 0.55131 0.80764 0.56877 | 0.00 |
| S6 | 0.61719 0.83397 0.25608 | 0.00 |
| S7 | 0.38302 0.16648 0.75608 | 0.00 |
| S8 | 0.44890 0.19280 0.06877 | 0.00 |
| S9 | 0.66913 0.45815 0.12653 | 0.00 |
| S10 | 0.87156 0.36660 0.68078 | 0.00 |
| S11 | 0.12865 0.63384 0.18078 | 0.00 |
| S12 | 0.33108 0.54229 0.62653 | 0.00 |
| S13 | 0.88257 0.52365 0.41272 | 0.00 |
| S14 | 0.11764 0.47680 0.91272 | 0.00 |
| S15 | 0.44825 0.33032 0.36391 | 0.00 |
| S16 | 0.55196 0.67012 0.86391 | 0.00 |
| S17 | 0.18414 0.13171 0.42590 | 0.00 |
| S18 | 0.81607 0.86873 0.92590 | 0.00 |
| Cu1 | 0.63743 0.95538 0.08899 | 0.00 |
| Cu2 | 0.36278 0.04507 0.58899 | 0.00 |
| Ce1 | 0.09330 0.33577 0.21397 | 1.00 |
| Ce2 | 0.55025 0.37483 0.86011 | 0.99 |
| Ce3 | 0.44996 0.62562 0.36011 | -0.99 |
| Ce4 | 0.90691 0.66468 0.71397 | -1.00 |

The spins are collinear and not all parallel, with 0.0 μB in the cell: opposed moments (2 Ce up, 2 Ce down); started from the lowest order of the magnetic calculations.

The U is the same as in the magnetic calculations, where it is calculated by linear response. A U belongs to its program's projectors, so this one is our DFT code's alone.

The tensors are averaged over the crystal's symmetry without its spins, which this order may break slightly.

### Displaced cells and force constants

Each atom that symmetry doesn't relate to an earlier one was moved by 0.015 Å, in as many directions as its site's symmetry needs, and in both senses unless symmetry turns one into the other. That takes 96 cells, where there would be 192 without symmetry. Our DFT code returned these energies in eV (at zero smearing) and forces along x, y and z in eV/Å, with the shifts in Å:

```
at rest; energy -61393.507348
F1 -0.00164 0.00122 -0.00212
F2 0.00163 -0.00122 -0.00212
Si1 -0.00040 -0.00046 0.00165
Si2 0.00161 0.00051 -0.00088
Si3 -0.00159 -0.00049 -0.00086
Si4 0.00041 0.00048 0.00163
Si5 -0.00182 0.00200 0.00241
Si6 0.00184 -0.00201 0.00240
S1 0.00051 -0.00027 0.00022
S2 -0.00032 -0.00089 -0.00131
S3 0.00031 0.00087 -0.00131
S4 -0.00052 0.00028 0.00022
S5 0.00134 -0.00092 -0.00069
S6 0.00014 0.00111 -0.00079
S7 -0.00014 -0.00110 -0.00080
S8 -0.00136 0.00093 -0.00069
S9 -0.00087 -0.00118 0.00145
S10 -0.00057 0.00002 -0.00038
S11 0.00052 -0.00002 -0.00040
S12 0.00088 0.00119 0.00146
S13 0.00023 -0.00061 -0.00115
S14 -0.00026 0.00060 -0.00114
S15 0.00080 0.00131 0.00032
S16 -0.00079 -0.00125 0.00027
S17 0.00075 -0.00027 -0.00057
S18 -0.00075 0.00026 -0.00058
Cu1 0.00054 -0.00302 0.00100
Cu2 -0.00054 0.00301 0.00100
Ce1 -0.00042 0.00022 0.00061
Ce2 0.00047 0.00017 0.00026
Ce3 -0.00042 -0.00026 0.00028
Ce4 0.00044 -0.00022 0.00064

F1 moved by 0.01500 0.00000 0.00000; energy -61393.505423
F1 -0.25310 0.11552 -0.18873
F2 0.00153 -0.00117 -0.00192
Si1 0.00202 -0.00063 -0.00050
Si2 0.00151 0.00048 -0.00148
Si3 0.00068 -0.00196 0.00113
Si4 -0.00026 0.00100 0.00123
Si5 -0.00163 0.00182 0.00190
Si6 0.23354 -0.09991 0.17749
S1 -0.00191 -0.00007 0.00111
S2 0.00004 -0.00081 -0.00082
S3 -0.00113 -0.00735 0.00380
S4 -0.00021 0.00020 0.00004
S5 0.00138 -0.00053 -0.00052
S6 0.00140 0.00020 -0.00019
S7 -0.00007 -0.00070 -0.00089
S8 -0.00065 0.00126 -0.00055
S9 -0.00046 -0.00110 0.00134
S10 0.00012 -0.00083 0.00046
S11 0.00058 0.00063 -0.00094
S12 0.00040 0.00131 0.00166
S13 0.00017 -0.00084 -0.00066
S14 -0.00101 0.00031 -0.00100
S15 0.00073 0.00145 0.00049
S16 0.00372 -0.00535 -0.00499
S17 0.00063 -0.00030 -0.00035
S18 0.01581 -0.00071 0.01373
Cu1 -0.00248 -0.00318 0.00060
Cu2 -0.00048 0.00306 0.00094
Ce1 -0.00027 -0.00018 0.00083
Ce2 0.00024 0.00167 0.00048
Ce3 -0.00040 0.00030 -0.00095
Ce4 -0.00042 -0.00359 -0.00272

F1 moved by -0.01500 0.00000 0.00000; energy -61393.505414
F1 0.26162 -0.12114 0.19944
F2 0.00174 -0.00127 -0.00232
Si1 -0.00276 -0.00027 0.00376
Si2 0.00168 0.00056 -0.00031
Si3 -0.00379 0.00091 -0.00284
Si4 0.00104 -0.00003 0.00202
Si5 -0.00199 0.00219 0.00291
Si6 -0.24129 0.10411 -0.18736
S1 0.00303 -0.00044 -0.00056
S2 -0.00068 -0.00098 -0.00177
S3 0.00194 0.00899 -0.00639
S4 -0.00083 0.00036 0.00041
S5 0.00130 -0.00130 -0.00085
S6 -0.00108 0.00201 -0.00136
S7 -0.00023 -0.00150 -0.00072
S8 -0.00204 0.00063 -0.00079
S9 -0.00128 -0.00127 0.00155
S10 -0.00124 0.00087 -0.00120
S11 0.00047 -0.00069 0.00014
S12 0.00135 0.00107 0.00126
S13 0.00029 -0.00037 -0.00166
S14 0.00050 0.00088 -0.00129
S15 0.00088 0.00119 0.00016
S16 -0.00535 0.00274 0.00548
S17 0.00087 -0.00026 -0.00078
S18 -0.01793 0.00126 -0.01520
Cu1 0.00347 -0.00289 0.00132
Cu2 -0.00060 0.00297 0.00107
Ce1 -0.00055 0.00063 0.00040
Ce2 0.00067 -0.00127 0.00001
Ce3 -0.00042 -0.00084 0.00148
Ce4 0.00123 0.00316 0.00403

F1 moved by 0.00460 0.01428 0.00000; energy -61393.506983
F1 0.03135 -0.06180 0.03077
F2 0.00165 -0.00138 -0.00191
Si1 -0.00611 -0.00389 0.00661
Si2 0.00193 0.00034 -0.00194
Si3 -0.00300 -0.00019 -0.00296
Si4 -0.00047 0.00106 0.00258
Si5 -0.00212 0.00265 0.00170
Si6 -0.02462 0.04098 -0.03019
S1 -0.00008 -0.00355 0.00219
S2 -0.00044 -0.00119 -0.00142
S3 -0.01356 0.02643 -0.01223
S4 -0.00046 0.00049 0.00055
S5 0.00139 -0.00097 -0.00026
S6 0.00034 0.00116 -0.00087
S7 0.00106 -0.00097 -0.00139
S8 -0.00119 0.00115 -0.00014
S9 -0.00114 -0.00032 0.00267
S10 -0.00041 0.00227 -0.00258
S11 0.00222 0.00155 -0.00228
S12 0.00104 0.00169 0.00156
S13 0.00080 -0.00010 -0.00151
S14 0.00020 0.00207 -0.00130
S15 0.00062 0.00177 0.00066
S16 -0.00447 0.00352 0.00471
S17 0.00079 -0.00055 -0.00036
S18 0.01071 -0.00399 0.00550
Cu1 0.00060 -0.00247 0.00150
Cu2 -0.00044 0.00329 0.00102
Ce1 -0.00122 -0.00171 -0.00119
Ce2 0.00358 -0.00335 0.00123
Ce3 -0.00003 -0.00109 0.00040
Ce4 0.00148 -0.00291 -0.00109

F1 moved by -0.00460 -0.01428 0.00000; energy -61393.506959
F1 -0.03613 0.06567 -0.03678
F2 0.00162 -0.00106 -0.00233
Si1 0.00529 0.00296 -0.00329
Si2 0.00128 0.00070 0.00016
Si3 -0.00014 -0.00086 0.00124
Si4 0.00130 -0.00013 0.00065
Si5 -0.00151 0.00137 0.00311
Si6 0.03006 -0.04697 0.03673
S1 0.00116 0.00305 -0.00166
S2 -0.00021 -0.00059 -0.00117
S3 0.01386 -0.02414 0.00949
S4 -0.00058 0.00006 -0.00012
S5 0.00128 -0.00086 -0.00109
S6 -0.00005 0.00107 -0.00071
S7 -0.00135 -0.00124 -0.00023
S8 -0.00151 0.00072 -0.00122
S9 -0.00062 -0.00204 0.00023
S10 -0.00071 -0.00221 0.00181
S11 -0.00123 -0.00163 0.00155
S12 0.00073 0.00070 0.00136
S13 -0.00036 -0.00111 -0.00079
S14 -0.00071 -0.00088 -0.00099
S15 0.00098 0.00087 -0.00001
S16 0.00296 -0.00601 -0.00421
S17 0.00071 -0.00001 -0.00078
S18 -0.01229 0.00457 -0.00657
Cu1 0.00048 -0.00357 0.00050
Cu2 -0.00065 0.00274 0.00099
Ce1 0.00040 0.00217 0.00241
Ce2 -0.00262 0.00371 -0.00071
Ce3 -0.00081 0.00053 0.00012
Ce4 -0.00064 0.00242 0.00235

F1 moved by 0.00000 0.00000 0.01500; energy -61393.505792
F1 -0.18950 0.09622 -0.20429
F2 0.00144 -0.00138 -0.00104
Si1 -0.00058 0.00053 0.00171
Si2 0.00237 -0.00083 -0.00036
Si3 0.00357 -0.00596 -0.00238
Si4 -0.00024 -0.00073 -0.00102
Si5 -0.00205 0.00312 -0.00070
Si6 0.17968 -0.09161 0.19113
S1 0.00823 0.00063 0.01605
S2 0.00119 0.00011 0.00137
S3 0.00508 -0.00384 -0.00272
S4 -0.00121 0.00126 0.00056
S5 0.00052 -0.00049 0.00018
S6 0.00120 0.00010 0.00024
S7 -0.00036 -0.00166 -0.00090
S8 -0.00082 0.00134 -0.00092
S9 -0.00045 -0.00111 0.00056
S10 -0.00060 0.00050 -0.00052
S11 -0.00143 -0.00132 0.00184
S12 0.00053 0.00230 0.00220
S13 -0.00040 -0.00063 0.00006
S14 -0.00053 0.00069 -0.00162
S15 0.00041 0.00178 0.00068
S16 -0.00507 0.00443 0.00213
S17 0.00074 -0.00075 0.00047
S18 0.00135 -0.00096 -0.00369
Cu1 -0.00085 -0.00333 0.00024
Cu2 0.00011 0.00357 0.00037
Ce1 -0.00002 0.00021 0.00076
Ce2 -0.00041 0.00000 0.00142
Ce3 -0.00073 0.00022 -0.00231
Ce4 -0.00115 -0.00242 0.00048

F1 moved by 0.00000 0.00000 -0.01500; energy -61393.505822
F1 0.19868 -0.09970 0.20672
F2 0.00183 -0.00105 -0.00320
Si1 -0.00016 -0.00143 0.00152
Si2 0.00088 0.00184 -0.00137
Si3 -0.00683 0.00503 0.00060
Si4 0.00108 0.00170 0.00424
Si5 -0.00159 0.00087 0.00550
Si6 -0.18836 0.09373 -0.19262
S1 -0.00746 -0.00114 -0.01628
S2 -0.00185 -0.00192 -0.00399
S3 -0.00442 0.00539 0.00028
S4 0.00014 -0.00068 -0.00012
S5 0.00217 -0.00136 -0.00156
S6 -0.00090 0.00211 -0.00181
S7 0.00007 -0.00055 -0.00070
S8 -0.00189 0.00052 -0.00048
S9 -0.00131 -0.00126 0.00231
S10 -0.00051 -0.00046 -0.00021
S11 0.00243 0.00122 -0.00264
S12 0.00124 0.00007 0.00074
S13 0.00084 -0.00059 -0.00236
S14 0.00002 0.00049 -0.00067
S15 0.00118 0.00085 -0.00005
S16 0.00356 -0.00700 -0.00155
S17 0.00077 0.00021 -0.00162
S18 -0.00272 0.00151 0.00273
Cu1 0.00189 -0.00271 0.00176
Cu2 -0.00122 0.00245 0.00164
Ce1 -0.00079 0.00024 0.00049
Ce2 0.00131 0.00036 -0.00087
Ce3 -0.00011 -0.00072 0.00287
Ce4 0.00204 0.00199 0.00072

Si1 moved by 0.01500 0.00000 0.00000; energy -61393.504937
F1 0.00076 -0.00552 -0.00233
F2 0.00099 -0.00193 -0.00145
Si1 -0.32136 0.05172 -0.03125
Si2 0.00556 0.00070 -0.00103
Si3 -0.00297 -0.00094 0.00368
Si4 -0.00146 -0.00163 0.00206
Si5 -0.00549 0.00299 0.00214
Si6 0.00465 0.02482 0.01399
S1 0.00481 -0.00138 -0.00281
S2 -0.00004 -0.00125 -0.00136
S3 0.03824 0.01396 -0.04342
S4 0.00039 -0.00040 0.00279
S5 0.00196 0.00265 -0.00020
S6 -0.00017 0.00166 -0.00085
S7 0.11891 -0.07939 -0.03919
S8 -0.00210 -0.00004 0.00000
S9 -0.00221 -0.00024 0.00185
S10 0.09491 -0.02671 0.08438
S11 0.00136 -0.00030 -0.00235
S12 0.00069 -0.00076 0.00032
S13 0.00044 0.00130 -0.00259
S14 0.03741 0.03436 0.02665
S15 0.00026 0.00106 -0.00039
S16 -0.00252 -0.00017 0.00039
S17 0.00289 0.00124 -0.00093
S18 -0.00445 -0.00509 -0.00225
Cu1 0.00081 -0.00327 0.00123
Cu2 -0.00514 -0.00346 -0.00431
Ce1 -0.00413 -0.00239 0.00075
Ce2 0.04601 0.00936 0.00345
Ce3 0.00084 -0.00120 -0.00139
Ce4 -0.00985 -0.00976 -0.00558

Si1 moved by -0.01500 0.00000 0.00000; energy -61393.504955
F1 -0.00402 0.00800 -0.00191
F2 0.00229 -0.00050 -0.00278
Si1 0.31939 -0.04842 0.03973
Si2 -0.00232 0.00034 -0.00076
Si3 -0.00022 -0.00009 -0.00538
Si4 0.00231 0.00258 0.00116
Si5 0.00179 0.00100 0.00266
Si6 -0.00111 -0.02877 -0.00914
S1 -0.00373 0.00090 0.00322
S2 -0.00062 -0.00055 -0.00124
S3 -0.03876 -0.01361 0.04278
S4 -0.00139 0.00093 -0.00234
S5 0.00072 -0.00448 -0.00115
S6 0.00045 0.00058 -0.00073
S7 -0.11308 0.07168 0.03491
S8 -0.00064 0.00187 -0.00136
S9 0.00044 -0.00213 0.00105
S10 -0.09974 0.02907 -0.09014
S11 -0.00034 0.00025 0.00156
S12 0.00106 0.00311 0.00259
S13 -0.00001 -0.00252 0.00031
S14 -0.03818 -0.03281 -0.02868
S15 0.00135 0.00158 0.00103
S16 0.00093 -0.00237 0.00017
S17 -0.00135 -0.00176 -0.00017
S18 0.00292 0.00557 0.00107
Cu1 0.00028 -0.00276 0.00077
Cu2 0.00409 0.00944 0.00629
Ce1 0.00332 0.00289 0.00042
Ce2 -0.04489 -0.00885 -0.00282
Ce3 -0.00169 0.00063 0.00193
Ce4 0.01076 0.00918 0.00696

Si1 moved by 0.00460 0.01428 0.00000; energy -61393.505440
F1 -0.00106 -0.00424 -0.00126
F2 0.00193 -0.00100 -0.00076
Si1 -0.05206 -0.25105 -0.03733
Si2 0.00383 -0.00252 -0.00248
Si3 -0.00472 0.00613 -0.00065
Si4 -0.00217 0.00198 0.00314
Si5 -0.00339 0.00447 -0.00018
Si6 0.01091 0.02736 0.00342
S1 0.00284 -0.00635 -0.00208
S2 -0.00066 -0.00349 -0.00201
S3 0.02487 0.03353 -0.03552
S4 -0.00014 -0.00001 0.00208
S5 0.00281 -0.00109 0.00012
S6 0.00039 0.00061 -0.00076
S7 -0.02949 0.05183 0.01825
S8 -0.00360 0.00427 -0.00035
S9 -0.00145 0.00255 0.00254
S10 0.00194 0.02641 -0.00977
S11 0.00154 -0.00132 -0.00330
S12 -0.00107 -0.00160 0.00299
S13 0.00075 0.00000 -0.00151
S14 0.04236 0.12207 0.07140
S15 0.00076 0.00262 0.00073
S16 -0.00052 -0.00199 0.00185
S17 0.00090 -0.00025 -0.00096
S18 -0.00375 -0.00543 -0.00225
Cu1 0.00052 -0.00305 0.00078
Cu2 -0.00064 0.00655 0.00452
Ce1 -0.00424 -0.00957 0.00440
Ce2 0.01963 -0.01961 -0.00096
Ce3 0.00096 -0.00049 -0.00095
Ce4 -0.00797 0.02267 -0.01312

Si1 moved by -0.00460 -0.01428 0.00000; energy -61393.505488
F1 -0.00219 0.00665 -0.00299
F2 0.00134 -0.00144 -0.00348
Si1 0.04915 0.24444 0.03139
Si2 -0.00060 0.00352 0.00072
Si3 0.00160 -0.00713 -0.00106
Si4 0.00299 -0.00103 0.00011
Si5 -0.00026 -0.00043 0.00498
Si6 -0.00743 -0.03134 0.00170
S1 -0.00184 0.00582 0.00250
S2 0.00000 0.00168 -0.00059
S3 -0.02616 -0.03321 0.03532
S4 -0.00089 0.00056 -0.00166
S5 -0.00013 -0.00077 -0.00148
S6 -0.00011 0.00162 -0.00082
S7 0.02977 -0.05366 -0.01992
S8 0.00083 -0.00234 -0.00104
S9 -0.00028 -0.00493 0.00033
S10 -0.00224 -0.02687 0.01001
S11 -0.00052 0.00125 0.00248
S12 0.00278 0.00397 -0.00004
S13 -0.00031 -0.00120 -0.00080
S14 -0.03996 -0.11382 -0.06791
S15 0.00085 0.00003 -0.00008
S16 -0.00108 -0.00052 -0.00128
S17 0.00060 -0.00031 -0.00020
S18 0.00221 0.00587 0.00104
Cu1 0.00057 -0.00299 0.00122
Cu2 -0.00040 -0.00046 -0.00247
Ce1 0.00342 0.00998 -0.00307
Ce2 -0.01859 0.01985 0.00141
Ce3 -0.00178 -0.00007 0.00149
Ce4 0.00866 -0.02272 0.01423

Si1 moved by 0.00000 0.00000 0.01500; energy -61393.505383
F1 -0.00376 0.00711 -0.00203
F2 0.00203 -0.00236 -0.00474
Si1 -0.03275 -0.02656 -0.26373
Si2 0.00130 0.00187 0.00395
Si3 0.00041 -0.00395 -0.00300
Si4 -0.00003 -0.00096 0.00377
Si5 -0.00059 0.00354 0.00744
Si6 0.00616 -0.02926 -0.01043
S1 -0.00056 0.00360 0.00402
S2 -0.00054 -0.00075 -0.00201
S3 -0.04017 -0.02027 0.06586
S4 -0.00187 0.00117 -0.00178
S5 0.00217 0.00075 -0.00064
S6 -0.00005 0.00184 -0.00152
S7 -0.02872 0.02997 0.03532
S8 -0.00107 -0.00098 -0.00150
S9 0.00023 -0.00219 -0.00015
S10 0.07579 -0.02811 0.11171
S11 0.00101 0.00022 -0.00038
S12 -0.00165 0.00453 0.00502
S13 0.00063 -0.00062 -0.00315
S14 0.02334 0.06498 0.07048
S15 0.00090 0.00090 -0.00126
S16 -0.00239 0.00272 0.00399
S17 -0.00005 0.00004 -0.00334
S18 0.00357 0.00735 0.00386
Cu1 0.00054 -0.00354 0.00121
Cu2 -0.00283 0.00544 0.00358
Ce1 0.00004 0.00166 0.01210
Ce2 0.00913 -0.00401 -0.02264
Ce3 0.00018 -0.00033 0.00363
Ce4 -0.01045 -0.01379 -0.01361

Si1 moved by 0.00000 0.00000 -0.01500; energy -61393.505339
F1 0.00050 -0.00466 -0.00222
F2 0.00124 -0.00008 0.00051
Si1 0.03846 0.02265 0.26633
Si2 0.00199 -0.00081 -0.00569
Si3 -0.00366 0.00294 0.00127
Si4 0.00087 0.00193 -0.00055
Si5 -0.00308 0.00048 -0.00265
Si6 -0.00245 0.02522 0.01527
S1 0.00161 -0.00413 -0.00358
S2 -0.00013 -0.00106 -0.00059
S3 0.03808 0.01992 -0.06609
S4 0.00083 -0.00063 0.00223
S5 0.00056 -0.00261 -0.00074
S6 0.00032 0.00041 -0.00005
S7 0.02852 -0.03231 -0.03639
S8 -0.00168 0.00282 0.00004
S9 -0.00207 -0.00019 0.00303
S10 -0.08183 0.03044 -0.11610
S11 -0.00003 -0.00027 -0.00044
S12 0.00345 -0.00211 -0.00213
S13 -0.00021 -0.00061 0.00085
S14 -0.02252 -0.06072 -0.07172
S15 0.00069 0.00174 0.00190
S16 0.00086 -0.00531 -0.00343
S17 0.00156 -0.00059 0.00217
S18 -0.00510 -0.00678 -0.00504
Cu1 0.00055 -0.00250 0.00079
Cu2 0.00173 0.00060 -0.00152
Ce1 -0.00086 -0.00119 -0.01083
Ce2 -0.00846 0.00433 0.02340
Ce3 -0.00097 -0.00024 -0.00298
Ce4 0.01123 0.01331 0.01496

Si2 moved by 0.01500 0.00000 0.00000; energy -61393.505208
F1 -0.00173 0.00158 -0.00138
F2 0.00386 -0.00343 -0.00733
Si1 0.00356 0.00060 0.00131
Si2 -0.28705 -0.02236 0.03119
Si3 -0.00409 -0.00174 -0.00134
Si4 -0.00096 -0.00240 -0.00040
Si5 0.00567 0.00082 0.03376
Si6 -0.00086 -0.00505 0.00040
S1 0.00101 0.00072 0.00020
S2 -0.00071 0.00484 -0.00594
S3 0.00029 0.00066 -0.00115
S4 0.05289 -0.05475 -0.00821
S5 0.00134 -0.00043 -0.00052
S6 0.00382 0.00162 -0.00297
S7 -0.00169 -0.00113 -0.00293
S8 0.08047 0.03953 0.06464
S9 0.05855 0.06192 -0.02879
S10 -0.00066 -0.00059 -0.00012
S11 -0.00078 0.00201 -0.00034
S12 0.00078 0.00391 0.00192
S13 0.00010 -0.00091 -0.00138
S14 -0.00194 0.00187 -0.00250
S15 0.05998 -0.01023 -0.07374
S16 0.00028 -0.00094 0.00210
S17 -0.00424 -0.00088 -0.00424
S18 0.00250 -0.00099 -0.00089
Cu1 -0.00649 0.00194 -0.00152
Cu2 -0.00035 0.00342 0.00148
Ce1 0.05050 -0.00120 -0.00267
Ce2 -0.00836 -0.00857 -0.00039
Ce3 -0.00751 -0.00890 0.00847
Ce4 0.00181 -0.00092 0.00330

Si2 moved by -0.01500 0.00000 0.00000; energy -61393.505158
F1 -0.00156 0.00085 -0.00287
F2 -0.00061 0.00101 0.00308
Si1 -0.00434 -0.00152 0.00198
Si2 0.29047 0.02605 -0.03083
Si3 0.00090 0.00074 -0.00037
Si4 0.00181 0.00336 0.00363
Si5 -0.00923 0.00314 -0.02903
Si6 0.00460 0.00105 0.00442
S1 0.00000 -0.00124 0.00024
S2 0.00003 -0.00665 0.00334
S3 0.00031 0.00109 -0.00144
S4 -0.05177 0.05187 0.00916
S5 0.00134 -0.00140 -0.00087
S6 -0.00352 0.00067 0.00140
S7 0.00141 -0.00108 0.00131
S8 -0.08575 -0.03981 -0.06979
S9 -0.05972 -0.06202 0.03056
S10 -0.00045 0.00064 -0.00064
S11 0.00184 -0.00205 -0.00048
S12 0.00099 -0.00153 0.00100
S13 0.00035 -0.00031 -0.00093
S14 0.00144 -0.00069 0.00023
S15 -0.05862 0.01338 0.07666
S16 -0.00187 -0.00157 -0.00154
S17 0.00580 0.00040 0.00311
S18 -0.00405 0.00157 -0.00022
Cu1 0.00757 -0.00799 0.00351
Cu2 -0.00073 0.00262 0.00053
Ce1 -0.05166 0.00178 0.00389
Ce2 0.00932 0.00893 0.00100
Ce3 0.00666 0.00826 -0.00794
Ce4 -0.00095 0.00046 -0.00204

Si2 moved by 0.00460 0.01428 0.00000; energy -61393.505198
F1 -0.00171 0.00116 -0.00316
F2 0.00095 -0.00112 0.00153
Si1 0.00099 -0.00322 0.00282
Si2 -0.11303 -0.26733 -0.01263
Si3 -0.00354 0.00008 -0.00240
Si4 -0.00039 0.00635 0.00432
Si5 -0.00397 0.01070 -0.01729
Si6 -0.00002 -0.00309 0.00512
S1 0.00135 -0.00031 0.00009
S2 0.00030 -0.00449 -0.00093
S3 0.00050 0.00390 -0.00235
S4 -0.03329 0.05245 -0.00054
S5 0.00060 -0.00184 -0.00039
S6 0.00012 -0.00337 -0.00152
S7 0.00060 -0.00021 -0.00169
S8 0.05944 0.05398 0.05789
S9 0.07353 0.13820 -0.05667
S10 -0.00105 0.00087 -0.00042
S11 0.00127 -0.00084 -0.00296
S12 0.00157 0.00172 0.00200
S13 -0.00187 -0.00287 -0.00350
S14 -0.00261 0.00380 -0.00202
S15 0.00400 0.02462 0.01236
S16 -0.00020 -0.00153 0.00265
S17 0.00680 0.00032 0.00523
S18 -0.00059 -0.00088 -0.00131
Cu1 0.00319 0.00630 0.00385
Cu2 -0.00048 0.00421 0.00076
Ce1 0.01997 -0.02190 -0.00006
Ce2 -0.00925 -0.01123 -0.00754
Ce3 -0.00496 0.01455 0.01689
Ce4 0.00176 0.00104 0.00190

Si2 moved by -0.00460 -0.01428 0.00000; energy -61393.505210
F1 -0.00158 0.00127 -0.00109
F2 0.00232 -0.00132 -0.00575
Si1 -0.00177 0.00226 0.00047
Si2 0.11017 0.26171 0.01937
Si3 0.00033 -0.00108 0.00066
Si4 0.00127 -0.00539 -0.00104
Si5 0.00032 -0.00675 0.02194
Si6 0.00372 -0.00093 -0.00030
S1 -0.00034 -0.00021 0.00035
S2 -0.00099 0.00263 -0.00165
S3 0.00011 -0.00207 -0.00023
S4 0.03410 -0.05322 0.00135
S5 0.00209 0.00000 -0.00098
S6 0.00013 0.00558 -0.00006
S7 -0.00088 -0.00199 0.00006
S8 -0.06447 -0.05252 -0.06202
S9 -0.06946 -0.13180 0.05455
S10 -0.00007 -0.00080 -0.00034
S11 -0.00022 0.00079 0.00213
S12 0.00022 0.00066 0.00094
S13 0.00226 0.00166 0.00114
S14 0.00212 -0.00264 -0.00023
S15 -0.00180 -0.02237 -0.01297
S16 -0.00140 -0.00101 -0.00204
S17 -0.00526 -0.00082 -0.00638
S18 -0.00092 0.00138 0.00012
Cu1 -0.00207 -0.01225 -0.00181
Cu2 -0.00060 0.00183 0.00125
Ce1 -0.02062 0.02228 0.00129
Ce2 0.01016 0.01153 0.00799
Ce3 0.00402 -0.01494 -0.01608
Ce4 -0.00090 -0.00148 -0.00064

Si2 moved by 0.00000 0.00000 0.01500; energy -61393.504799
F1 -0.00223 0.00031 -0.00162
F2 -0.00037 0.00164 -0.00358
Si1 -0.00052 -0.00209 0.00646
Si2 0.03779 -0.02760 -0.34017
Si3 -0.00112 0.00094 0.00193
Si4 -0.00411 0.00173 -0.00052
Si5 0.00821 -0.00874 0.00003
Si6 0.00119 0.00087 0.00295
S1 0.00143 -0.00149 -0.00175
S2 0.00100 -0.00020 -0.00009
S3 -0.00118 0.00119 -0.00290
S4 -0.00577 -0.00204 0.02339
S5 0.00066 -0.00105 -0.00315
S6 0.00105 0.00050 0.00181
S7 0.00039 -0.00188 -0.00189
S8 0.06151 0.04225 0.09604
S9 -0.02667 -0.04957 0.05259
S10 -0.00023 0.00057 -0.00206
S11 0.00365 -0.00233 0.00307
S12 0.00093 0.00076 -0.00192
S13 0.00215 -0.00254 0.00319
S14 -0.00183 0.00230 -0.00408
S15 -0.07353 0.03036 0.18155
S16 -0.00087 -0.00022 -0.00106
S17 0.00201 -0.00042 0.00246
S18 0.00087 -0.00181 -0.00107
Cu1 -0.00451 0.00447 -0.00118
Cu2 -0.00118 0.00264 0.00250
Ce1 -0.01002 -0.00126 -0.02669
Ce2 -0.00070 -0.00681 0.01651
Ce3 0.01159 0.02020 -0.00532
Ce4 0.00044 -0.00066 0.00461

Si2 moved by 0.00000 0.00000 -0.01500; energy -61393.504858
F1 -0.00106 0.00213 -0.00263
F2 0.00361 -0.00405 -0.00060
Si1 -0.00025 0.00118 -0.00317
Si2 -0.02415 0.02626 0.33187
Si3 -0.00208 -0.00196 -0.00364
Si4 0.00495 -0.00075 0.00376
Si5 -0.01177 0.01263 0.00455
Si6 0.00250 -0.00491 0.00185
S1 -0.00041 0.00098 0.00219
S2 -0.00167 -0.00165 -0.00247
S3 0.00179 0.00055 0.00031
S4 0.00423 0.00314 -0.02289
S5 0.00202 -0.00079 0.00178
S6 -0.00080 0.00177 -0.00339
S7 -0.00068 -0.00034 0.00027
S8 -0.06866 -0.04301 -0.10099
S9 0.02563 0.04832 -0.04957
S10 -0.00088 -0.00052 0.00130
S11 -0.00259 0.00223 -0.00383
S12 0.00086 0.00163 0.00484
S13 -0.00176 0.00131 -0.00553
S14 0.00135 -0.00114 0.00180
S15 0.06869 -0.02432 -0.17063
S16 -0.00072 -0.00231 0.00164
S17 -0.00041 -0.00008 -0.00356
S18 -0.00238 0.00236 -0.00009
Cu1 0.00564 -0.01050 0.00320
Cu2 0.00009 0.00339 -0.00049
Ce1 0.00929 0.00168 0.02785
Ce2 0.00164 0.00729 -0.01619
Ce3 -0.01243 -0.02073 0.00585
Ce4 0.00041 0.00022 -0.00334

Si5 moved by 0.01500 0.00000 0.00000; energy -61393.503521
F1 -0.00146 0.00084 -0.00234
F2 0.23324 -0.10233 -0.17886
Si1 -0.00406 -0.00092 0.00290
Si2 0.00917 -0.00416 0.00907
Si3 -0.00435 -0.00159 -0.00018
Si4 0.00341 0.00917 -0.00264
Si5 -0.50915 0.02243 0.13141
Si6 0.00211 -0.00021 0.00387
S1 0.00089 -0.00087 -0.00055
S2 0.02115 -0.00264 0.00245
S3 0.00234 0.00251 -0.00403
S4 0.01966 -0.00472 0.01663
S5 0.00111 0.00117 -0.00247
S6 -0.00213 -0.00149 -0.00109
S7 -0.00122 -0.00127 -0.00297
S8 -0.00100 -0.00065 0.00035
S9 -0.00062 0.00042 0.00108
S10 0.00099 0.00059 -0.00137
S11 -0.00142 -0.00162 -0.00153
S12 0.00191 -0.00011 0.00379
S13 0.00273 0.00013 0.00130
S14 0.00037 0.00031 -0.00023
S15 -0.00174 0.00350 -0.00115
S16 -0.00034 -0.00161 0.00011
S17 0.22397 0.07700 0.03438
S18 -0.00070 -0.00028 -0.00123
Cu1 0.00140 -0.00281 0.00189
Cu2 0.00733 -0.00059 0.00693
Ce1 -0.00196 0.01039 -0.01618
Ce2 0.00201 0.00103 -0.00098
Ce3 -0.00556 -0.00240 0.00044
Ce4 0.00191 0.00078 0.00123

Si5 moved by -0.01500 0.00000 0.00000; energy -61393.503593
F1 -0.00182 0.00160 -0.00189
F2 -0.24148 0.10809 0.18931
Si1 0.00323 0.00002 0.00041
Si2 -0.00572 0.00513 -0.01091
Si3 0.00110 0.00058 -0.00149
Si4 -0.00234 -0.00824 0.00597
Si5 0.50207 -0.03459 -0.14328
Si6 0.00157 -0.00381 0.00094
S1 0.00014 0.00035 0.00095
S2 -0.02187 0.00190 -0.00522
S3 -0.00170 -0.00074 0.00144
S4 -0.02056 0.00524 -0.01574
S5 0.00157 -0.00298 0.00105
S6 0.00239 0.00383 -0.00048
S7 0.00093 -0.00095 0.00133
S8 -0.00178 0.00251 -0.00172
S9 -0.00115 -0.00273 0.00179
S10 -0.00208 -0.00055 0.00058
S11 0.00243 0.00153 0.00069
S12 -0.00011 0.00249 -0.00086
S13 -0.00233 -0.00139 -0.00360
S14 -0.00086 0.00086 -0.00207
S15 0.00337 -0.00088 0.00180
S16 -0.00126 -0.00091 0.00044
S17 -0.20799 -0.07068 -0.03367
S18 -0.00081 0.00080 0.00005
Cu1 -0.00028 -0.00319 0.00012
Cu2 -0.00832 0.00662 -0.00489
Ce1 0.00111 -0.00982 0.01729
Ce2 -0.00106 -0.00065 0.00153
Ce3 0.00467 0.00179 0.00013
Ce4 -0.00102 -0.00122 0.00003

Si5 moved by 0.00460 0.01428 0.00000; energy -61393.505098
F1 -0.00176 0.00179 -0.00112
F2 -0.02162 0.04074 0.02872
Si1 -0.00057 0.00153 0.00350
Si2 0.00283 0.00808 -0.00801
Si3 -0.00536 -0.00098 -0.00338
Si4 0.02675 0.02409 0.02620
Si5 -0.13391 -0.27200 -0.00590
Si6 0.00363 -0.00399 -0.00079
S1 -0.00029 0.00099 0.00093
S2 0.00547 0.10991 -0.03206
S3 0.00056 0.00123 -0.00133
S4 -0.00348 0.01752 -0.00721
S5 0.00179 0.00178 -0.00098
S6 -0.00717 0.00150 -0.00398
S7 -0.00081 -0.00200 -0.00249
S8 0.00013 -0.00120 0.00102
S9 -0.00108 -0.00164 0.00107
S10 -0.00092 -0.00165 -0.00119
S11 -0.00049 -0.01012 -0.00813
S12 0.00395 -0.00217 0.00642
S13 -0.00349 -0.01012 -0.00200
S14 -0.00059 -0.00184 -0.00106
S15 0.00186 -0.00334 -0.00066
S16 -0.00056 -0.00228 0.00092
S17 0.14042 0.07061 0.01997
S18 -0.00059 0.00179 0.00098
Cu1 -0.00166 -0.00495 0.00055
Cu2 0.00056 -0.00230 0.00772
Ce1 0.00151 0.01817 -0.01065
Ce2 0.00057 0.00421 -0.00002
Ce3 -0.01137 0.01135 0.00216
Ce4 0.00569 0.00529 -0.00919

Si5 moved by -0.00460 -0.01428 0.00000; energy -61393.505012
F1 -0.00152 0.00063 -0.00312
F2 0.02697 -0.04527 -0.03493
Si1 -0.00024 -0.00248 -0.00018
Si2 0.00049 -0.00723 0.00621
Si3 0.00212 -0.00003 0.00172
Si4 -0.02604 -0.02352 -0.02302
Si5 0.12166 0.28834 0.00918
Si6 0.00004 -0.00002 0.00560
S1 0.00131 -0.00153 -0.00054
S2 -0.00631 -0.12222 0.03152
S3 0.00009 0.00055 -0.00130
S4 0.00250 -0.01719 0.00843
S5 0.00088 -0.00353 -0.00046
S6 0.00751 0.00079 0.00241
S7 0.00050 -0.00020 0.00088
S8 -0.00292 0.00308 -0.00242
S9 -0.00069 -0.00069 0.00182
S10 -0.00019 0.00172 0.00040
S11 0.00152 0.01017 0.00739
S12 -0.00216 0.00455 -0.00349
S13 0.00383 0.00881 -0.00032
S14 0.00009 0.00304 -0.00123
S15 -0.00026 0.00606 0.00134
S16 -0.00102 -0.00024 -0.00037
S17 -0.13220 -0.07027 -0.02023
S18 -0.00092 -0.00127 -0.00214
Cu1 0.00277 -0.00106 0.00147
Cu2 -0.00157 0.00836 -0.00579
Ce1 -0.00232 -0.01769 0.01175
Ce2 0.00038 -0.00385 0.00053
Ce3 0.01051 -0.01202 -0.00159
Ce4 -0.00482 -0.00578 0.01050

Si5 moved by 0.00000 0.00000 0.01500; energy -61393.504445
F1 -0.00215 0.00064 -0.00523
F2 -0.18694 0.09573 0.19293
Si1 -0.00066 -0.00309 0.00670
Si2 0.03291 -0.03009 -0.00322
Si3 0.00045 -0.00403 -0.00035
Si4 -0.01116 0.00329 -0.01115
Si5 0.14357 -0.05469 -0.38859
Si6 0.00035 0.00185 0.01124
S1 0.00073 -0.00026 -0.00046
S2 0.00497 -0.02164 0.02950
S3 0.00155 0.00180 -0.00476
S4 0.01493 -0.00693 0.14221
S5 0.00153 -0.00022 -0.00154
S6 0.00027 -0.00184 0.00170
S7 0.00090 -0.00165 -0.00101
S8 -0.00963 0.00429 -0.00419
S9 -0.00287 0.00797 -0.00014
S10 -0.00186 0.00038 -0.00275
S11 0.00017 0.00309 0.00491
S12 0.00196 0.00141 0.00216
S13 0.00219 0.00300 0.00099
S14 -0.00126 0.00162 -0.00325
S15 -0.00623 0.00462 0.00620
S16 -0.00183 0.00015 -0.00128
S17 0.01957 0.00299 0.02877
S18 -0.00051 -0.00159 -0.00362
Cu1 0.00495 0.00044 0.00354
Cu2 0.00090 0.00375 0.00332
Ce1 -0.01088 -0.00794 -0.00676
Ce2 -0.00021 -0.00047 0.00614
Ce3 0.00309 -0.00161 -0.00384
Ce4 0.00118 -0.00097 0.00186

Si5 moved by 0.00000 0.00000 -0.01500; energy -61393.504345
F1 -0.00113 0.00179 0.00098
F2 0.17781 -0.09205 -0.19091
Si1 -0.00014 0.00216 -0.00339
Si2 -0.02988 0.03133 0.00130
Si3 -0.00357 0.00295 -0.00145
Si4 0.01198 -0.00234 0.01457
Si5 -0.13071 0.04960 0.39917
Si6 0.00328 -0.00580 -0.00637
S1 0.00024 -0.00022 0.00087
S2 -0.00564 0.02042 -0.03257
S3 -0.00088 -0.00003 0.00213
S4 -0.01839 0.01021 -0.15282
S5 0.00116 -0.00165 0.00021
S6 0.00001 0.00411 -0.00333
S7 -0.00119 -0.00058 -0.00061
S8 0.00689 -0.00244 0.00283
S9 0.00112 -0.01038 0.00303
S10 0.00073 -0.00034 0.00197
S11 0.00087 -0.00313 -0.00573
S12 -0.00018 0.00098 0.00081
S13 -0.00179 -0.00426 -0.00335
S14 0.00076 -0.00044 0.00097
S15 0.00789 -0.00205 -0.00561
S16 0.00021 -0.00265 0.00185
S17 -0.01961 -0.00403 -0.03033
S18 -0.00098 0.00213 0.00245
Cu1 -0.00386 -0.00648 -0.00153
Cu2 -0.00198 0.00230 -0.00142
Ce1 0.01010 0.00845 0.00808
Ce2 0.00115 0.00083 -0.00561
Ce3 -0.00396 0.00110 0.00445
Ce4 -0.00033 0.00051 -0.00065

S1 moved by 0.01500 0.00000 0.00000; energy -61393.506442
F1 -0.00411 0.00135 0.00570
F2 0.00194 -0.00125 -0.00147
Si1 0.00388 0.00065 0.00053
Si2 0.00211 0.00125 0.00005
Si3 0.05162 -0.05446 0.00384
Si4 0.00130 0.00060 0.00298
Si5 -0.00144 0.00104 0.00268
Si6 0.02196 -0.01166 -0.01447
S1 -0.12175 0.07010 0.03677
S2 -0.00158 -0.00036 0.00074
S3 -0.00200 -0.00246 -0.00522
S4 -0.00073 0.00033 -0.00021
S5 0.01568 -0.00951 -0.01090
S6 0.00022 0.00180 -0.00293
S7 0.00450 0.00598 0.00161
S8 -0.00160 0.00041 -0.00144
S9 -0.00080 -0.00200 0.00144
S10 0.00030 0.00227 -0.00087
S11 0.00029 -0.00007 -0.00080
S12 -0.00070 -0.00143 0.00096
S13 0.00071 -0.00133 -0.00197
S14 -0.00104 0.00025 -0.00124
S15 0.00069 0.00110 -0.00012
S16 0.00937 -0.01379 0.00421
S17 0.00066 0.00070 -0.00183
S18 0.01561 -0.00013 -0.02165
Cu1 0.00051 -0.00130 0.00269
Cu2 -0.00162 0.00378 0.00003
Ce1 -0.00047 0.00083 0.00230
Ce2 0.00072 0.00369 -0.00033
Ce3 -0.00003 -0.00002 0.00218
Ce4 0.00580 0.00368 -0.00324

S1 moved by -0.01500 0.00000 0.00000; energy -61393.506433
F1 0.00082 0.00107 -0.00998
F2 0.00132 -0.00117 -0.00281
Si1 -0.00466 -0.00151 0.00269
Si2 0.00111 -0.00020 -0.00180
Si3 -0.05303 0.05005 -0.00614
Si4 -0.00048 0.00038 0.00028
Si5 -0.00219 0.00296 0.00219
Si6 -0.01825 0.00757 0.01876
S1 0.12126 -0.06614 -0.03547
S2 0.00092 -0.00145 -0.00330
S3 0.00271 0.00411 0.00257
S4 -0.00031 0.00021 0.00064
S5 -0.01275 0.00754 0.00921
S6 0.00006 0.00045 0.00134
S7 -0.00468 -0.00804 -0.00316
S8 -0.00111 0.00146 0.00005
S9 -0.00097 -0.00039 0.00144
S10 -0.00141 -0.00228 0.00012
S11 0.00073 0.00002 0.00000
S12 0.00250 0.00375 0.00198
S13 -0.00028 0.00012 -0.00035
S14 0.00055 0.00091 -0.00104
S15 0.00091 0.00153 0.00075
S16 -0.01089 0.01110 -0.00353
S17 0.00085 -0.00124 0.00065
S18 -0.01740 0.00058 0.02088
Cu1 0.00056 -0.00474 -0.00068
Cu2 0.00051 0.00223 0.00195
Ce1 -0.00033 -0.00037 -0.00106
Ce2 0.00020 -0.00330 0.00085
Ce3 -0.00079 -0.00050 -0.00155
Ce4 -0.00549 -0.00466 0.00455

S1 moved by 0.00460 0.01428 0.00000; energy -61393.506678
F1 -0.00222 -0.00212 0.00109
F2 0.00165 -0.00099 -0.00285
Si1 -0.00016 -0.00585 0.00501
Si2 0.00269 0.00039 -0.00178
Si3 -0.03541 0.05211 0.00290
Si4 0.00007 0.00044 0.00119
Si5 -0.00230 0.00314 0.00247
Si6 0.00328 0.01397 0.00499
S1 0.02748 -0.10255 -0.02610
S2 0.00056 -0.00090 0.00353
S3 -0.00235 0.01104 0.00741
S4 -0.00052 0.00026 0.00032
S5 0.00071 -0.00463 -0.00101
S6 0.00005 0.00061 -0.00008
S7 0.00908 0.00936 0.00242
S8 -0.00125 0.00051 -0.00070
S9 -0.00180 0.00005 0.00289
S10 -0.00033 0.00536 -0.00194
S11 0.00062 0.00019 -0.00002
S12 -0.00353 0.01337 0.00792
S13 0.00035 -0.00052 -0.00049
S14 -0.00072 0.00307 -0.00271
S15 0.00057 0.00175 0.00127
S16 -0.00630 0.00147 -0.00207
S17 0.00171 0.00058 -0.00240
S18 0.00274 -0.00569 -0.00374
Cu1 0.00043 -0.00283 0.00199
Cu2 -0.00399 0.00302 0.00139
Ce1 -0.00151 -0.00124 -0.00079
Ce2 0.00102 -0.00528 0.00247
Ce3 0.00029 0.00029 -0.00239
Ce4 0.00908 0.01159 -0.00016

S1 moved by -0.00460 -0.01428 0.00000; energy -61393.506674
F1 -0.00107 0.00451 -0.00540
F2 0.00161 -0.00144 -0.00141
Si1 -0.00062 0.00495 -0.00170
Si2 0.00053 0.00065 0.00001
Si3 0.03398 -0.05419 -0.00511
Si4 0.00080 0.00053 0.00207
Si5 -0.00137 0.00083 0.00236
Si6 0.00045 -0.01790 -0.00110
S1 -0.02768 0.10369 0.02816
S2 -0.00126 -0.00091 -0.00621
S3 0.00294 -0.00913 -0.00982
S4 -0.00052 0.00029 0.00011
S5 0.00190 0.00290 -0.00028
S6 0.00023 0.00162 -0.00153
S7 -0.00910 -0.01130 -0.00392
S8 -0.00147 0.00134 -0.00068
S9 0.00003 -0.00242 0.00002
S10 -0.00079 -0.00533 0.00118
S11 0.00042 -0.00024 -0.00079
S12 0.00534 -0.01124 -0.00517
S13 0.00010 -0.00068 -0.00182
S14 0.00023 -0.00190 0.00044
S15 0.00103 0.00088 -0.00064
S16 0.00471 -0.00388 0.00263
S17 -0.00020 -0.00113 0.00124
S18 -0.00416 0.00612 0.00239
Cu1 0.00065 -0.00317 0.00005
Cu2 0.00296 0.00299 0.00057
Ce1 0.00067 0.00170 0.00199
Ce2 -0.00009 0.00558 -0.00196
Ce3 -0.00115 -0.00085 0.00294
Ce4 -0.00912 -0.01290 0.00139

S1 moved by 0.00000 0.00000 0.01500; energy -61393.505599
F1 -0.00074 0.00299 0.01440
F2 0.00181 -0.00163 -0.00178
Si1 -0.00344 -0.00193 0.00548
Si2 0.00159 0.00038 -0.00286
Si3 0.00700 -0.00211 0.02221
Si4 -0.00214 -0.00067 -0.00041
Si5 -0.00257 0.00304 0.00170
Si6 -0.01545 0.01281 0.15523
S1 0.03798 -0.04204 -0.23538
S2 0.00446 0.00378 0.01165
S3 -0.00073 0.00797 0.00139
S4 -0.00009 0.00002 0.00106
S5 -0.01668 0.00718 0.00405
S6 0.00098 0.00045 0.00091
S7 -0.00009 -0.00172 -0.00281
S8 -0.00140 0.00190 0.00097
S9 -0.00125 -0.00052 0.00295
S10 -0.00012 0.00152 -0.00175
S11 0.00030 0.00114 0.00119
S12 -0.00168 0.01366 0.00077
S13 -0.00013 0.00031 0.00051
S14 0.00063 0.00148 -0.00280
S15 0.00054 0.00177 0.00153
S16 0.00641 -0.00875 -0.00177
S17 0.00034 -0.00282 0.00313
S18 -0.01830 0.00342 0.01412
Cu1 -0.00063 -0.00453 -0.00164
Cu2 0.00280 0.00438 -0.00071
Ce1 -0.00061 -0.00043 -0.00214
Ce2 0.00344 0.00050 0.00359
Ce3 -0.00018 -0.00084 -0.00347
Ce4 -0.00206 -0.00069 0.01065

S1 moved by 0.00000 0.00000 -0.01500; energy -61393.505649
F1 -0.00242 -0.00052 -0.01794
F2 0.00144 -0.00081 -0.00246
Si1 0.00259 0.00093 -0.00212
Si2 0.00163 0.00065 0.00108
Si3 -0.01036 0.00148 -0.02406
Si4 0.00298 0.00162 0.00360
Si5 -0.00106 0.00102 0.00303
Si6 0.01696 -0.01414 -0.13980
S1 -0.03421 0.03829 0.22458
S2 -0.00526 -0.00573 -0.01462
S3 0.00134 -0.00595 -0.00385
S4 -0.00094 0.00052 -0.00061
S5 0.01953 -0.00905 -0.00538
S6 -0.00071 0.00178 -0.00249
S7 -0.00021 -0.00051 0.00117
S8 -0.00131 -0.00003 -0.00233
S9 -0.00052 -0.00183 -0.00005
S10 -0.00099 -0.00140 0.00096
S11 0.00074 -0.00120 -0.00199
S12 0.00341 -0.01126 0.00226
S13 0.00057 -0.00150 -0.00281
S14 -0.00112 -0.00026 0.00049
S15 0.00106 0.00088 -0.00086
S16 -0.00801 0.00624 0.00230
S17 0.00119 0.00232 -0.00437
S18 0.01633 -0.00290 -0.01497
Cu1 0.00171 -0.00152 0.00361
Cu2 -0.00393 0.00163 0.00275
Ce1 -0.00023 0.00087 0.00333
Ce2 -0.00248 -0.00020 -0.00306
Ce3 -0.00065 0.00028 0.00395
Ce4 0.00294 0.00031 -0.00933

S2 moved by 0.01500 0.00000 0.00000; energy -61393.506624
F1 -0.00128 0.00099 -0.00059
F2 0.00016 -0.01520 -0.00683
Si1 -0.00011 -0.00091 0.00143
Si2 0.00123 0.00133 0.00045
Si3 -0.00162 -0.00030 0.00062
Si4 0.03853 0.01409 0.03973
Si5 0.01980 0.00082 0.00770
Si6 0.00386 -0.00243 0.00117
S1 -0.00078 0.00111 0.00507
S2 -0.09621 -0.01377 -0.05192
S3 0.00000 0.00110 -0.00094
S4 -0.00287 -0.00179 0.00126
S5 0.00799 -0.00018 -0.00144
S6 0.01602 0.00407 0.00833
S7 -0.00012 -0.00095 -0.00064
S8 -0.00157 0.00087 -0.00109
S9 -0.00083 -0.00142 0.00009
S10 -0.00064 0.00032 -0.00033
S11 -0.00287 -0.00047 -0.00128
S12 0.00155 -0.00083 0.00270
S13 0.00491 0.00916 0.00054
S14 -0.00036 0.00099 -0.00130
S15 0.00142 0.00101 -0.00066
S16 -0.00065 -0.00127 0.00010
S17 0.00459 0.01540 -0.00388
S18 -0.00130 -0.00010 -0.00061
Cu1 0.00140 -0.00201 0.00081
Cu2 -0.00128 0.00326 0.00055
Ce1 0.00060 -0.00182 0.00306
Ce2 0.00053 -0.00023 0.00023
Ce3 0.00843 -0.00987 -0.00390
Ce4 0.00145 -0.00096 0.00159

S2 moved by -0.01500 0.00000 0.00000; energy -61393.506633
F1 -0.00200 0.00145 -0.00363
F2 0.00323 0.01263 0.00268
Si1 -0.00069 -0.00002 0.00186
Si2 0.00195 -0.00026 -0.00222
Si3 -0.00159 -0.00071 -0.00236
Si4 -0.03849 -0.01474 -0.03849
Si5 -0.02322 0.00228 -0.00288
Si6 -0.00018 -0.00162 0.00362
S1 0.00172 -0.00162 -0.00465
S2 0.09581 0.01504 0.05153
S3 0.00064 0.00068 -0.00165
S4 0.00185 0.00228 -0.00081
S5 -0.00535 -0.00170 0.00019
S6 -0.01594 -0.00180 -0.01017
S7 -0.00018 -0.00128 -0.00097
S8 -0.00114 0.00100 -0.00027
S9 -0.00094 -0.00097 0.00279
S10 -0.00046 -0.00025 -0.00042
S11 0.00387 0.00053 0.00051
S12 0.00024 0.00317 0.00025
S13 -0.00452 -0.01044 -0.00284
S14 -0.00014 0.00019 -0.00100
S15 0.00016 0.00160 0.00130
S16 -0.00095 -0.00125 0.00047
S17 -0.00301 -0.01575 0.00273
S18 -0.00021 0.00064 -0.00054
Cu1 -0.00034 -0.00403 0.00121
Cu2 0.00019 0.00276 0.00146
Ce1 -0.00140 0.00228 -0.00183
Ce2 0.00041 0.00062 0.00028
Ce3 -0.00870 0.00880 0.00418
Ce4 -0.00061 0.00048 -0.00029

S2 moved by 0.00460 0.01428 0.00000; energy -61393.505540
F1 -0.00144 0.00082 -0.00068
F2 -0.00679 0.02261 0.00087
Si1 -0.00065 -0.00309 0.00172
Si2 0.00702 -0.00460 0.00021
Si3 -0.00180 0.00262 -0.00069
Si4 0.02428 0.03339 0.03142
Si5 0.00269 0.12349 -0.01701
Si6 0.00400 -0.00231 0.00115
S1 0.00064 -0.00002 0.00623
S2 -0.04244 -0.24020 -0.03326
S3 0.00042 0.00200 -0.00190
S4 -0.00443 0.01086 -0.00619
S5 0.00453 -0.00235 -0.00060
S6 0.00355 -0.00202 0.00110
S7 -0.00012 -0.00021 -0.00048
S8 -0.00258 0.00171 -0.00140
S9 -0.00129 0.00202 0.00165
S10 -0.00030 0.00126 -0.00046
S11 -0.00170 0.00801 0.01397
S12 -0.00376 0.00612 -0.00526
S13 0.01420 0.02153 0.00375
S14 -0.00008 0.00243 -0.00070
S15 0.00217 0.00457 0.00004
S16 -0.00032 -0.00173 -0.00002
S17 0.00780 0.01857 -0.00589
S18 -0.00149 -0.00042 -0.00077
Cu1 0.00130 -0.00225 0.00144
Cu2 -0.00077 0.00377 0.00026
Ce1 0.00006 -0.01028 0.00176
Ce2 0.00087 -0.00178 0.00103
Ce3 -0.00269 0.00490 0.00348
Ce4 -0.00088 0.00057 0.00525

S2 moved by -0.00460 -0.01428 0.00000; energy -61393.505611
F1 -0.00183 0.00161 -0.00354
F2 0.00970 -0.02443 -0.00500
Si1 -0.00016 0.00214 0.00157
Si2 -0.00370 0.00555 -0.00198
Si3 -0.00137 -0.00360 -0.00099
Si4 -0.02558 -0.03375 -0.03078
Si5 -0.00617 -0.10959 0.01987
Si6 -0.00033 -0.00174 0.00365
S1 0.00036 -0.00054 -0.00579
S2 0.04385 0.22885 0.03518
S3 0.00022 -0.00023 -0.00071
S4 0.00328 -0.01006 0.00642
S5 -0.00185 0.00052 -0.00078
S6 -0.00313 0.00428 -0.00263
S7 -0.00017 -0.00199 -0.00112
S8 -0.00016 0.00015 0.00002
S9 -0.00048 -0.00431 0.00125
S10 -0.00081 -0.00119 -0.00030
S11 0.00278 -0.00784 -0.01481
S12 0.00559 -0.00375 0.00823
S13 -0.01408 -0.02320 -0.00615
S14 -0.00041 -0.00123 -0.00157
S15 -0.00057 -0.00188 0.00063
S16 -0.00128 -0.00079 0.00059
S17 -0.00588 -0.01858 0.00471
S18 -0.00003 0.00095 -0.00039
Cu1 -0.00020 -0.00377 0.00058
Cu2 -0.00033 0.00229 0.00170
Ce1 -0.00093 0.01061 -0.00046
Ce2 0.00008 0.00215 -0.00052
Ce3 0.00191 -0.00555 -0.00297
Ce4 0.00167 -0.00108 -0.00388

S2 moved by 0.00000 0.00000 0.01500; energy -61393.506349
F1 -0.00116 0.00093 0.00059
F2 -0.00349 0.01187 -0.00366
Si1 -0.00046 -0.00118 0.00094
Si2 -0.00303 0.00239 0.00029
Si3 -0.00172 0.00066 -0.00247
Si4 0.04213 0.02274 0.06655
Si5 0.00188 -0.03278 0.03388
Si6 0.00459 -0.00288 -0.00104
S1 0.00258 0.00427 0.01352
S2 -0.05047 -0.01880 -0.13181
S3 -0.00004 0.00163 -0.00033
S4 0.00334 -0.00995 0.00280
S5 0.00056 -0.00236 0.00127
S6 0.00932 0.00306 0.00104
S7 -0.00033 -0.00078 -0.00055
S8 -0.00101 0.00096 -0.00003
S9 -0.00063 -0.00250 0.00167
S10 -0.00026 -0.00044 0.00011
S11 0.00124 0.01912 0.01214
S12 0.00338 -0.00438 0.00469
S13 -0.00223 -0.00237 -0.00477
S14 0.00062 0.00049 0.00096
S15 0.00187 0.00220 -0.00061
S16 -0.00137 -0.00183 0.00094
S17 0.00229 0.00414 -0.00736
S18 -0.00121 0.00061 0.00053
Cu1 0.00028 -0.00298 0.00040
Cu2 -0.00059 0.00286 0.00073
Ce1 -0.00110 -0.00275 0.00385
Ce2 0.00064 0.00060 -0.00206
Ce3 -0.00656 0.00299 0.01094
Ce4 0.00092 0.00446 -0.00312

S2 moved by 0.00000 0.00000 -0.01500; energy -61393.506384
F1 -0.00211 0.00150 -0.00478
F2 0.00669 -0.01423 -0.00066
Si1 -0.00034 0.00026 0.00235
Si2 0.00625 -0.00135 -0.00209
Si3 -0.00144 -0.00166 0.00074
Si4 -0.04409 -0.02393 -0.06537
Si5 -0.00581 0.03641 -0.02819
Si6 -0.00087 -0.00115 0.00585
S1 -0.00145 -0.00466 -0.01275
S2 0.05309 0.01991 0.13011
S3 0.00066 0.00014 -0.00226
S4 -0.00444 0.01064 -0.00243
S5 0.00213 0.00052 -0.00262
S6 -0.00912 -0.00082 -0.00264
S7 0.00004 -0.00144 -0.00107
S8 -0.00171 0.00089 -0.00133
S9 -0.00114 0.00015 0.00123
S10 -0.00086 0.00048 -0.00087
S11 -0.00019 -0.01956 -0.01321
S12 -0.00159 0.00668 -0.00171
S13 0.00262 0.00113 0.00242
S14 -0.00111 0.00068 -0.00321
S15 -0.00029 0.00044 0.00127
S16 -0.00024 -0.00069 -0.00037
S17 -0.00080 -0.00493 0.00621
S18 -0.00031 -0.00008 -0.00168
Cu1 0.00081 -0.00305 0.00161
Cu2 -0.00049 0.00317 0.00129
Ce1 0.00026 0.00324 -0.00268
Ce2 0.00030 -0.00021 0.00255
Ce3 0.00571 -0.00357 -0.01023
Ce4 -0.00015 -0.00493 0.00451

S5 moved by 0.01500 0.00000 0.00000; energy -61393.506289
F1 -0.00159 0.00127 -0.00294
F2 0.00234 -0.00127 -0.00267
Si1 0.00020 0.00089 0.00245
Si2 0.00162 -0.00026 -0.00157
Si3 0.08021 0.03666 -0.06383
Si4 -0.00033 -0.00161 0.00132
Si5 -0.00207 0.00254 0.00259
Si6 0.00220 -0.00054 0.01063
S1 0.01464 -0.00539 -0.01772
S2 0.00635 0.00029 -0.00215
S3 0.00012 -0.00031 -0.00164
S4 -0.00076 0.00047 0.00027
S5 -0.14241 -0.01591 0.07286
S6 0.00047 0.00142 -0.00455
S7 -0.00079 -0.00057 -0.00098
S8 -0.00084 0.00097 -0.00037
S9 -0.00135 -0.00054 0.00210
S10 -0.00128 -0.00156 -0.00039
S11 0.00141 0.00015 -0.00009
S12 0.01221 0.01380 -0.00587
S13 0.00244 -0.00575 -0.00668
S14 0.00123 -0.00340 0.00207
S15 0.00123 0.00246 0.00065
S16 -0.00525 -0.00235 0.00093
S17 0.00201 -0.00514 0.00325
S18 0.00308 0.00186 -0.00213
Cu1 0.00073 -0.00298 0.00128
Cu2 0.00655 -0.01206 -0.00248
Ce1 -0.00076 0.00080 0.00034
Ce2 0.00044 -0.00080 0.00210
Ce3 0.00690 0.00365 0.00329
Ce4 0.01106 -0.00679 0.00997

S5 moved by -0.01500 0.00000 0.00000; energy -61393.506238
F1 -0.00167 0.00117 -0.00128
F2 0.00095 -0.00116 -0.00159
Si1 -0.00103 -0.00179 0.00082
Si2 0.00161 0.00130 -0.00021
Si3 -0.08594 -0.03998 0.06632
Si4 0.00114 0.00257 0.00194
Si5 -0.00161 0.00144 0.00222
Si6 0.00141 -0.00349 -0.00588
S1 -0.01380 0.00501 0.01850
S2 -0.00699 -0.00213 -0.00059
S3 0.00054 0.00210 -0.00094
S4 -0.00027 0.00008 0.00018
S5 0.14708 0.01708 -0.07901
S6 -0.00024 0.00084 0.00294
S7 0.00054 -0.00172 -0.00065
S8 -0.00188 0.00091 -0.00101
S9 -0.00046 -0.00182 0.00079
S10 0.00019 0.00159 -0.00037
S11 -0.00039 -0.00022 -0.00071
S12 -0.01037 -0.01159 0.00882
S13 -0.00198 0.00446 0.00428
S14 -0.00166 0.00450 -0.00433
S15 0.00039 0.00022 0.00001
S16 0.00366 -0.00010 -0.00045
S17 -0.00045 0.00456 -0.00439
S18 -0.00459 -0.00130 0.00102
Cu1 0.00035 -0.00306 0.00073
Cu2 -0.00748 0.01821 0.00453
Ce1 -0.00003 -0.00034 0.00086
Ce2 0.00046 0.00116 -0.00152
Ce3 -0.00779 -0.00439 -0.00286
Ce4 -0.00968 0.00588 -0.00812

S5 moved by 0.00460 0.01428 0.00000; energy -61393.506215
F1 -0.00126 0.00107 -0.00196
F2 0.00216 -0.00111 -0.00268
Si1 0.00318 -0.00129 0.00349
Si2 0.00208 -0.00078 -0.00121
Si3 0.06053 0.05216 -0.05999
Si4 -0.00072 0.00347 0.00332
Si5 0.00006 0.00417 0.00315
Si6 0.00045 -0.00322 0.00174
S1 -0.00322 -0.00302 0.00237
S2 0.00246 -0.00220 -0.00293
S3 0.00020 0.00132 -0.00144
S4 -0.00109 0.00007 -0.00068
S5 -0.05658 -0.14033 0.06114
S6 0.00022 0.00058 -0.00413
S7 -0.00422 0.00816 0.00389
S8 -0.00117 0.00126 -0.00058
S9 -0.00122 -0.00017 0.00178
S10 -0.00068 0.00026 -0.00106
S11 0.00183 -0.00066 0.00012
S12 0.01877 0.01181 -0.00562
S13 -0.00393 0.00293 0.00385
S14 -0.00039 0.00268 -0.00103
S15 0.00099 0.00235 0.00086
S16 -0.00103 -0.00344 -0.00499
S17 -0.00611 0.00818 -0.00660
S18 -0.00069 0.00064 0.00014
Cu1 0.00056 -0.00353 0.00107
Cu2 -0.00670 0.04081 0.00362
Ce1 -0.00094 -0.00189 0.00153
Ce2 -0.00046 -0.00315 0.00237
Ce3 0.00639 0.01196 0.00661
Ce4 -0.00945 0.01089 -0.00613

S5 moved by -0.00460 -0.01428 0.00000; energy -61393.506236
F1 -0.00201 0.00137 -0.00228
F2 0.00114 -0.00130 -0.00157
Si1 -0.00398 0.00040 -0.00019
Si2 0.00114 0.00183 -0.00055
Si3 -0.06587 -0.05351 0.06102
Si4 0.00154 -0.00246 -0.00008
Si5 -0.00375 -0.00021 0.00166
Si6 0.00321 -0.00081 0.00309
S1 0.00430 0.00248 -0.00200
S2 -0.00307 0.00040 0.00029
S3 0.00046 0.00045 -0.00116
S4 0.00006 0.00047 0.00112
S5 0.06350 0.13564 -0.06509
S6 0.00007 0.00165 0.00252
S7 0.00390 -0.01028 -0.00535
S8 -0.00155 0.00060 -0.00080
S9 -0.00055 -0.00221 0.00110
S10 -0.00041 -0.00020 0.00031
S11 -0.00082 0.00059 -0.00092
S12 -0.01750 -0.00975 0.00869
S13 0.00441 -0.00411 -0.00617
S14 -0.00011 -0.00147 -0.00128
S15 0.00062 0.00029 -0.00022
S16 -0.00056 0.00097 0.00562
S17 0.00751 -0.00862 0.00534
S18 -0.00079 -0.00009 -0.00129
Cu1 0.00052 -0.00251 0.00093
Cu2 0.00439 -0.03158 -0.00128
Ce1 0.00013 0.00236 -0.00033
Ce2 0.00139 0.00356 -0.00186
Ce3 -0.00750 -0.01278 -0.00654
Ce4 0.01019 -0.01117 0.00730

S5 moved by 0.00000 0.00000 0.01500; energy -61393.506130
F1 -0.00147 0.00161 -0.00126
F2 0.00151 -0.00175 -0.00234
Si1 0.00004 0.00021 0.00165
Si2 0.00181 0.00078 -0.00336
Si3 -0.07109 -0.04326 0.09941
Si4 -0.00020 0.00034 0.00085
Si5 -0.00358 0.00227 0.00155
Si6 0.00081 -0.00349 -0.00111
S1 -0.00960 0.00261 0.00490
S2 -0.00117 -0.00058 0.00062
S3 0.00074 0.00151 -0.00065
S4 0.00021 0.00005 0.00186
S5 0.07956 0.04302 -0.16246
S6 -0.00226 -0.00121 0.00758
S7 0.00017 0.00275 0.00277
S8 -0.00170 0.00093 0.00120
S9 -0.00146 -0.00116 0.00493
S10 -0.00037 -0.00157 -0.00080
S11 0.00244 -0.00006 0.00091
S12 0.00132 0.00106 -0.00374
S13 -0.00417 0.00498 0.00269
S14 -0.00005 -0.00123 0.00077
S15 0.00109 0.00394 0.00152
S16 -0.00686 -0.01527 0.01502
S17 0.00539 -0.00520 0.00297
S18 -0.00120 0.00079 0.00179
Cu1 0.00043 -0.00281 0.00017
Cu2 -0.00730 0.01314 0.00152
Ce1 -0.00003 -0.00010 -0.00352
Ce2 0.00228 0.00536 0.00007
Ce3 0.00253 0.00091 0.00655
Ce4 0.01220 -0.00857 0.01797

S5 moved by 0.00000 0.00000 -0.01500; energy -61393.506166
F1 -0.00181 0.00084 -0.00299
F2 0.00176 -0.00069 -0.00190
Si1 -0.00091 -0.00115 0.00157
Si2 0.00145 0.00029 0.00161
Si3 0.06336 0.03951 -0.09766
Si4 0.00111 0.00060 0.00236
Si5 -0.00005 0.00174 0.00325
Si6 0.00288 -0.00053 0.00591
S1 0.01048 -0.00309 -0.00453
S2 0.00050 -0.00125 -0.00325
S3 -0.00007 0.00028 -0.00195
S4 -0.00126 0.00047 -0.00144
S5 -0.07232 -0.04082 0.15811
S6 0.00257 0.00356 -0.00938
S7 -0.00042 -0.00509 -0.00444
S8 -0.00104 0.00095 -0.00261
S9 -0.00039 -0.00124 -0.00207
S10 -0.00063 0.00162 0.00001
S11 -0.00153 0.00001 -0.00175
S12 0.00056 0.00139 0.00658
S13 0.00462 -0.00626 -0.00504
S14 -0.00040 0.00244 -0.00312
S15 0.00050 -0.00132 -0.00088
S16 0.00516 0.01234 -0.01399
S17 -0.00393 0.00468 -0.00416
S18 -0.00030 -0.00026 -0.00296
Cu1 0.00065 -0.00323 0.00184
Cu2 0.00622 -0.00733 0.00032
Ce1 -0.00073 0.00054 0.00476
Ce2 -0.00137 -0.00486 0.00065
Ce3 -0.00365 -0.00190 -0.00632
Ce4 -0.01099 0.00775 -0.01651

S6 moved by 0.01500 0.00000 0.00000; energy -61393.506019
F1 -0.00041 0.00103 -0.00107
F2 0.00170 0.00003 -0.00190
Si1 -0.00070 -0.00009 0.00146
Si2 0.00528 -0.00065 0.00007
Si3 -0.00315 0.00078 -0.00141
Si4 0.11947 -0.07093 0.03167
Si5 -0.00405 -0.00500 0.00256
Si6 0.00079 -0.00235 0.00136
S1 0.00058 -0.00038 0.00107
S2 0.01577 -0.00253 0.00802
S3 0.00034 0.00088 -0.00112
S4 0.00410 0.00840 0.00015
S5 0.00170 -0.00095 -0.00310
S6 -0.17837 0.05543 -0.00680
S7 0.00007 -0.00113 -0.00067
S8 -0.00202 -0.00316 -0.00097
S9 -0.00101 0.00060 0.00157
S10 -0.00074 -0.00014 -0.00002
S11 0.01678 -0.01159 0.00137
S12 0.00198 0.00052 -0.00047
S13 -0.00292 -0.00280 0.00027
S14 0.00010 0.00036 -0.00123
S15 0.00218 0.00556 0.00292
S16 -0.00076 -0.00100 -0.00005
S17 0.00316 -0.00079 -0.00130
S18 0.00037 -0.00061 -0.00627
Cu1 0.00980 0.01078 -0.01691
Cu2 -0.00054 0.00312 0.00131
Ce1 -0.00085 0.00368 0.00115
Ce2 0.00065 -0.00007 -0.00064
Ce3 0.00924 0.01249 -0.01038
Ce4 0.00143 0.00051 -0.00062

S6 moved by -0.01500 0.00000 0.00000; energy -61393.506045
F1 -0.00288 0.00141 -0.00318
F2 0.00155 -0.00246 -0.00234
Si1 -0.00009 -0.00082 0.00183
Si2 -0.00205 0.00172 -0.00177
Si3 -0.00005 -0.00178 -0.00034
Si4 -0.11254 0.06610 -0.02561
Si5 0.00047 0.00897 0.00229
Si6 0.00293 -0.00167 0.00345
S1 0.00042 -0.00013 -0.00061
S2 -0.01621 0.00072 -0.01041
S3 0.00029 0.00087 -0.00148
S4 -0.00507 -0.00775 0.00027
S5 0.00100 -0.00088 0.00175
S6 0.17272 -0.04656 0.00166
S7 -0.00036 -0.00108 -0.00094
S8 -0.00069 0.00495 -0.00037
S9 -0.00073 -0.00295 0.00129
S10 -0.00038 0.00019 -0.00074
S11 -0.01558 0.01130 -0.00223
S12 -0.00023 0.00185 0.00344
S13 0.00338 0.00157 -0.00260
S14 -0.00060 0.00081 -0.00105
S15 -0.00060 -0.00299 -0.00231
S16 -0.00084 -0.00151 0.00062
S17 -0.00168 0.00028 0.00017
S18 -0.00194 0.00110 0.00515
Cu1 -0.00903 -0.01677 0.01889
Cu2 -0.00056 0.00291 0.00069
Ce1 0.00004 -0.00321 0.00010
Ce2 0.00029 0.00045 0.00114
Ce3 -0.01041 -0.01366 0.01139
Ce4 -0.00056 -0.00096 0.00187

S6 moved by 0.00460 0.01428 0.00000; energy -61393.506478
F1 -0.00213 0.00147 -0.00276
F2 0.00205 -0.00081 -0.00151
Si1 0.00003 -0.00101 0.00227
Si2 0.00320 -0.00447 -0.00117
Si3 -0.00209 0.00077 -0.00030
Si4 -0.03551 0.05549 -0.01908
Si5 -0.00505 0.00107 -0.00040
Si6 0.00138 -0.00295 0.00260
S1 0.00116 -0.00102 -0.00015
S2 0.00728 -0.00545 0.00335
S3 0.00048 0.00171 -0.00157
S4 0.00768 0.01104 0.00077
S5 0.00174 -0.00154 -0.00371
S6 -0.00498 -0.12140 0.09132
S7 -0.00011 -0.00099 -0.00088
S8 -0.00103 0.00877 -0.00454
S9 0.00057 0.00504 0.00244
S10 -0.00059 0.00045 -0.00140
S11 0.00074 -0.00390 -0.00042
S12 0.00134 0.00044 -0.00114
S13 -0.00838 0.00839 -0.00692
S14 -0.00044 0.00100 -0.00184
S15 0.00108 0.00597 0.00278
S16 -0.00100 -0.00128 -0.00020
S17 0.00069 0.00095 -0.00010
S18 0.00121 0.00127 -0.00532
Cu1 0.01079 0.01279 -0.03691
Cu2 -0.00051 0.00317 0.00072
Ce1 0.00016 -0.00374 -0.00181
Ce2 -0.00039 -0.00062 0.00070
Ce3 0.01979 0.02773 -0.01699
Ce4 0.00085 0.00166 0.00221

S6 moved by -0.00460 -0.01428 0.00000; energy -61393.506441
F1 -0.00116 0.00095 -0.00149
F2 0.00124 -0.00162 -0.00271
Si1 -0.00083 0.00009 0.00101
Si2 0.00007 0.00549 -0.00053
Si3 -0.00112 -0.00180 -0.00144
Si4 0.03714 -0.05429 0.02263
Si5 0.00139 0.00301 0.00517
Si6 0.00235 -0.00104 0.00222
S1 -0.00015 0.00049 0.00060
S2 -0.00810 0.00364 -0.00599
S3 0.00013 0.00002 -0.00105
S4 -0.00849 -0.01029 -0.00034
S5 0.00097 -0.00026 0.00231
S6 0.00558 0.12427 -0.09234
S7 -0.00018 -0.00121 -0.00073
S8 -0.00172 -0.00685 0.00311
S9 -0.00237 -0.00751 0.00041
S10 -0.00053 -0.00039 0.00064
S11 0.00021 0.00391 -0.00042
S12 0.00043 0.00195 0.00412
S13 0.00897 -0.00983 0.00478
S14 -0.00007 0.00019 -0.00044
S15 0.00053 -0.00337 -0.00218
S16 -0.00059 -0.00121 0.00075
S17 0.00080 -0.00150 -0.00103
S18 -0.00274 -0.00077 0.00415
Cu1 -0.00948 -0.01842 0.03702
Cu2 -0.00058 0.00286 0.00128
Ce1 -0.00102 0.00416 0.00308
Ce2 0.00133 0.00098 -0.00019
Ce3 -0.02203 -0.02951 0.01859
Ce4 0.00002 -0.00214 -0.00096

S6 moved by 0.00000 0.00000 0.01500; energy -61393.506363
F1 -0.00106 0.00095 -0.00110
F2 0.00172 -0.00063 -0.00222
Si1 -0.00046 -0.00041 0.00090
Si2 -0.00055 0.00047 0.00174
Si3 0.00054 -0.00025 -0.00192
Si4 0.03745 -0.03149 0.03715
Si5 -0.00212 -0.00127 0.00492
Si6 0.00400 -0.00093 0.00218
S1 -0.00162 0.00119 0.00192
S2 0.00900 -0.00191 0.00056
S3 0.00015 0.00060 -0.00104
S4 -0.00291 -0.00228 -0.00177
S5 -0.00245 -0.00324 0.00793
S6 -0.00482 0.09766 -0.12994
S7 -0.00028 -0.00099 -0.00067
S8 -0.00121 -0.00394 0.00289
S9 -0.00016 0.00132 -0.00044
S10 -0.00056 -0.00011 0.00020
S11 -0.00765 0.00510 -0.00381
S12 0.00094 0.00104 0.00239
S13 0.00594 -0.01117 -0.00126
S14 -0.00008 0.00042 -0.00062
S15 0.00090 -0.00119 -0.00154
S16 -0.00085 -0.00238 0.00208
S17 0.00099 -0.00012 -0.00099
S18 -0.00853 -0.00138 0.00984
Cu1 -0.01237 -0.03357 0.05427
Cu2 -0.00027 0.00259 0.00084
Ce1 -0.00092 0.00038 0.00348
Ce2 0.00080 0.00060 -0.00116
Ce3 -0.01306 -0.01422 0.01711
Ce4 -0.00050 -0.00080 -0.00188

S6 moved by 0.00000 0.00000 -0.01500; energy -61393.506364
F1 -0.00224 0.00149 -0.00315
F2 0.00155 -0.00179 -0.00202
Si1 -0.00034 -0.00050 0.00238
Si2 0.00382 0.00059 -0.00345
Si3 -0.00369 -0.00073 0.00023
Si4 -0.03657 0.03241 -0.03456
Si5 -0.00150 0.00524 -0.00010
Si6 -0.00030 -0.00310 0.00259
S1 0.00265 -0.00171 -0.00149
S2 -0.00950 0.00012 -0.00312
S3 0.00048 0.00116 -0.00156
S4 0.00187 0.00284 0.00221
S5 0.00504 0.00134 -0.00902
S6 0.00361 -0.09801 0.13280
S7 -0.00002 -0.00122 -0.00094
S8 -0.00155 0.00588 -0.00431
S9 -0.00163 -0.00371 0.00333
S10 -0.00055 0.00018 -0.00096
S11 0.00872 -0.00519 0.00299
S12 0.00083 0.00134 0.00052
S13 -0.00544 0.00976 -0.00108
S14 -0.00042 0.00075 -0.00166
S15 0.00069 0.00380 0.00217
S16 -0.00076 -0.00017 -0.00149
S17 0.00050 -0.00043 -0.00015
S18 0.00720 0.00189 -0.01124
Cu1 0.01475 0.03049 -0.05597
Cu2 -0.00083 0.00343 0.00117
Ce1 0.00008 0.00011 -0.00221
Ce2 0.00015 -0.00019 0.00166
Ce3 0.01205 0.01357 -0.01667
Ce4 0.00133 0.00037 0.00313

S9 moved by 0.01500 0.00000 0.00000; energy -61393.506542
F1 -0.00123 0.00082 -0.00169
F2 0.00116 -0.00091 -0.00177
Si1 -0.00173 -0.00066 0.00276
Si2 0.06048 0.05527 -0.02641
Si3 -0.00172 0.00025 -0.00089
Si4 0.00022 -0.00148 0.00412
Si5 -0.00155 0.00172 0.00044
Si6 0.00285 0.00087 0.00132
S1 0.00060 -0.00125 -0.00015
S2 -0.00026 -0.00134 -0.00106
S3 0.00096 -0.00426 -0.00379
S4 -0.00215 -0.00383 0.00272
S5 0.00090 -0.00113 -0.00123
S6 -0.00001 0.00273 -0.00004
S7 0.00097 -0.00099 -0.00085
S8 0.00992 0.01622 -0.00113
S9 -0.10673 -0.06545 0.03083
S10 -0.00109 0.00005 -0.00025
S11 0.00636 0.00047 -0.00275
S12 0.00131 0.00053 0.00107
S13 0.00225 0.00343 0.00513
S14 0.00235 0.00070 -0.00275
S15 0.01079 0.00790 -0.01055
S16 -0.00183 -0.00205 0.00035
S17 0.00080 -0.00149 0.00102
S18 -0.00161 0.00009 -0.00048
Cu1 0.00262 -0.00420 0.00161
Cu2 -0.00090 0.00281 0.00105
Ce1 0.00483 -0.00687 0.00466
Ce2 0.00479 0.00231 0.00081
Ce3 0.00625 0.00053 -0.00165
Ce4 0.00040 -0.00079 -0.00042

S9 moved by -0.01500 0.00000 0.00000; energy -61393.506574
F1 -0.00205 0.00162 -0.00255
F2 0.00211 -0.00153 -0.00248
Si1 0.00092 -0.00027 0.00049
Si2 -0.05777 -0.05674 0.02593
Si3 -0.00151 -0.00125 -0.00084
Si4 0.00058 0.00246 -0.00093
Si5 -0.00208 0.00231 0.00441
Si6 0.00081 -0.00491 0.00346
S1 0.00043 0.00072 0.00058
S2 -0.00039 -0.00045 -0.00156
S3 -0.00033 0.00600 0.00119
S4 0.00103 0.00445 -0.00237
S5 0.00178 -0.00072 -0.00016
S6 0.00027 -0.00045 -0.00151
S7 -0.00124 -0.00124 -0.00075
S8 -0.01265 -0.01460 -0.00036
S9 0.10427 0.06623 -0.02986
S10 0.00005 0.00000 -0.00053
S11 -0.00541 -0.00039 0.00199
S12 0.00051 0.00186 0.00183
S13 -0.00184 -0.00462 -0.00740
S14 -0.00278 0.00050 0.00042
S15 -0.00907 -0.00528 0.01139
S16 0.00024 -0.00051 0.00025
S17 0.00072 0.00093 -0.00217
S18 0.00011 0.00045 -0.00068
Cu1 -0.00155 -0.00181 0.00039
Cu2 -0.00019 0.00322 0.00096
Ce1 -0.00443 0.00663 -0.00301
Ce2 -0.00395 -0.00198 -0.00025
Ce3 -0.00701 -0.00097 0.00246
Ce4 0.00043 0.00035 0.00169

S9 moved by 0.00460 0.01428 0.00000; energy -61393.505782
F1 -0.00144 0.00193 -0.00192
F2 0.00160 -0.00066 -0.00307
Si1 0.00010 0.00292 0.00103
Si2 0.07584 0.12935 -0.05298
Si3 0.00096 -0.00057 -0.00047
Si4 -0.00147 -0.00231 -0.00080
Si5 -0.00025 0.00094 0.01047
Si6 0.00092 -0.00411 0.00187
S1 -0.00023 0.00092 0.00073
S2 -0.00052 0.00218 -0.00248
S3 -0.00136 0.00485 0.00316
S4 -0.00345 0.01195 -0.01073
S5 0.00181 -0.00015 -0.00086
S6 0.00181 0.00741 0.00186
S7 -0.00042 -0.00161 -0.00067
S8 0.01395 0.01240 -0.00065
S9 -0.09285 -0.18620 0.06170
S10 -0.00071 -0.00091 0.00009
S11 0.00086 0.00044 0.00102
S12 0.00038 0.00078 0.00223
S13 0.00397 0.00001 0.00437
S14 0.00152 -0.00075 -0.00220
S15 0.00520 0.00021 -0.00700
S16 -0.00237 -0.00002 -0.00448
S17 -0.00012 -0.00053 -0.00103
S18 -0.00078 0.00095 -0.00030
Cu1 0.00123 -0.00473 0.00148
Cu2 -0.00065 0.00249 0.00108
Ce1 -0.00965 0.01289 -0.00107
Ce2 0.00386 0.00893 0.00431
Ce3 0.00283 0.00204 -0.00466
Ce4 -0.00059 -0.00103 -0.00002

S9 moved by -0.00460 -0.01428 0.00000; energy -61393.505773
F1 -0.00185 0.00051 -0.00233
F2 0.00167 -0.00177 -0.00116
Si1 -0.00089 -0.00386 0.00224
Si2 -0.07848 -0.13699 0.05639
Si3 -0.00416 -0.00043 -0.00128
Si4 0.00231 0.00327 0.00400
Si5 -0.00341 0.00303 -0.00579
Si6 0.00276 0.00004 0.00293
S1 0.00125 -0.00144 -0.00030
S2 -0.00015 -0.00401 -0.00010
S3 0.00206 -0.00309 -0.00584
S4 0.00246 -0.01173 0.01143
S5 0.00087 -0.00170 -0.00055
S6 -0.00150 -0.00502 -0.00339
S7 0.00016 -0.00060 -0.00093
S8 -0.01712 -0.01083 -0.00077
S9 0.09729 0.19291 -0.06404
S10 -0.00039 0.00097 -0.00085
S11 0.00021 -0.00048 -0.00182
S12 0.00141 0.00158 0.00071
S13 -0.00354 -0.00126 -0.00667
S14 -0.00202 0.00193 -0.00008
S15 -0.00366 0.00245 0.00769
S16 0.00075 -0.00253 0.00501
S17 0.00165 0.00000 -0.00012
S18 -0.00073 -0.00041 -0.00086
Cu1 -0.00015 -0.00126 0.00053
Cu2 -0.00044 0.00354 0.00093
Ce1 0.00886 -0.01237 0.00228
Ce2 -0.00302 -0.00854 -0.00389
Ce3 -0.00364 -0.00251 0.00536
Ce4 0.00143 0.00060 0.00128

S9 moved by 0.00000 0.00000 0.01500; energy -61393.506654
F1 -0.00174 0.00253 -0.00298
F2 0.00143 -0.00125 -0.00140
Si1 0.00001 0.00057 0.00005
Si2 -0.02847 -0.04898 0.05008
Si3 -0.00206 -0.00091 -0.00424
Si4 0.00158 -0.00146 0.00520
Si5 -0.00217 0.00172 0.00086
Si6 -0.00047 -0.00646 0.00307
S1 0.00051 0.00123 0.00171
S2 -0.00169 -0.00023 -0.00111
S3 -0.00091 0.00830 0.00189
S4 -0.00002 -0.00675 -0.00060
S5 0.00200 -0.00077 0.00278
S6 0.00028 0.00210 -0.00269
S7 0.00178 0.00101 0.00012
S8 0.00600 0.00611 -0.00583
S9 0.03009 0.05561 -0.09394
S10 -0.00186 -0.00070 0.00137
S11 -0.00102 0.00042 -0.00235
S12 0.00126 0.00028 0.00543
S13 0.00704 0.00422 0.00722
S14 -0.00055 0.00000 0.00024
S15 -0.01407 -0.00558 0.00966
S16 -0.00041 -0.00568 0.00669
S17 0.00022 -0.00033 -0.00043
S18 -0.00048 0.00103 -0.00073
Cu1 0.00169 -0.00329 0.00196
Cu2 -0.00026 0.00312 0.00022
Ce1 0.00618 -0.00278 0.01360
Ce2 -0.00165 0.00141 -0.00013
Ce3 -0.00325 -0.00494 0.00784
Ce4 0.00101 0.00045 -0.00356

S9 moved by 0.00000 0.00000 -0.01500; energy -61393.506610
F1 -0.00153 -0.00011 -0.00124
F2 0.00183 -0.00117 -0.00286
Si1 -0.00079 -0.00148 0.00323
Si2 0.03084 0.04861 -0.05207
Si3 -0.00114 -0.00009 0.00252
Si4 -0.00069 0.00244 -0.00191
Si5 -0.00145 0.00228 0.00403
Si6 0.00417 0.00245 0.00171
S1 0.00051 -0.00177 -0.00129
S2 0.00100 -0.00153 -0.00154
S3 0.00155 -0.00665 -0.00451
S4 -0.00104 0.00732 0.00089
S5 0.00069 -0.00106 -0.00416
S6 0.00000 0.00007 0.00108
S7 -0.00213 -0.00326 -0.00174
S8 -0.00866 -0.00418 0.00449
S9 -0.03053 -0.05675 0.09715
S10 0.00077 0.00077 -0.00215
S11 0.00206 -0.00050 0.00153
S12 0.00049 0.00212 -0.00255
S13 -0.00648 -0.00536 -0.00941
S14 0.00006 0.00119 -0.00253
S15 0.01537 0.00812 -0.00891
S16 -0.00117 0.00326 -0.00622
S17 0.00130 -0.00021 -0.00073
S18 -0.00103 -0.00049 -0.00042
Cu1 -0.00059 -0.00274 0.00004
Cu2 -0.00084 0.00290 0.00180
Ce1 -0.00684 0.00321 -0.01243
Ce2 0.00233 -0.00126 -0.00009
Ce3 0.00209 0.00479 -0.00654
Ce4 -0.00015 -0.00091 0.00485

S10 moved by 0.01500 0.00000 0.00000; energy -61393.506282
F1 -0.00095 0.00117 -0.00218
F2 0.00169 0.00056 -0.00022
Si1 0.09873 -0.03087 0.08282
Si2 0.00157 0.00002 -0.00059
Si3 -0.00303 0.00066 -0.00418
Si4 0.00130 0.00132 0.00106
Si5 -0.00029 0.00115 0.00111
Si6 -0.00013 -0.00248 0.00269
S1 0.00139 -0.00030 0.00068
S2 -0.00044 -0.00063 -0.00100
S3 -0.00298 -0.00019 -0.00212
S4 -0.00074 0.00043 0.00044
S5 0.00061 -0.00083 -0.00055
S6 -0.00004 0.00115 -0.00077
S7 0.01616 -0.00619 0.00756
S8 -0.00047 0.00198 -0.00266
S9 -0.00165 -0.00120 0.00014
S10 -0.14242 0.03270 -0.09261
S11 -0.00062 0.00031 0.00150
S12 0.00684 -0.00027 0.00293
S13 -0.00100 -0.00079 -0.00242
S14 0.01394 0.00211 0.01326
S15 0.00083 0.00131 0.00035
S16 0.00019 -0.00789 -0.00085
S17 0.00059 -0.00107 -0.00133
S18 0.00015 0.00085 0.00045
Cu1 0.00081 -0.00295 0.00093
Cu2 -0.00055 0.00355 0.00105
Ce1 0.00018 0.00089 -0.00083
Ce2 -0.00031 -0.00224 -0.00807
Ce3 -0.00096 0.00045 0.00026
Ce4 0.01160 0.00727 0.00317

S10 moved by -0.01500 0.00000 0.00000; energy -61393.506308
F1 -0.00233 0.00130 -0.00207
F2 0.00158 -0.00303 -0.00406
Si1 -0.09585 0.02749 -0.07458
Si2 0.00172 0.00100 -0.00121
Si3 -0.00028 -0.00173 0.00225
Si4 -0.00043 -0.00032 0.00212
Si5 -0.00336 0.00288 0.00370
Si6 0.00376 -0.00161 0.00204
S1 -0.00036 -0.00024 -0.00022
S2 -0.00024 -0.00120 -0.00161
S3 0.00368 0.00221 -0.00065
S4 -0.00030 0.00010 -0.00001
S5 0.00209 -0.00102 -0.00083
S6 0.00033 0.00109 -0.00078
S7 -0.01625 0.00371 -0.00894
S8 -0.00228 -0.00018 0.00128
S9 -0.00034 -0.00121 0.00277
S10 0.13880 -0.03061 0.08525
S11 0.00149 -0.00033 -0.00236
S12 -0.00502 0.00280 -0.00009
S13 0.00136 -0.00047 0.00018
S14 -0.01432 -0.00072 -0.01541
S15 0.00073 0.00140 0.00030
S16 -0.00167 0.00507 0.00158
S17 0.00092 0.00052 0.00017
S18 -0.00164 -0.00034 -0.00164
Cu1 0.00028 -0.00308 0.00110
Cu2 -0.00052 0.00248 0.00099
Ce1 -0.00094 -0.00046 0.00204
Ce2 -0.00012 0.00314 0.01005
Ce3 0.00027 -0.00110 0.00056
Ce4 -0.01076 -0.00754 -0.00188

S10 moved by 0.00460 0.01428 0.00000; energy -61393.506818
F1 -0.00224 0.00371 -0.00167
F2 0.00226 0.00071 -0.00034
Si1 0.00262 0.02603 -0.00241
Si2 0.00099 0.00140 -0.00026
Si3 -0.00007 -0.00156 0.00035
Si4 0.00041 -0.00048 0.00124
Si5 -0.00080 -0.00015 0.00235
Si6 -0.00027 -0.01186 -0.00049
S1 0.00298 0.00439 0.00175
S2 -0.00009 0.00033 -0.00167
S3 -0.00117 0.00865 -0.01985
S4 -0.00063 0.00056 -0.00083
S5 -0.00039 -0.00017 -0.00217
S6 -0.00007 0.00160 -0.00094
S7 -0.00613 -0.00299 -0.00323
S8 -0.00090 0.00059 -0.00127
S9 -0.00104 -0.00212 0.00034
S10 -0.01367 -0.07032 0.01034
S11 0.00051 0.00004 0.00011
S12 0.00311 0.00104 0.00150
S13 0.00072 0.00115 -0.00780
S14 0.01157 -0.00286 0.01024
S15 0.00080 0.00067 -0.00012
S16 -0.00662 0.00187 0.00353
S17 -0.00006 0.00084 0.00072
S18 0.00052 0.00376 0.00248
Cu1 0.00071 -0.00332 0.00090
Cu2 -0.00082 0.00243 0.00086
Ce1 0.00062 0.00364 0.00151
Ce2 -0.00171 0.01081 -0.00173
Ce3 -0.00048 0.00054 0.00107
Ce4 0.00933 0.02108 0.00548

S10 moved by -0.00460 -0.01428 0.00000; energy -61393.506835
F1 -0.00104 -0.00125 -0.00256
F2 0.00097 -0.00317 -0.00394
Si1 -0.00394 -0.02649 0.00503
Si2 0.00224 -0.00035 -0.00150
Si3 -0.00316 0.00058 -0.00208
Si4 0.00041 0.00144 0.00200
Si5 -0.00282 0.00412 0.00244
Si6 0.00391 0.00773 0.00520
S1 -0.00188 -0.00487 -0.00129
S2 -0.00058 -0.00213 -0.00096
S3 0.00186 -0.00673 0.01740
S4 -0.00041 -0.00001 0.00126
S5 0.00305 -0.00166 0.00077
S6 0.00035 0.00066 -0.00065
S7 0.00576 0.00082 0.00156
S8 -0.00181 0.00129 -0.00012
S9 -0.00074 -0.00025 0.00254
S10 0.01231 0.06767 -0.01077
S11 0.00053 -0.00010 -0.00093
S12 -0.00132 0.00134 0.00143
S13 -0.00029 -0.00235 0.00541
S14 -0.01206 0.00397 -0.01247
S15 0.00080 0.00196 0.00075
S16 0.00495 -0.00438 -0.00290
S17 0.00157 -0.00138 -0.00188
S18 -0.00202 -0.00317 -0.00357
Cu1 0.00038 -0.00271 0.00110
Cu2 -0.00028 0.00358 0.00116
Ce1 -0.00144 -0.00317 -0.00027
Ce2 0.00267 -0.01035 0.00223
Ce3 -0.00035 -0.00109 -0.00047
Ce4 -0.00763 -0.01952 -0.00392

S10 moved by 0.00000 0.00000 0.01500; energy -61393.506003
F1 -0.00080 -0.00138 -0.00228
F2 0.00216 0.00061 0.00011
Si1 0.08954 -0.04021 0.11727
Si2 0.00187 0.00039 -0.00256
Si3 -0.00168 0.00219 0.00255
Si4 0.00236 0.00288 0.00163
Si5 -0.00280 0.00148 0.00004
Si6 0.00295 0.00582 0.00775
S1 0.00001 -0.00175 -0.00113
S2 -0.00028 -0.00100 -0.00082
S3 0.00119 -0.01473 0.01154
S4 -0.00011 -0.00026 0.00181
S5 0.00134 -0.00162 -0.00108
S6 0.00050 -0.00006 -0.00021
S7 -0.00198 -0.00051 -0.00423
S8 -0.00167 0.00048 0.00062
S9 -0.00075 -0.00074 0.00320
S10 -0.09179 0.04112 -0.17963
S11 -0.00143 0.00006 0.00128
S12 0.00322 -0.00104 -0.00046
S13 -0.00210 -0.00648 0.00914
S14 0.01373 0.00460 0.00571
S15 0.00051 0.00169 0.00099
S16 -0.00146 0.00233 -0.00243
S17 0.00009 0.00084 0.00236
S18 -0.00138 -0.00147 -0.00238
Cu1 0.00045 -0.00278 0.00084
Cu2 -0.00067 0.00314 0.00129
Ce1 -0.00028 -0.00112 -0.00409
Ce2 -0.01403 -0.00136 0.02394
Ce3 -0.00117 -0.00043 -0.00091
Ce4 0.00447 0.00931 0.01017

S10 moved by 0.00000 0.00000 -0.01500; energy -61393.506035
F1 -0.00246 0.00377 -0.00196
F2 0.00109 -0.00308 -0.00437
Si1 -0.08504 0.03674 -0.11052
Si2 0.00136 0.00065 0.00080
Si3 -0.00156 -0.00321 -0.00436
Si4 -0.00155 -0.00192 0.00156
Si5 -0.00084 0.00253 0.00476
Si6 0.00072 -0.00978 -0.00289
S1 0.00101 0.00121 0.00157
S2 -0.00039 -0.00081 -0.00179
S3 -0.00058 0.01610 -0.01381
S4 -0.00093 0.00081 -0.00138
S5 0.00136 -0.00020 -0.00028
S6 -0.00022 0.00233 -0.00137
S7 0.00163 -0.00169 0.00257
S8 -0.00105 0.00139 -0.00203
S9 -0.00104 -0.00164 -0.00032
S10 0.08599 -0.03824 0.17504
S11 0.00246 -0.00011 -0.00211
S12 -0.00149 0.00347 0.00341
S13 0.00259 0.00539 -0.01167
S14 -0.01395 -0.00330 -0.00790
S15 0.00109 0.00096 -0.00035
S16 -0.00009 -0.00491 0.00297
S17 0.00145 -0.00143 -0.00356
S18 -0.00014 0.00199 0.00120
Cu1 0.00063 -0.00325 0.00117
Cu2 -0.00041 0.00288 0.00072
Ce1 -0.00053 0.00157 0.00533
Ce2 0.01411 0.00168 -0.02287
Ce3 0.00036 -0.00013 0.00151
Ce4 -0.00360 -0.00977 -0.00908

S13 moved by 0.01500 0.00000 0.00000; energy -61393.506698
F1 -0.00169 0.00184 -0.00274
F2 0.00088 -0.00049 -0.00185
Si1 -0.00019 0.00003 0.00206
Si2 0.00149 -0.00160 0.00110
Si3 -0.00329 -0.00244 0.00073
Si4 0.03806 0.03189 -0.02153
Si5 0.00068 -0.00264 0.00442
Si6 0.00246 -0.00256 0.00341
S1 0.00101 -0.00029 -0.00014
S2 0.00436 0.01250 -0.00373
S3 0.00019 0.00107 -0.00216
S4 -0.00131 0.00003 -0.00067
S5 0.00355 -0.00598 -0.00509
S6 -0.00297 -0.00702 0.00492
S7 0.00021 -0.00140 -0.00097
S8 0.00005 0.00032 -0.00084
S9 0.00115 0.00208 0.00816
S10 -0.00168 0.00093 -0.00273
S11 0.01449 0.00788 -0.01439
S12 0.00347 0.00223 0.00179
S13 -0.08666 -0.02890 0.03660
S14 0.00000 0.00033 -0.00155
S15 0.00652 0.00289 -0.00090
S16 -0.00045 -0.00090 0.00023
S17 0.00135 0.00193 -0.00095
S18 -0.00090 0.00012 -0.00104
Cu1 0.00110 -0.00258 0.00050
Cu2 -0.00081 0.00381 0.00077
Ce1 0.00593 -0.00201 -0.00532
Ce2 -0.00016 0.00026 -0.00068
Ce3 0.01051 -0.01062 0.00267
Ce4 0.00265 -0.00072 -0.00006

S13 moved by -0.01500 0.00000 0.00000; energy -61393.506681
F1 -0.00158 0.00059 -0.00149
F2 0.00239 -0.00193 -0.00240
Si1 -0.00063 -0.00094 0.00123
Si2 0.00174 0.00266 -0.00280
Si3 0.00010 0.00143 -0.00245
Si4 -0.03753 -0.03017 0.02434
Si5 -0.00437 0.00668 0.00043
Si6 0.00122 -0.00145 0.00139
S1 0.00001 -0.00024 0.00057
S2 -0.00508 -0.01417 0.00112
S3 0.00043 0.00066 -0.00043
S4 0.00029 0.00051 0.00108
S5 -0.00086 0.00420 0.00374
S6 0.00334 0.00920 -0.00647
S7 -0.00050 -0.00081 -0.00064
S8 -0.00282 0.00154 -0.00052
S9 -0.00292 -0.00448 -0.00535
S10 0.00063 -0.00086 0.00198
S11 -0.01360 -0.00791 0.01331
S12 -0.00168 0.00016 0.00119
S13 0.08912 0.02623 -0.03792
S14 -0.00050 0.00086 -0.00073
S15 -0.00491 -0.00035 0.00146
S16 -0.00114 -0.00160 0.00033
S17 0.00019 -0.00247 -0.00020
S18 -0.00060 0.00041 -0.00013
Cu1 0.00000 -0.00345 0.00151
Cu2 -0.00028 0.00221 0.00125
Ce1 -0.00676 0.00234 0.00645
Ce2 0.00110 0.00010 0.00120
Ce3 -0.01300 0.01076 -0.00242
Ce4 -0.00181 0.00028 0.00140

S13 moved by 0.00460 0.01428 0.00000; energy -61393.505931
F1 -0.00188 0.00198 -0.00233
F2 0.00112 0.00058 -0.00213
Si1 0.00149 -0.00029 0.00178
Si2 0.00129 -0.00231 -0.00211
Si3 -0.00089 0.00175 -0.00201
Si4 0.04547 0.12121 -0.06836
Si5 -0.00028 -0.00915 0.00650
Si6 0.00177 -0.00454 0.00173
S1 -0.00003 0.00003 0.00097
S2 0.01062 0.02281 -0.00373
S3 0.00065 0.00264 -0.00148
S4 -0.00109 0.00279 -0.00089
S5 -0.00287 0.00261 0.00335
S6 -0.00292 0.00848 -0.00911
S7 -0.00025 -0.00072 -0.00070
S8 -0.00467 0.00402 0.00101
S9 0.00356 -0.00075 0.00806
S10 -0.00105 0.00211 -0.00672
S11 0.00612 -0.00143 -0.00843
S12 0.00177 0.00013 0.00211
S13 -0.05478 -0.18184 0.07681
S14 -0.00043 -0.00013 -0.00069
S15 0.00248 0.00143 0.00148
S16 -0.00089 -0.00205 0.00086
S17 0.00192 0.00992 -0.00295
S18 -0.00111 0.00154 0.00034
Cu1 -0.00039 -0.00417 0.00136
Cu2 -0.00055 0.00235 0.00125
Ce1 0.00279 0.00639 0.00714
Ce2 -0.00081 0.00094 -0.00122
Ce3 -0.00719 0.01067 -0.00104
Ce4 0.00104 0.00302 -0.00085

S13 moved by -0.00460 -0.01428 0.00000; energy -61393.505989
F1 -0.00140 0.00045 -0.00190
F2 0.00213 -0.00300 -0.00210
Si1 -0.00228 -0.00063 0.00153
Si2 0.00195 0.00335 0.00036
Si3 -0.00230 -0.00272 0.00030
Si4 -0.04169 -0.11311 0.06549
Si5 -0.00328 0.01310 -0.00165
Si6 0.00191 0.00051 0.00307
S1 0.00105 -0.00055 -0.00054
S2 -0.01094 -0.02410 0.00110
S3 -0.00002 -0.00088 -0.00113
S4 0.00003 -0.00225 0.00130
S5 0.00549 -0.00444 -0.00465
S6 0.00316 -0.00609 0.00733
S7 -0.00004 -0.00151 -0.00092
S8 0.00197 -0.00218 -0.00239
S9 -0.00535 -0.00157 -0.00520
S10 -0.00005 -0.00202 0.00602
S11 -0.00506 0.00138 0.00758
S12 0.00000 0.00224 0.00079
S13 0.05162 0.17297 -0.07284
S14 -0.00007 0.00132 -0.00162
S15 -0.00095 0.00124 -0.00085
S16 -0.00072 -0.00047 -0.00031
S17 -0.00034 -0.01056 0.00182
S18 -0.00039 -0.00101 -0.00150
Cu1 0.00144 -0.00186 0.00066
Cu2 -0.00055 0.00369 0.00075
Ce1 -0.00348 -0.00598 -0.00614
Ce2 0.00176 -0.00057 0.00175
Ce3 0.00654 -0.01135 0.00161
Ce4 -0.00016 -0.00339 0.00226

S13 moved by 0.00000 0.00000 0.01500; energy -61393.506381
F1 -0.00114 0.00068 -0.00091
F2 0.00149 -0.00102 -0.00260
Si1 -0.00182 -0.00037 -0.00035
Si2 0.00137 -0.00186 0.00346
Si3 -0.00024 0.00000 -0.00381
Si4 -0.02659 -0.06215 0.07219
Si5 0.00064 0.00036 0.00457
Si6 0.00091 -0.00181 0.00028
S1 -0.00030 0.00071 0.00189
S2 0.00134 0.00368 -0.00490
S3 0.00047 0.00038 0.00079
S4 -0.00043 0.00190 -0.00143
S5 -0.00417 0.00616 0.00318
S6 0.00155 -0.00544 -0.00085
S7 -0.00005 -0.00041 -0.00029
S8 -0.00457 0.00182 0.00127
S9 0.00531 0.00257 0.00971
S10 -0.00188 -0.00656 0.01009
S11 -0.01370 -0.00728 0.00635
S12 0.00249 0.00180 0.00284
S13 0.03651 0.06481 -0.12755
S14 0.00017 -0.00003 0.00083
S15 -0.00170 0.00120 -0.00261
S16 -0.00107 -0.00175 0.00194
S17 0.00145 -0.00018 -0.00248
S18 -0.00055 0.00151 0.00121
Cu1 0.00074 -0.00364 0.00102
Cu2 -0.00034 0.00163 0.00119
Ce1 -0.00618 0.01007 0.02762
Ce2 0.00094 0.00076 -0.00451
Ce3 0.01052 -0.00331 0.01299
Ce4 -0.00116 -0.00424 -0.01111

S13 moved by 0.00000 0.00000 -0.01500; energy -61393.506407
F1 -0.00213 0.00176 -0.00333
F2 0.00178 -0.00143 -0.00165
Si1 0.00108 -0.00056 0.00366
Si2 0.00182 0.00287 -0.00525
Si3 -0.00295 -0.00101 0.00208
Si4 0.02876 0.06628 -0.06999
Si5 -0.00426 0.00371 0.00023
Si6 0.00274 -0.00223 0.00451
S1 0.00132 -0.00122 -0.00144
S2 -0.00205 -0.00563 0.00229
S3 0.00017 0.00139 -0.00338
S4 -0.00062 -0.00134 0.00186
S5 0.00679 -0.00789 -0.00455
S6 -0.00131 0.00778 -0.00068
S7 -0.00025 -0.00181 -0.00133
S8 0.00185 0.00003 -0.00264
S9 -0.00720 -0.00499 -0.00692
S10 0.00070 0.00648 -0.01071
S11 0.01504 0.00733 -0.00724
S12 -0.00068 0.00059 0.00008
S13 -0.03798 -0.06824 0.12707
S14 -0.00066 0.00120 -0.00311
S15 0.00332 0.00146 0.00327
S16 -0.00055 -0.00077 -0.00135
S17 0.00005 -0.00041 0.00133
S18 -0.00095 -0.00094 -0.00232
Cu1 0.00035 -0.00238 0.00099
Cu2 -0.00075 0.00439 0.00082
Ce1 0.00594 -0.01059 -0.02737
Ce2 -0.00001 -0.00036 0.00502
Ce3 -0.01139 0.00276 -0.01228
Ce4 0.00202 0.00379 0.01236

S15 moved by 0.01500 0.00000 0.00000; energy -61393.506529
F1 -0.00171 0.00105 -0.00250
F2 0.00615 -0.00662 0.00224
Si1 -0.00094 -0.00033 0.00175
Si2 0.06103 -0.01587 -0.07328
Si3 -0.00052 -0.00021 -0.00078
Si4 -0.00131 0.00131 0.00326
Si5 -0.00437 0.00389 -0.00465
Si6 0.00230 -0.00192 0.00342
S1 0.00040 -0.00047 -0.00004
S2 0.00030 0.00033 -0.00024
S3 0.00046 0.00132 -0.00075
S4 0.00962 -0.00885 -0.00705
S5 0.00175 -0.00086 -0.00042
S6 0.00152 0.00095 -0.00068
S7 -0.00010 -0.00133 -0.00076
S8 -0.00581 0.00213 0.00538
S9 0.00899 0.00032 -0.01337
S10 -0.00049 0.00001 -0.00067
S11 0.00144 -0.00637 0.00028
S12 -0.00013 -0.00012 0.00107
S13 0.00592 -0.00060 -0.00366
S14 0.00009 0.00039 -0.00089
S15 -0.10987 0.00560 0.08369
S16 -0.00137 -0.00122 -0.00053
S17 0.01368 0.00814 -0.00142
S18 -0.00100 0.00040 -0.00061
Cu1 0.00126 -0.00308 0.00129
Cu2 -0.00058 0.00275 0.00114
Ce1 0.00382 0.00365 0.00948
Ce2 0.00229 0.00197 0.00158
Ce3 0.00718 0.01368 -0.00299
Ce4 0.00000 -0.00003 0.00072

S15 moved by -0.01500 0.00000 0.00000; energy -61393.506499
F1 -0.00156 0.00139 -0.00173
F2 -0.00293 0.00411 -0.00640
Si1 0.00014 -0.00059 0.00155
Si2 -0.05757 0.01625 0.06888
Si3 -0.00268 -0.00079 -0.00093
Si4 0.00215 -0.00038 0.00003
Si5 0.00074 0.00003 0.00947
Si6 0.00138 -0.00210 0.00138
S1 0.00063 -0.00005 0.00048
S2 -0.00097 -0.00214 -0.00240
S3 0.00016 0.00042 -0.00187
S4 -0.01064 0.00922 0.00738
S5 0.00092 -0.00098 -0.00097
S6 -0.00127 0.00127 -0.00089
S7 -0.00018 -0.00088 -0.00084
S8 0.00311 -0.00025 -0.00665
S9 -0.01085 -0.00260 0.01607
S10 -0.00063 0.00005 -0.00010
S11 -0.00035 0.00635 -0.00109
S12 0.00194 0.00249 0.00183
S13 -0.00552 -0.00051 0.00136
S14 -0.00059 0.00079 -0.00140
S15 0.11268 -0.00202 -0.07958
S16 -0.00022 -0.00128 0.00109
S17 -0.01239 -0.00890 0.00034
S18 -0.00052 0.00014 -0.00054
Cu1 -0.00017 -0.00294 0.00071
Cu2 -0.00052 0.00328 0.00087
Ce1 -0.00574 -0.00328 -0.00909
Ce2 -0.00134 -0.00160 -0.00105
Ce3 -0.00809 -0.01408 0.00354
Ce4 0.00086 -0.00041 0.00055

S15 moved by 0.00460 0.01428 0.00000; energy -61393.506557
F1 -0.00154 0.00158 -0.00180
F2 -0.00082 0.00316 -0.00622
Si1 -0.00083 0.00094 0.00123
Si2 0.00845 0.02289 0.00371
Si3 -0.00098 -0.00077 -0.00187
Si4 0.00098 -0.00028 -0.00173
Si5 -0.00053 -0.00285 0.00346
Si6 0.00165 -0.00291 0.00137
S1 0.00028 0.00019 0.00058
S2 -0.00046 0.00276 -0.00016
S3 0.00036 0.00056 -0.00057
S4 -0.00930 0.00405 0.00516
S5 0.00259 -0.00015 0.00197
S6 0.00468 0.00445 -0.00310
S7 0.00011 -0.00129 0.00029
S8 -0.00381 -0.00051 0.01428
S9 0.00837 -0.00389 -0.00963
S10 -0.00055 -0.00062 -0.00014
S11 -0.00536 0.00312 -0.00372
S12 -0.00012 0.00232 0.00563
S13 0.00349 -0.00107 -0.00210
S14 0.00022 -0.00036 -0.00059
S15 -0.02992 -0.10381 -0.00333
S16 -0.00092 -0.00188 0.00055
S17 0.01290 0.00746 -0.00212
S18 -0.00073 0.00110 -0.00056
Cu1 0.00061 -0.00483 0.00091
Cu2 -0.00084 0.00237 0.00120
Ce1 -0.00227 0.01340 0.00273
Ce2 0.00245 0.00384 -0.00067
Ce3 0.01167 0.05092 -0.00434
Ce4 0.00017 0.00011 -0.00041

S15 moved by -0.00460 -0.01428 0.00000; energy -61393.506528
F1 -0.00174 0.00086 -0.00243
F2 0.00411 -0.00558 0.00202
Si1 0.00001 -0.00187 0.00198
Si2 -0.00550 -0.02149 -0.00460
Si3 -0.00225 -0.00024 0.00010
Si4 -0.00013 0.00128 0.00491
Si5 -0.00313 0.00677 0.00144
Si6 0.00202 -0.00114 0.00340
S1 0.00075 -0.00069 -0.00013
S2 -0.00024 -0.00457 -0.00247
S3 0.00029 0.00122 -0.00201
S4 0.00824 -0.00342 -0.00471
S5 0.00016 -0.00165 -0.00323
S6 -0.00432 -0.00215 0.00151
S7 -0.00039 -0.00095 -0.00186
S8 0.00108 0.00247 -0.01569
S9 -0.01022 0.00148 0.01243
S10 -0.00046 0.00065 -0.00065
S11 0.00619 -0.00314 0.00279
S12 0.00198 0.00011 -0.00267
S13 -0.00306 -0.00018 -0.00028
S14 -0.00067 0.00156 -0.00170
S15 0.03107 0.10282 0.00305
S16 -0.00065 -0.00073 0.00007
S17 -0.01167 -0.00813 0.00101
S18 -0.00079 -0.00054 -0.00059
Cu1 0.00048 -0.00120 0.00110
Cu2 -0.00025 0.00364 0.00082
Ce1 0.00149 -0.01293 -0.00143
Ce2 -0.00163 -0.00337 0.00133
Ce3 -0.01137 -0.04839 0.00491
Ce4 0.00059 -0.00051 0.00163

S15 moved by 0.00000 0.00000 0.01500; energy -61393.505643
F1 -0.00148 0.00152 -0.00175
F2 0.00691 -0.00764 -0.00028
Si1 -0.00110 0.00019 0.00006
Si2 -0.07041 0.03630 0.17014
Si3 -0.00342 -0.00239 -0.00220
Si4 0.00028 -0.00113 0.00537
Si5 -0.00329 0.00144 0.00829
Si6 0.00200 -0.00274 0.00083
S1 0.00007 0.00088 0.00141
S2 -0.00132 -0.00092 -0.00225
S3 0.00051 0.00115 -0.00064
S4 -0.00437 0.00398 -0.00181
S5 0.00166 -0.00046 0.00045
S6 0.00276 0.00288 -0.00265
S7 0.00018 -0.00073 0.00098
S8 -0.00205 0.00659 0.01356
S9 -0.01170 -0.00532 0.01066
S10 -0.00053 -0.00043 0.00028
S11 0.00181 -0.00385 -0.00308
S12 0.00084 0.00625 0.00797
S13 -0.00098 0.00101 -0.00412
S14 -0.00020 -0.00004 0.00049
S15 0.07937 -0.02640 -0.22610
S16 0.00002 -0.00176 0.00192
S17 -0.00285 -0.00129 -0.00346
S18 -0.00141 0.00116 -0.00001
Cu1 0.00116 -0.00412 0.00142
Cu2 0.00010 0.00294 0.00043
Ce1 0.01258 0.00348 0.02252
Ce2 0.00080 0.00231 -0.00485
Ce3 -0.00708 -0.01263 0.00801
Ce4 0.00113 -0.00023 -0.00155

S15 moved by 0.00000 0.00000 -0.01500; energy -61393.505580
F1 -0.00181 0.00092 -0.00248
F2 -0.00355 0.00509 -0.00396
Si1 0.00032 -0.00112 0.00322
Si2 0.08005 -0.03880 -0.18204
Si3 0.00021 0.00136 0.00051
Si4 0.00050 0.00209 -0.00207
Si5 -0.00034 0.00259 -0.00353
Si6 0.00167 -0.00129 0.00396
S1 0.00095 -0.00139 -0.00098
S2 0.00065 -0.00092 -0.00036
S3 0.00014 0.00063 -0.00194
S4 0.00337 -0.00346 0.00226
S5 0.00102 -0.00140 -0.00187
S6 -0.00249 -0.00064 0.00106
S7 -0.00048 -0.00151 -0.00259
S8 -0.00070 -0.00499 -0.01539
S9 0.01021 0.00305 -0.00791
S10 -0.00056 0.00050 -0.00105
S11 -0.00075 0.00374 0.00231
S12 0.00095 -0.00375 -0.00495
S13 0.00138 -0.00220 0.00177
S14 -0.00029 0.00122 -0.00280
S15 -0.08394 0.03310 0.23736
S16 -0.00161 -0.00075 -0.00135
S17 0.00443 0.00078 0.00229
S18 -0.00009 -0.00063 -0.00114
Cu1 -0.00009 -0.00187 0.00057
Cu2 -0.00118 0.00310 0.00158
Ce1 -0.01400 -0.00308 -0.02157
Ce2 0.00011 -0.00197 0.00545
Ce3 0.00623 0.01180 -0.00715
Ce4 -0.00029 -0.00022 0.00284

S17 moved by 0.01500 0.00000 0.00000; energy -61393.505205
F1 -0.00176 0.00130 -0.00213
F2 0.01811 0.00535 -0.00409
Si1 0.00172 -0.00100 0.00086
Si2 -0.00335 0.00841 0.00031
Si3 0.00167 -0.00139 -0.00248
Si4 -0.00324 -0.00144 -0.00268
Si5 0.20697 0.07229 0.02127
Si6 0.00189 -0.00186 0.00217
S1 0.00042 0.00077 -0.00021
S2 0.00342 0.00493 0.00019
S3 -0.00023 0.00029 -0.00086
S4 0.01578 -0.00143 0.01723
S5 0.00255 -0.00847 0.00395
S6 0.00256 0.00025 -0.00055
S7 0.00099 0.00062 0.00708
S8 0.00246 -0.00024 -0.00025
S9 -0.00083 -0.00212 0.00090
S10 -0.00073 -0.00078 -0.00107
S11 0.00141 0.00099 0.00020
S12 0.00002 0.00143 0.00119
S13 0.00079 0.00034 -0.00045
S14 -0.00041 0.00027 -0.00134
S15 0.01392 0.01009 -0.00335
S16 -0.00103 -0.00114 0.00094
S17 -0.28412 -0.07349 -0.07370
S18 -0.00037 0.00061 -0.00018
Cu1 -0.00089 -0.00356 0.00026
Cu2 0.01754 -0.00623 0.02713
Ce1 0.00537 -0.00302 0.00887
Ce2 -0.00027 -0.00033 0.00021
Ce3 0.00070 -0.00056 0.00001
Ce4 -0.00106 -0.00090 0.00060

S17 moved by -0.01500 0.00000 0.00000; energy -61393.505106
F1 -0.00152 0.00113 -0.00210
F2 -0.01561 -0.00795 -0.00001
Si1 -0.00252 0.00006 0.00246
Si2 0.00669 -0.00748 -0.00211
Si3 -0.00488 0.00038 0.00077
Si4 0.00413 0.00244 0.00599
Si5 -0.22498 -0.07525 -0.01788
Si6 0.00178 -0.00217 0.00264
S1 0.00061 -0.00130 0.00064
S2 -0.00419 -0.00699 -0.00290
S3 0.00086 0.00147 -0.00175
S4 -0.01724 0.00194 -0.01740
S5 0.00010 0.00662 -0.00534
S6 -0.00228 0.00193 -0.00104
S7 -0.00133 -0.00279 -0.00865
S8 -0.00524 0.00213 -0.00114
S9 -0.00092 -0.00024 0.00198
S10 -0.00038 0.00083 0.00029
S11 -0.00039 -0.00109 -0.00103
S12 0.00175 0.00093 0.00174
S13 -0.00037 -0.00165 -0.00185
S14 -0.00010 0.00092 -0.00094
S15 -0.01214 -0.00728 0.00394
S16 -0.00055 -0.00137 -0.00039
S17 0.30079 0.08090 0.07338
S18 -0.00113 -0.00009 -0.00099
Cu1 0.00201 -0.00245 0.00176
Cu2 -0.01842 0.01177 -0.02402
Ce1 -0.00613 0.00345 -0.00758
Ce2 0.00121 0.00068 0.00033
Ce3 -0.00155 0.00004 0.00056
Ce4 0.00194 0.00047 0.00067

S17 moved by 0.00460 0.01428 0.00000; energy -61393.506171
F1 -0.00169 0.00098 -0.00258
F2 0.00581 -0.00312 -0.00157
Si1 0.00167 -0.00104 0.00171
Si2 -0.00051 0.00372 -0.00070
Si3 -0.00183 -0.00151 0.00063
Si4 -0.00576 -0.00413 -0.00636
Si5 0.13113 0.07199 0.01148
Si6 0.00134 -0.00029 0.00409
S1 0.00140 0.00061 -0.00235
S2 0.01545 0.01450 0.00345
S3 -0.00019 0.00014 -0.00148
S4 0.00419 -0.00607 0.00248
S5 -0.00288 0.00665 -0.00396
S6 0.00036 0.00228 -0.00059
S7 -0.00063 0.00067 0.00311
S8 0.00133 0.00045 -0.00104
S9 -0.00205 -0.00137 0.00123
S10 -0.00136 0.00113 0.00049
S11 0.00136 0.00357 0.00142
S12 0.00047 0.00200 0.00066
S13 0.00246 0.00931 -0.00086
S14 -0.00042 0.00180 -0.00238
S15 0.01301 0.00923 -0.00178
S16 -0.00075 -0.00046 -0.00036
S17 -0.15863 -0.11351 0.01662
S18 -0.00030 -0.00013 -0.00114
Cu1 0.00045 -0.00280 0.00078
Cu2 -0.00361 0.00852 -0.01813
Ce1 -0.00102 0.00480 -0.00594
Ce2 -0.00042 -0.00143 0.00081
Ce3 0.00150 -0.00382 -0.00120
Ce4 0.00015 -0.00269 0.00349

S17 moved by -0.00460 -0.01428 0.00000; energy -61393.506158
F1 -0.00158 0.00146 -0.00165
F2 -0.00265 0.00077 -0.00267
Si1 -0.00248 0.00015 0.00161
Si2 0.00377 -0.00266 -0.00112
Si3 -0.00140 0.00051 -0.00234
Si4 0.00664 0.00509 0.00974
Si5 -0.14161 -0.06885 -0.00716
Si6 0.00233 -0.00377 0.00069
S1 -0.00039 -0.00115 0.00281
S2 -0.01654 -0.01676 -0.00614
S3 0.00085 0.00164 -0.00112
S4 -0.00524 0.00657 -0.00212
S5 0.00561 -0.00850 0.00259
S6 -0.00010 0.00000 -0.00103
S7 0.00028 -0.00293 -0.00482
S8 -0.00403 0.00141 -0.00033
S9 0.00023 -0.00101 0.00167
S10 0.00026 -0.00108 -0.00125
S11 -0.00033 -0.00364 -0.00224
S12 0.00133 0.00037 0.00227
S13 -0.00209 -0.01044 -0.00150
S14 -0.00007 -0.00063 0.00006
S15 -0.01119 -0.00644 0.00242
S16 -0.00085 -0.00208 0.00093
S17 0.16736 0.11341 -0.01647
S18 -0.00120 0.00067 -0.00001
Cu1 0.00064 -0.00323 0.00123
Cu2 0.00257 -0.00227 0.02004
Ce1 0.00015 -0.00401 0.00668
Ce2 0.00137 0.00185 -0.00027
Ce3 -0.00236 0.00329 0.00177
Ce4 0.00072 0.00227 -0.00225

S17 moved by 0.00000 0.00000 0.01500; energy -61393.506347
F1 -0.00142 0.00137 -0.00107
F2 -0.01282 -0.00285 -0.00535
Si1 -0.00081 -0.00072 -0.00109
Si2 -0.00207 0.00779 0.00212
Si3 -0.00128 0.00013 -0.00133
Si4 0.00207 0.00165 0.00603
Si5 0.03294 0.01238 0.03213
Si6 0.00248 -0.00387 -0.00064
S1 -0.00074 -0.00181 0.00401
S2 -0.00360 -0.00537 -0.00807
S3 0.00036 0.00106 -0.00021
S4 0.02052 -0.00330 0.01463
S5 0.00519 -0.00847 0.00288
S6 -0.00059 0.00184 -0.00121
S7 0.00563 0.00207 0.00980
S8 0.00020 -0.00032 0.00165
S9 0.00070 -0.00217 0.00158
S10 -0.00131 0.00165 0.00259
S11 -0.00053 -0.00283 -0.00218
S12 0.00079 0.00093 0.00130
S13 -0.00016 -0.00298 -0.00304
S14 0.00021 -0.00053 0.00060
S15 -0.00009 -0.00003 -0.00257
S16 -0.00076 -0.00127 0.00084
S17 -0.07461 0.04110 -0.13337
S18 -0.00116 0.00099 0.00055
Cu1 -0.00065 -0.00385 0.00005
Cu2 0.02609 -0.02370 0.05743
Ce1 0.00530 -0.00901 0.02210
Ce2 0.00127 -0.00004 -0.00208
Ce3 -0.00070 0.00030 0.00200
Ce4 -0.00043 -0.00011 -0.00005

S17 moved by 0.00000 0.00000 -0.01500; energy -61393.506378
F1 -0.00186 0.00107 -0.00317
F2 0.01612 0.00051 0.00106
Si1 -0.00005 -0.00017 0.00442
Si2 0.00529 -0.00677 -0.00390
Si3 -0.00195 -0.00116 -0.00035
Si4 -0.00125 -0.00073 -0.00287
Si5 -0.03514 -0.00797 -0.02697
Si6 0.00120 -0.00018 0.00543
S1 0.00173 0.00122 -0.00349
S2 0.00300 0.00363 0.00551
S3 0.00029 0.00070 -0.00240
S4 -0.02200 0.00394 -0.01445
S5 -0.00245 0.00653 -0.00425
S6 0.00088 0.00041 -0.00037
S7 -0.00580 -0.00422 -0.01127
S8 -0.00295 0.00220 -0.00308
S9 -0.00249 -0.00019 0.00128
S10 0.00019 -0.00156 -0.00332
S11 0.00158 0.00284 0.00141
S12 0.00100 0.00146 0.00161
S13 0.00059 0.00178 0.00077
S14 -0.00069 0.00169 -0.00293
S15 0.00168 0.00265 0.00318
S16 -0.00084 -0.00124 -0.00028
S17 0.07261 -0.04104 0.12963
S18 -0.00035 -0.00045 -0.00171
Cu1 0.00175 -0.00216 0.00197
Cu2 -0.02469 0.02769 -0.05209
Ce1 -0.00624 0.01035 -0.02188
Ce2 -0.00029 0.00044 0.00266
Ce3 -0.00015 -0.00091 -0.00150
Ce4 0.00130 -0.00035 0.00135

Cu1 moved by 0.01500 0.00000 0.00000; energy -61393.507116
F1 -0.00456 0.00222 -0.00346
F2 0.00170 -0.00112 -0.00279
Si1 -0.00013 -0.00057 0.00165
Si2 -0.00547 0.00554 -0.00598
Si3 -0.00142 -0.00047 -0.00023
Si4 -0.00422 0.00185 0.00389
Si5 -0.00097 -0.00062 0.00686
Si6 0.00956 -0.00343 0.00090
S1 0.00053 -0.00038 -0.00099
S2 0.00053 -0.00039 -0.00158
S3 -0.00040 0.00089 -0.00126
S4 -0.00163 -0.00310 -0.00322
S5 0.00154 -0.00096 -0.00080
S6 0.00966 0.00873 -0.01437
S7 -0.00013 -0.00107 -0.00109
S8 0.00568 -0.00706 0.00606
S9 0.00120 -0.00114 0.00259
S10 -0.00029 0.00012 -0.00047
S11 0.00051 -0.00032 -0.00026
S12 0.00054 0.00119 0.00117
S13 0.00078 -0.00174 -0.00097
S14 -0.00052 0.00068 -0.00136
S15 0.00152 0.00116 0.00095
S16 -0.00083 -0.00156 -0.00035
S17 -0.00072 0.00010 -0.00179
S18 0.01735 -0.00901 -0.02648
Cu1 -0.03155 0.00799 0.04155
Cu2 -0.00065 0.00281 0.00130
Ce1 0.00168 0.00143 -0.00056
Ce2 0.00007 0.00025 0.00151
Ce3 0.00086 0.00002 -0.00034
Ce4 -0.00020 -0.00203 -0.00006

Cu1 moved by -0.01500 0.00000 0.00000; energy -61393.507102
F1 0.00139 0.00019 -0.00071
F2 0.00157 -0.00131 -0.00146
Si1 -0.00065 -0.00035 0.00165
Si2 0.00859 -0.00450 0.00418
Si3 -0.00180 -0.00048 -0.00150
Si4 0.00500 -0.00087 -0.00067
Si5 -0.00265 0.00457 -0.00195
Si6 -0.00610 -0.00064 0.00378
S1 0.00058 -0.00016 0.00134
S2 -0.00121 -0.00140 -0.00105
S3 0.00106 0.00088 -0.00136
S4 0.00050 0.00351 0.00351
S5 0.00115 -0.00089 -0.00058
S6 -0.00918 -0.00650 0.01273
S7 -0.00015 -0.00114 -0.00053
S8 -0.00836 0.00909 -0.00746
S9 -0.00298 -0.00125 0.00031
S10 -0.00083 -0.00006 -0.00029
S11 0.00054 0.00024 -0.00053
S12 0.00124 0.00119 0.00175
S13 -0.00032 0.00053 -0.00136
S14 0.00001 0.00052 -0.00095
S15 0.00009 0.00147 -0.00031
S16 -0.00077 -0.00095 0.00093
S17 0.00219 -0.00064 0.00062
S18 -0.01860 0.00907 0.02424
Cu1 0.03231 -0.01353 -0.03808
Cu2 -0.00045 0.00321 0.00072
Ce1 -0.00245 -0.00097 0.00175
Ce2 0.00085 0.00011 -0.00099
Ce3 -0.00167 -0.00056 0.00092
Ce4 0.00108 0.00162 0.00138

Cu1 moved by 0.00460 0.01428 0.00000; energy -61393.506818
F1 -0.00269 0.00211 -0.00283
F2 0.00170 -0.00093 -0.00286
Si1 -0.00055 -0.00044 0.00116
Si2 0.00407 0.00985 0.00463
Si3 -0.00115 0.00056 -0.00032
Si4 -0.00714 0.00636 0.00003
Si5 -0.00137 -0.00081 0.00706
Si6 0.00085 -0.00663 0.00129
S1 0.00212 -0.00064 -0.00155
S2 0.00090 -0.00029 -0.00136
S3 0.00033 0.00153 -0.00116
S4 -0.00005 -0.00098 -0.00209
S5 0.00143 -0.00144 -0.00051
S6 0.01595 0.01457 -0.03453
S7 -0.00004 -0.00097 -0.00050
S8 -0.01428 0.04096 -0.00851
S9 -0.00134 -0.00252 0.00154
S10 -0.00041 -0.00027 -0.00019
S11 0.00103 -0.00085 -0.00048
S12 0.00058 0.00073 0.00127
S13 0.00082 -0.00225 -0.00168
S14 0.00041 -0.00028 0.00009
S15 0.00097 -0.00052 -0.00053
S16 -0.00106 -0.00189 0.00016
S17 -0.00023 0.00022 -0.00173
S18 -0.00385 0.00574 0.01613
Cu1 0.00181 -0.07248 0.02540
Cu2 -0.00076 0.00258 0.00122
Ce1 -0.00142 0.00272 0.00221
Ce2 0.00158 0.00198 -0.00187
Ce3 0.00179 0.00314 -0.00026
Ce4 0.00000 0.00114 0.00078

Cu1 moved by -0.00460 -0.01428 0.00000; energy -61393.506911
F1 -0.00059 0.00030 -0.00141
F2 0.00157 -0.00151 -0.00138
Si1 -0.00023 -0.00047 0.00215
Si2 -0.00107 -0.00874 -0.00650
Si3 -0.00203 -0.00158 -0.00143
Si4 0.00797 -0.00543 0.00325
Si5 -0.00224 0.00479 -0.00223
Si6 0.00291 0.00268 0.00355
S1 -0.00114 0.00015 0.00203
S2 -0.00156 -0.00150 -0.00125
S3 0.00030 0.00020 -0.00148
S4 -0.00087 0.00149 0.00259
S5 0.00123 -0.00038 -0.00083
S6 -0.01604 -0.01287 0.03473
S7 -0.00025 -0.00123 -0.00112
S8 0.01028 -0.03576 0.00683
S9 -0.00034 0.00018 0.00137
S10 -0.00070 0.00033 -0.00057
S11 0.00002 0.00080 -0.00031
S12 0.00118 0.00166 0.00166
S13 -0.00035 0.00103 -0.00061
S14 -0.00095 0.00150 -0.00241
S15 0.00066 0.00317 0.00122
S16 -0.00053 -0.00060 0.00040
S17 0.00173 -0.00078 0.00061
S18 0.00226 -0.00503 -0.01722
Cu1 0.00087 0.06347 -0.02504
Cu2 -0.00032 0.00345 0.00078
Ce1 0.00070 -0.00229 -0.00105
Ce2 -0.00069 -0.00165 0.00245
Ce3 -0.00263 -0.00373 0.00079
Ce4 0.00086 -0.00165 0.00045

Cu1 moved by 0.00000 0.00000 0.01500; energy -61393.506534
F1 -0.00197 0.00186 -0.00286
F2 0.00170 -0.00125 -0.00277
Si1 -0.00018 -0.00076 0.00185
Si2 -0.00084 0.00433 -0.00302
Si3 -0.00207 -0.00007 0.00062
Si4 0.00562 -0.00488 0.00420
Si5 -0.00093 0.00120 0.00499
Si6 -0.00411 -0.00725 0.00472
S1 0.00223 0.00020 -0.00242
S2 -0.00051 -0.00037 -0.00191
S3 0.00078 0.00151 -0.00158
S4 0.00045 -0.00045 -0.00154
S5 0.00162 -0.00095 -0.00151
S6 -0.01841 -0.03348 0.05622
S7 -0.00046 -0.00071 -0.00097
S8 0.00214 -0.00290 -0.00007
S9 -0.00029 -0.00091 0.00240
S10 -0.00066 -0.00005 -0.00054
S11 0.00052 0.00011 -0.00012
S12 0.00084 0.00111 0.00068
S13 -0.00026 -0.00012 -0.00115
S14 0.00000 0.00024 -0.00094
S15 0.00109 0.00110 0.00072
S16 -0.00095 -0.00143 -0.00029
S17 -0.00002 -0.00026 -0.00155
S18 -0.02514 0.02758 0.05248
Cu1 0.03973 0.01323 -0.10972
Cu2 -0.00084 0.00287 0.00149
Ce1 0.00056 0.00082 -0.00056
Ce2 0.00084 0.00001 -0.00031
Ce3 -0.00126 -0.00149 0.00065
Ce4 0.00074 0.00115 0.00283

Cu1 moved by 0.00000 0.00000 -0.01500; energy -61393.506506
F1 -0.00124 0.00058 -0.00134
F2 0.00156 -0.00118 -0.00149
Si1 -0.00064 -0.00015 0.00143
Si2 0.00419 -0.00325 0.00136
Si3 -0.00112 -0.00088 -0.00236
Si4 -0.00497 0.00587 -0.00091
Si5 -0.00270 0.00274 -0.00009
Si6 0.00771 0.00314 -0.00002
S1 -0.00114 -0.00075 0.00282
S2 -0.00011 -0.00140 -0.00070
S3 -0.00012 0.00028 -0.00102
S4 -0.00147 0.00104 0.00192
S5 0.00107 -0.00091 0.00016
S6 0.01740 0.03269 -0.05402
S7 0.00016 -0.00149 -0.00064
S8 -0.00487 0.00449 -0.00126
S9 -0.00151 -0.00151 0.00048
S10 -0.00047 0.00010 -0.00021
S11 0.00057 -0.00022 -0.00069
S12 0.00093 0.00125 0.00226
S13 0.00074 -0.00118 -0.00117
S14 -0.00048 0.00092 -0.00131
S15 0.00051 0.00149 -0.00014
S16 -0.00067 -0.00113 0.00086
S17 0.00149 -0.00027 0.00037
S18 0.02604 -0.02903 -0.05705
Cu1 -0.03993 -0.01411 0.11132
Cu2 -0.00026 0.00314 0.00053
Ce1 -0.00146 -0.00026 0.00186
Ce2 0.00015 0.00042 0.00073
Ce3 0.00052 0.00107 -0.00012
Ce4 0.00013 -0.00151 -0.00153

Ce1 moved by 0.01500 0.00000 0.00000; energy -61393.506567
F1 -0.00151 0.00033 -0.00175
F2 0.00079 0.00016 -0.00053
Si1 -0.00415 -0.00330 0.00209
Si2 0.05291 0.00532 -0.01055
Si3 -0.00022 0.00045 -0.00089
Si4 -0.00983 -0.00496 0.01242
Si5 -0.00329 0.00451 -0.00806
Si6 0.00331 0.00304 0.00166
S1 0.00044 -0.00139 0.00003
S2 0.00066 -0.00067 -0.00196
S3 0.00134 -0.00080 -0.00185
S4 0.00470 0.00770 0.00264
S5 0.00098 -0.00138 -0.00034
S6 -0.00034 0.00190 -0.00129
S7 0.00086 -0.00101 0.00012
S8 0.00924 -0.01297 -0.01260
S9 0.00297 -0.01225 0.00770
S10 0.00006 0.00094 -0.00026
S11 0.01168 0.00550 -0.00441
S12 0.00091 0.00013 0.00086
S13 0.00641 0.00072 -0.00723
S14 0.00200 0.00051 0.00047
S15 0.00611 -0.00216 0.01403
S16 -0.00122 -0.00137 -0.00040
S17 0.00653 -0.00270 0.00511
S18 -0.00227 0.00046 0.00029
Cu1 0.00264 -0.00480 0.00202
Cu2 -0.00119 0.00277 0.00070
Ce1 -0.10403 0.00714 0.00446
Ce2 0.00538 0.00374 0.00151
Ce3 0.00931 0.00516 -0.00120
Ce4 -0.00116 -0.00071 -0.00277

Ce1 moved by -0.01500 0.00000 0.00000; energy -61393.506580
F1 -0.00177 0.00212 -0.00250
F2 0.00243 -0.00260 -0.00374
Si1 0.00332 0.00238 0.00114
Si2 -0.04937 -0.00453 0.00873
Si3 -0.00301 -0.00145 -0.00088
Si4 0.01071 0.00579 -0.00924
Si5 -0.00011 -0.00049 0.01305
Si6 0.00034 -0.00706 0.00311
S1 0.00060 0.00086 0.00042
S2 -0.00137 -0.00114 -0.00066
S3 -0.00073 0.00254 -0.00083
S4 -0.00636 -0.00767 -0.00231
S5 0.00172 -0.00049 -0.00104
S6 0.00056 0.00038 -0.00030
S7 -0.00111 -0.00125 -0.00169
S8 -0.01125 0.01427 0.01054
S9 -0.00602 0.01032 -0.00523
S10 -0.00105 -0.00088 -0.00053
S11 -0.01065 -0.00523 0.00362
S12 0.00098 0.00226 0.00200
S13 -0.00616 -0.00178 0.00499
S14 -0.00242 0.00069 -0.00282
S15 -0.00337 0.00481 -0.01267
S16 -0.00036 -0.00123 0.00103
S17 -0.00514 0.00211 -0.00629
S18 0.00075 0.00007 -0.00145
Cu1 -0.00151 -0.00123 -0.00001
Cu2 0.00007 0.00325 0.00132
Ce1 0.10293 -0.00624 -0.00297
Ce2 -0.00459 -0.00332 -0.00086
Ce3 -0.00996 -0.00553 0.00211
Ce4 0.00190 0.00028 0.00399

Ce1 moved by 0.00460 0.01428 0.00000; energy -61393.506713
F1 -0.00198 -0.00088 -0.00200
F2 -0.00183 -0.00244 0.00046
Si1 -0.00403 -0.01029 0.00316
Si2 0.01573 -0.01953 -0.00527
Si3 -0.00183 0.00126 -0.00044
Si4 -0.01188 0.02460 0.01800
Si5 0.00735 0.01761 -0.00856
Si6 0.00322 0.00477 0.00284
S1 0.00106 -0.00227 -0.00046
S2 -0.00200 -0.01072 -0.00440
S3 -0.00006 0.00138 -0.00594
S4 0.00476 0.01312 0.00151
S5 0.00177 -0.00336 -0.00089
S6 0.00331 -0.00365 -0.00084
S7 0.00085 0.00058 0.00002
S8 -0.00421 0.00973 0.00353
S9 -0.00592 0.01002 0.00061
S10 0.00028 0.00351 -0.00163
S11 0.01145 0.02055 -0.01087
S12 0.00035 0.00023 0.00062
S13 0.00002 0.00670 0.00694
S14 -0.00003 0.00395 0.00312
S15 0.00562 0.01236 0.00753
S16 -0.00075 -0.00104 0.00007
S17 -0.00061 0.00414 -0.00771
S18 -0.00185 -0.00196 -0.00042
Cu1 0.00232 -0.00139 0.00183
Cu2 -0.00249 0.00488 -0.00035
Ce1 -0.02543 -0.08106 -0.00987
Ce2 0.00233 -0.00503 0.00117
Ce3 0.00500 0.00120 0.00543
Ce4 -0.00053 0.00300 0.00282

Ce1 moved by -0.00460 -0.01428 0.00000; energy -61393.506714
F1 -0.00129 0.00331 -0.00221
F2 0.00510 -0.00002 -0.00472
Si1 0.00327 0.00937 0.00016
Si2 -0.01268 0.02073 0.00345
Si3 -0.00137 -0.00227 -0.00127
Si4 0.01246 -0.02326 -0.01444
Si5 -0.01097 -0.01359 0.01344
Si6 0.00041 -0.00879 0.00189
S1 -0.00003 0.00174 0.00089
S2 0.00130 0.00879 0.00173
S3 0.00068 0.00032 0.00335
S4 -0.00667 -0.01357 -0.00094
S5 0.00091 0.00152 -0.00049
S6 -0.00298 0.00589 -0.00078
S7 -0.00115 -0.00283 -0.00166
S8 0.00150 -0.00786 -0.00493
S9 0.00410 -0.01251 0.00232
S10 -0.00137 -0.00344 0.00085
S11 -0.00956 -0.01870 0.00976
S12 0.00145 0.00216 0.00228
S13 0.00028 -0.00777 -0.00901
S14 -0.00045 -0.00271 -0.00548
S15 -0.00393 -0.00972 -0.00685
S16 -0.00085 -0.00148 0.00050
S17 0.00206 -0.00514 0.00717
S18 0.00036 0.00247 -0.00073
Cu1 -0.00123 -0.00458 0.00018
Cu2 0.00138 0.00113 0.00237
Ce1 0.02500 0.08066 0.01006
Ce2 -0.00142 0.00540 -0.00057
Ce3 -0.00570 -0.00180 -0.00476
Ce4 0.00137 -0.00345 -0.00153

Ce1 moved by 0.00000 0.00000 0.01500; energy -61393.506829
F1 -0.00142 -0.00073 -0.00199
F2 0.00502 -0.00050 -0.00223
Si1 -0.00024 0.00337 0.01305
Si2 -0.00169 0.00090 -0.02816
Si3 -0.00425 -0.00097 0.00312
Si4 0.00674 0.01283 -0.01280
Si5 -0.01861 -0.00438 -0.00505
Si6 0.00124 0.00847 0.00366
S1 0.00219 -0.00226 -0.00252
S2 0.00212 -0.00053 0.00198
S3 -0.00064 -0.00361 -0.00519
S4 0.00341 -0.00015 0.01021
S5 0.00108 0.00012 -0.00484
S6 0.00065 -0.00162 0.00206
S7 0.00109 -0.00318 -0.00332
S8 -0.01016 0.01070 0.01639
S9 0.00283 -0.00418 0.01443
S10 -0.00198 0.00143 -0.00509
S11 -0.00204 -0.00415 0.00927
S12 0.00195 0.00153 -0.00274
S13 -0.00594 0.00869 0.02686
S14 0.00049 0.00200 -0.01287
S15 0.01038 0.00052 0.02252
S16 -0.00089 -0.00017 -0.00191
S17 0.00906 -0.01001 0.02202
S18 -0.00070 -0.00276 -0.00129
Cu1 -0.00061 -0.00092 -0.00020
Cu2 0.00015 0.00260 0.00318
Ce1 0.00312 -0.01121 -0.07017
Ce2 -0.00167 -0.00190 0.00494
Ce3 -0.00445 0.00363 -0.00396
Ce4 0.00379 -0.00356 0.01066

Ce1 moved by 0.00000 0.00000 -0.01500; energy -61393.506820
F1 -0.00186 0.00319 -0.00226
F2 -0.00174 -0.00194 -0.00199
Si1 -0.00056 -0.00437 -0.00989
Si2 0.00486 0.00023 0.02638
Si3 0.00108 -0.00002 -0.00484
Si4 -0.00580 -0.01187 0.01581
Si5 0.01487 0.00837 0.00979
Si6 0.00244 -0.01261 0.00115
S1 -0.00117 0.00175 0.00296
S2 -0.00278 -0.00128 -0.00456
S3 0.00124 0.00537 0.00244
S4 -0.00438 0.00074 -0.00978
S5 0.00161 -0.00199 0.00347
S6 -0.00039 0.00386 -0.00363
S7 -0.00141 0.00095 0.00169
S8 0.00795 -0.00925 -0.01818
S9 -0.00484 0.00182 -0.01160
S10 0.00091 -0.00137 0.00433
S11 0.00305 0.00408 -0.00996
S12 -0.00017 0.00084 0.00567
S13 0.00582 -0.00906 -0.02814
S14 -0.00097 -0.00079 0.01059
S15 -0.00818 0.00210 -0.02158
S16 -0.00071 -0.00234 0.00247
S17 -0.00740 0.00855 -0.02196
S18 -0.00078 0.00330 0.00011
Cu1 0.00170 -0.00509 0.00221
Cu2 -0.00129 0.00341 -0.00118
Ce1 -0.00433 0.01217 0.06967
Ce2 0.00262 0.00223 -0.00428
Ce3 0.00360 -0.00416 0.00453
Ce4 -0.00299 0.00319 -0.00943

Ce2 moved by 0.01500 0.00000 0.00000; energy -61393.506620
F1 -0.00187 0.00455 -0.00297
F2 0.00164 -0.00081 -0.00181
Si1 0.04494 0.00483 0.01024
Si2 -0.00723 -0.00680 -0.00210
Si3 -0.00866 -0.00300 -0.01281
Si4 0.00166 0.00152 0.00103
Si5 -0.00029 0.00160 0.00171
Si6 -0.00325 -0.01192 -0.00115
S1 0.00075 0.00025 0.00319
S2 -0.00028 -0.00050 -0.00114
S3 0.00927 -0.00450 0.00499
S4 -0.00014 0.00091 -0.00003
S5 0.00136 -0.00189 0.00113
S6 0.00033 0.00017 -0.00047
S7 0.00948 0.01728 0.01149
S8 0.00590 0.00578 -0.00373
S9 0.00349 0.00102 -0.00047
S10 0.00011 -0.00234 -0.01483
S11 -0.00017 0.00011 0.00034
S12 0.00749 0.00253 0.00405
S13 -0.00041 -0.00175 -0.00067
S14 0.01064 -0.01008 -0.01190
S15 0.00262 0.00291 0.00067
S16 0.00687 0.00841 0.00688
S17 0.00001 -0.00097 0.00021
S18 0.00037 0.00194 -0.00030
Cu1 0.00015 -0.00170 0.00135
Cu2 0.00070 0.00492 0.00191
Ce1 0.00455 0.00058 -0.00151
Ce2 -0.09751 -0.01660 -0.00166
Ce3 -0.00261 0.00119 0.00374
Ce4 0.01006 0.00237 0.00460

Ce2 moved by -0.01500 0.00000 0.00000; energy -61393.506610
F1 -0.00141 -0.00209 -0.00128
F2 0.00162 -0.00162 -0.00244
Si1 -0.04599 -0.00614 -0.00753
Si2 0.01053 0.00787 0.00022
Si3 0.00537 0.00182 0.01103
Si4 -0.00086 -0.00053 0.00216
Si5 -0.00335 0.00240 0.00308
Si6 0.00691 0.00775 0.00587
S1 0.00025 -0.00075 -0.00271
S2 -0.00041 -0.00132 -0.00149
S3 -0.00782 0.00599 -0.00734
S4 -0.00090 -0.00038 0.00046
S5 0.00139 0.00008 -0.00250
S6 -0.00004 0.00209 -0.00109
S7 -0.01012 -0.02036 -0.01349
S8 -0.00877 -0.00408 0.00248
S9 -0.00542 -0.00341 0.00351
S10 0.00025 0.00230 0.01314
S11 0.00107 -0.00016 -0.00123
S12 -0.00569 0.00007 -0.00140
S13 0.00081 0.00051 -0.00166
S14 -0.01267 0.01207 0.00993
S15 -0.00104 -0.00019 -0.00002
S16 -0.00831 -0.01107 -0.00630
S17 0.00150 0.00042 -0.00137
S18 -0.00185 -0.00136 -0.00083
Cu1 0.00094 -0.00433 0.00067
Cu2 -0.00182 0.00111 0.00015
Ce1 -0.00537 -0.00017 0.00281
Ce2 0.09855 0.01810 0.00371
Ce3 0.00191 -0.00188 -0.00299
Ce4 -0.00925 -0.00273 -0.00354

Ce2 moved by 0.00460 0.01428 0.00000; energy -61393.506437
F1 -0.00026 -0.00181 -0.00259
F2 0.00217 -0.00209 -0.00248
Si1 0.02184 -0.02136 0.00028
Si2 -0.00940 -0.01043 -0.00805
Si3 -0.01221 0.01617 -0.02452
Si4 -0.00007 0.00086 0.00139
Si5 -0.00056 0.00569 0.00156
Si6 -0.00177 0.00753 0.00269
S1 0.00401 -0.00672 0.00151
S2 -0.00074 -0.00265 -0.00085
S3 -0.00561 0.00760 -0.00259
S4 -0.00016 0.00093 0.00072
S5 0.00045 -0.00430 0.00483
S6 -0.00005 0.00011 -0.00026
S7 0.01468 0.02855 0.01591
S8 0.00438 0.01312 -0.00238
S9 0.00238 0.00747 0.00225
S10 -0.00284 0.01075 -0.00630
S11 0.00097 0.00062 -0.00007
S12 0.00375 0.00360 0.00692
S13 0.00006 -0.00024 -0.00050
S14 -0.00666 0.01159 -0.00175
S15 0.00302 0.00496 0.00253
S16 0.01528 0.04808 0.01444
S17 0.00010 -0.00200 -0.00050
S18 -0.00077 -0.00265 -0.00107
Cu1 0.00050 -0.00080 0.00095
Cu2 0.00010 0.00692 0.00252
Ce1 0.00452 -0.00601 -0.00212
Ce2 -0.04616 -0.11378 0.00130
Ce3 0.00049 0.00006 -0.00180
Ce4 0.00855 0.00026 -0.00196

Ce2 moved by -0.00460 -0.01428 0.00000; energy -61393.506429
F1 -0.00296 0.00415 -0.00168
F2 0.00109 -0.00036 -0.00176
Si1 -0.02310 0.02053 0.00286
Si2 0.01274 0.01152 0.00614
Si3 0.00864 -0.01705 0.02217
Si4 0.00091 0.00009 0.00173
Si5 -0.00309 -0.00166 0.00322
Si6 0.00544 -0.01130 0.00217
S1 -0.00288 0.00610 -0.00101
S2 0.00006 0.00082 -0.00175
S3 0.00661 -0.00576 -0.00003
S4 -0.00088 -0.00042 -0.00025
S5 0.00230 0.00244 -0.00609
S6 0.00031 0.00215 -0.00126
S7 -0.01622 -0.03218 -0.01843
S8 -0.00756 -0.01179 0.00179
S9 -0.00430 -0.00989 0.00089
S10 0.00228 -0.01073 0.00533
S11 -0.00013 -0.00061 -0.00081
S12 -0.00180 -0.00108 -0.00408
S13 0.00033 -0.00100 -0.00184
S14 0.00640 -0.01038 -0.00070
S15 -0.00148 -0.00219 -0.00184
S16 -0.01575 -0.04800 -0.01341
S17 0.00145 0.00143 -0.00062
S18 -0.00082 0.00323 -0.00010
Cu1 0.00060 -0.00520 0.00109
Cu2 -0.00123 -0.00091 -0.00046
Ce1 -0.00528 0.00642 0.00325
Ce2 0.04697 0.11332 -0.00017
Ce3 -0.00109 -0.00082 0.00262
Ce4 -0.00758 -0.00086 0.00304

Ce2 moved by 0.00000 0.00000 0.01500; energy -61393.506823
F1 -0.00139 0.00218 -0.00096
F2 0.00284 -0.00174 -0.00471
Si1 0.00284 -0.00269 -0.02157
Si2 0.00102 -0.00750 0.01561
Si3 -0.00981 -0.01519 -0.00634
Si4 0.00209 0.00124 0.00495
Si5 -0.00306 0.00211 0.00828
Si6 0.00165 -0.00406 -0.00180
S1 -0.00014 0.00230 0.00352
S2 -0.00036 -0.00006 -0.00364
S3 0.00434 -0.00389 0.00927
S4 -0.00242 0.00370 -0.00352
S5 0.00314 0.00072 -0.00104
S6 -0.00077 0.00190 -0.00222
S7 0.01064 0.01385 0.01611
S8 -0.00451 -0.00498 0.00577
S9 -0.00044 0.00311 0.00173
S10 -0.00914 0.00093 0.02259
S11 0.00067 -0.00090 -0.00164
S12 0.00289 0.00614 0.00807
S13 -0.00074 -0.00190 -0.00599
S14 -0.00266 0.00288 0.01142
S15 0.00208 -0.00017 -0.00490
S16 0.00257 0.00255 0.00767
S17 0.00069 0.00033 -0.00301
S18 -0.00042 0.00178 0.00120
Cu1 0.00181 -0.00571 0.00047
Cu2 0.00007 0.00340 0.00141
Ce1 0.00084 0.00074 0.00531
Ce2 -0.00249 0.00187 -0.07087
Ce3 -0.00380 0.00322 0.01251
Ce4 0.00198 -0.00614 -0.00365

Ce2 moved by 0.00000 0.00000 -0.01500; energy -61393.506810
F1 -0.00188 0.00025 -0.00326
F2 0.00041 -0.00069 0.00046
Si1 -0.00359 0.00178 0.02476
Si2 0.00226 0.00839 -0.01715
Si3 0.00665 0.01423 0.00482
Si4 -0.00125 -0.00025 -0.00177
Si5 -0.00057 0.00190 -0.00347
Si6 0.00203 0.00002 0.00660
S1 0.00114 -0.00284 -0.00313
S2 -0.00031 -0.00175 0.00101
S3 -0.00360 0.00555 -0.01189
S4 0.00134 -0.00313 0.00392
S5 -0.00043 -0.00261 -0.00043
S6 0.00103 0.00039 0.00064
S7 -0.01125 -0.01643 -0.01770
S8 0.00145 0.00652 -0.00671
S9 -0.00126 -0.00529 0.00187
S10 0.00905 -0.00084 -0.02404
S11 0.00022 0.00086 0.00076
S12 -0.00124 -0.00331 -0.00605
S13 0.00113 0.00064 0.00362
S14 0.00218 -0.00167 -0.01384
S15 -0.00050 0.00286 0.00552
S16 -0.00415 -0.00524 -0.00723
S17 0.00083 -0.00087 0.00183
S18 -0.00108 -0.00123 -0.00235
Cu1 -0.00071 -0.00035 0.00153
Cu2 -0.00118 0.00263 0.00064
Ce1 -0.00154 -0.00033 -0.00406
Ce2 0.00303 -0.00119 0.07168
Ce3 0.00310 -0.00374 -0.01154
Ce4 -0.00133 0.00572 0.00498
```

The force constants are Φ(iα, jβ) = −ΔF(jβ)/Δu(iα), with the forces at rest taken off. In the first cell the force on F1 changes by -0.25144 eV/Å along its shift, so its spring that way is 0.25144/0.015 = 16.762 eV/Å² from this one sense. The two senses are averaged, and symmetry supplies the other atoms.

An exact Φ is symmetric, and each row sums to zero over the atoms, since moving the whole crystal costs nothing. The raw one is asymmetric by 0.0018 eV/Å² in root mean square and 0.024 at most, and its sums miss zero by up to 0.00055. Both faults were taken out. That repair, weighted by the masses and applied to a mode's eigenvector, measures the mode's noise, which is taken as no less than the root-mean-square asymmetry divided by the mode's mean mass, weighted by the squared displacements. For the lowest mode its size is 8.03e-05 eV/Å²/amu, which is worth 521.47 × √8.03e-05 = 4.7 cm⁻¹. A mode whose frequency is under its own noise can't be told from zero.

Each site's own block of Φ gives the springs that hold it when all other atoms stand still, and the frequencies at which it would rattle alone:

| Site | Atoms | Principal springs (eV/Å²) | Lone frequencies (cm⁻¹) |
| --- | --- | --- | --- |
| F1 | 2 | 2.27 3.01 32.58 | 180 208 683 |
| Si1 | 2 | 14.15 19.54 23.76 | 370 435 480 |
| Si2 | 2 | 15.82 20.25 23.59 | 391 443 478 |
| Si5 | 2 | 18.05 21.67 40.48 | 418 458 626 |
| S1 | 2 | 3.84 10.34 17.93 | 181 296 390 |
| S2 | 2 | 3.92 10.73 16.60 | 182 302 375 |
| S5 | 2 | 4.78 8.47 16.39 | 201 268 373 |
| S6 | 2 | 2.19 10.80 17.16 | 136 303 382 |
| S9 | 2 | 4.33 4.65 16.29 | 192 199 372 |
| S10 | 2 | 4.52 4.59 17.60 | 196 197 386 |
| S13 | 2 | 4.22 6.18 15.77 | 189 229 366 |
| S15 | 2 | 4.50 7.17 18.51 | 195 247 396 |
| S17 | 2 | 1.75 10.43 22.38 | 122 297 436 |
| Cu1 | 2 | 0.77 5.14 8.57 | 58 148 192 |
| Ce1 | 2 | 4.27 5.93 7.17 | 91 107 118 |
| Ce2 | 2 | 4.71 5.83 8.33 | 96 106 127 |

### The modes

Dividing Φ by the square roots of the two masses gives the dynamical matrix, whose eigenvalues are the squared frequencies. Three are the crystal's rigid translations, which leaves 93 optical modes. The matrix was first split by the point group's representations, so that each mode has a label however close two frequencies lie. By symmetry the optical modes are 47A + 46B, allowed in both Raman and infrared spectra.

For the highest mode the eigenvalue is 2.9050 eV/Å²/amu, and 521.47 × √2.9050 = 888.8 cm⁻¹. These are transverse frequencies, without the field of a long polar wave. The number of atoms that take part is the inverse of the sum of the squares of their shares of the kinetic energy.

| Mode | cm⁻¹ | THz | Symmetry | Allowed in | Atoms taking part | Kinetic energy and motion |
| --- | --- | --- | --- | --- | --- | --- |
| 1 | 39.3 | 1.18 | A | Raman and infrared | 16.2 | S 45%, Ce 42% |
| 2 | 41.0 | 1.23 | B | Raman and infrared | 6.9 | Ce 50%, S 28%, Cu 17% |
| 3 | 45.5 | 1.36 | A | Raman and infrared | 5.0 | Cu 61%, Ce 17% |
| 4 | 51.2 | 1.53 | A | Raman and infrared | 11.9 | Ce 40%, S 26%, Cu 23% |
| 5 | 54.0 | 1.62 | B | Raman and infrared | 3.6 | Cu 73% |
| 6 | 59.4 | 1.78 | A | Raman and infrared | 10.2 | S 37%, Ce 36% |
| 7 | 63.3 | 1.90 | A | Raman and infrared | 12.2 | Ce 42%, S 36% |
| 8 | 63.6 | 1.91 | B | Raman and infrared | 10.0 | S 49%, Ce 26%, F 16% |
| 9 | 71.1 | 2.13 | B | Raman and infrared | 6.4 | Ce 59%, S 23%, Cu 16% |
| 10 | 73.0 | 2.19 | A | Raman and infrared | 11.2 | Ce 52%, S 33% |
| 11 | 81.7 | 2.45 | B | Raman and infrared | 10.8 | Ce 51%, S 23%, Cu 19% |
| 12 | 83.4 | 2.50 | A | Raman and infrared | 12.4 | Ce 45%, S 33% |
| 13 | 87.4 | 2.62 | B | Raman and infrared | 9.1 | Ce 63%, S 25% |
| 14 | 90.1 | 2.70 | B | Raman and infrared | 11.3 | S 55%, Ce 17%, Cu 16% |
| 15 | 90.6 | 2.72 | A | Raman and infrared | 9.9 | Cu 39%, Ce 28%, S 25% |
| 16 | 92.1 | 2.76 | A | Raman and infrared | 8.4 | Ce 67%, S 20% |
| 17 | 98.5 | 2.95 | B | Raman and infrared | 14.6 | Ce 40%, S 25%, Cu 20% |
| 18 | 107.2 | 3.21 | A | Raman and infrared | 19.3 | S 44%, Ce 24% |
| 19 | 113.1 | 3.39 | B | Raman and infrared | 16.6 | S 43%, Ce 35% |
| 20 | 114.1 | 3.42 | A | Raman and infrared | 17.1 | S 35%, Ce 24%, F 22% |
| 21 | 122.7 | 3.68 | B | Raman and infrared | 18.6 | S 36%, F 20%, Ce 19% |
| 22 | 124.7 | 3.74 | B | Raman and infrared | 16.5 | S 42%, F 24%, Ce 20% |
| 23 | 124.7 | 3.74 | A | Raman and infrared | 20.1 | S 55%, Ce 20% |
| 24 | 129.8 | 3.89 | A | Raman and infrared | 16.8 | S 49%, Cu 21% |
| 25 | 130.7 | 3.92 | B | Raman and infrared | 14.3 | S 55%, Cu 21% |
| 26 | 134.4 | 4.03 | B | Raman and infrared | 20.6 | S 63% |
| 27 | 136.9 | 4.10 | A | Raman and infrared | 21.4 | S 55%, Si 17% |
| 28 | 141.7 | 4.25 | A | Raman and infrared | 19.3 | S 62% |
| 29 | 145.4 | 4.36 | B | Raman and infrared | 16.2 | S 65%, Ce 17% |
| 30 | 146.2 | 4.38 | A | Raman and infrared | 16.2 | S 73% |
| 31 | 148.9 | 4.46 | B | Raman and infrared | 20.3 | S 60%, Si 17% |
| 32 | 149.2 | 4.47 | A | Raman and infrared | 24.9 | S 55% |
| 33 | 155.3 | 4.66 | B | Raman and infrared | 20.6 | S 67%, Si 22% |
| 34 | 155.5 | 4.66 | A | Raman and infrared | 16.4 | S 50%, Ce 22% |
| 35 | 157.5 | 4.72 | B | Raman and infrared | 17.2 | S 72% |
| 36 | 165.2 | 4.95 | B | Raman and infrared | 20.4 | S 65% |
| 37 | 167.5 | 5.02 | A | Raman and infrared | 11.4 | S 83% |
| 38 | 178.6 | 5.36 | A | Raman and infrared | 20.6 | S 73% |
| 39 | 182.3 | 5.47 | B | Raman and infrared | 12.9 | S 83% |
| 40 | 183.9 | 5.51 | A | Raman and infrared | 20.2 | S 76% |
| 41 | 185.9 | 5.57 | B | Raman and infrared | 16.2 | S 71% |
| 42 | 193.9 | 5.81 | A | Raman and infrared | 12.7 | S 84% |
| 43 | 194.5 | 5.83 | B | Raman and infrared | 17.6 | S 76% |
| 44 | 197.0 | 5.91 | B | Raman and infrared | 16.8 | S 71% |
| 45 | 197.9 | 5.93 | A | Raman and infrared | 13.7 | S 80% |
| 46 | 203.0 | 6.08 | B | Raman and infrared | 21.1 | S 69% |
| 47 | 208.9 | 6.26 | A | Raman and infrared | 12.9 | S 75% |
| 48 | 224.4 | 6.73 | B | Raman and infrared | 20.6 | S 67% |
| 49 | 224.5 | 6.73 | A | Raman and infrared | 16.8 | S 82% |
| 50 | 227.1 | 6.81 | A | Raman and infrared | 20.1 | S 72% |
| 51 | 232.6 | 6.97 | B | Raman and infrared | 17.5 | S 82% |
| 52 | 233.9 | 7.01 | A | Raman and infrared | 11.9 | S 85% |
| 53 | 239.1 | 7.17 | B | Raman and infrared | 10.4 | S 86% |
| 54 | 242.4 | 7.27 | A | Raman and infrared | 21.0 | S 79%, Si 16% |
| 55 | 243.4 | 7.30 | B | Raman and infrared | 10.3 | S 85% |
| 56 | 252.6 | 7.57 | A | Raman and infrared | 18.9 | S 79% |
| 57 | 257.9 | 7.73 | B | Raman and infrared | 16.9 | S 80% |
| 58 | 268.4 | 8.05 | A | Raman and infrared | 13.4 | S 85% |
| 59 | 271.7 | 8.15 | B | Raman and infrared | 17.5 | S 75% |
| 60 | 274.8 | 8.24 | A | Raman and infrared | 15.6 | S 59%, F 23% |
| 61 | 279.8 | 8.39 | B | Raman and infrared | 10.9 | S 75% |
| 62 | 283.4 | 8.50 | A | Raman and infrared | 15.2 | S 71% |
| 63 | 285.9 | 8.57 | B | Raman and infrared | 14.5 | S 63%, F 22% |
| 64 | 293.4 | 8.80 | A | Raman and infrared | 6.1 | S 84% |
| 65 | 293.7 | 8.81 | B | Raman and infrared | 5.3 | S 89% |
| 66 | 329.3 | 9.87 | B | Raman and infrared | 4.7 | S 82% |
| 67 | 329.8 | 9.89 | A | Raman and infrared | 5.2 | S 83% |
| 68 | 341.9 | 10.25 | B | Raman and infrared | 4.1 | S 86% |
| 69 | 342.9 | 10.28 | A | Raman and infrared | 4.4 | S 82% |
| 70 | 374.3 | 11.22 | B | Raman and infrared | 20.1 | S 82% |
| 71 | 377.8 | 11.33 | A | Raman and infrared | 18.6 | S 85% |
| 72 | 390.0 | 11.69 | B | Raman and infrared | 18.5 | S 93% |
| 73 | 392.3 | 11.76 | A | Raman and infrared | 18.1 | S 91% |
| 74 | 432.6 | 12.97 | A | Raman and infrared | 10.4 | S 80%; stretches Si–S |
| 75 | 435.6 | 13.06 | B | Raman and infrared | 13.0 | S 81%; stretches Si–S |
| 76 | 446.4 | 13.38 | B | Raman and infrared | 8.0 | S 53%, Si 47%; stretches Si–S |
| 77 | 456.1 | 13.67 | A | Raman and infrared | 8.5 | S 54%, Si 45%; stretches Si–S |
| 78 | 480.0 | 14.39 | A | Raman and infrared | 7.6 | Si 54%, S 46%; stretches Si–S |
| 79 | 480.2 | 14.40 | B | Raman and infrared | 6.7 | Si 54%, S 45%; stretches Si–S |
| 80 | 507.8 | 15.22 | A | Raman and infrared | 7.0 | Si 61%, S 38%; stretches Si–S |
| 81 | 522.5 | 15.66 | B | Raman and infrared | 7.5 | Si 64%, S 35%; stretches Si–S |
| 82 | 537.0 | 16.10 | A | Raman and infrared | 5.2 | Si 63%, S 37%; stretches Si–S |
| 83 | 542.0 | 16.25 | A | Raman and infrared | 4.7 | Si 62%, S 38%; stretches Si–S |
| 84 | 543.4 | 16.29 | B | Raman and infrared | 9.9 | Si 62%, S 38%; stretches Si–S |
| 85 | 545.1 | 16.34 | B | Raman and infrared | 8.6 | Si 62%, S 37%; stretches Si–S |
| 86 | 575.9 | 17.27 | A | Raman and infrared | 9.8 | Si 63%, S 37%; stretches Si–S |
| 87 | 579.2 | 17.36 | B | Raman and infrared | 4.4 | Si 64%, S 35%; stretches Si–S |
| 88 | 584.6 | 17.53 | A | Raman and infrared | 10.2 | Si 63%, S 36%; stretches Si–S |
| 89 | 585.7 | 17.56 | B | Raman and infrared | 9.2 | Si 59%, S 39%; stretches Si–S |
| 90 | 595.7 | 17.86 | A | Raman and infrared | 6.8 | Si 57%, S 40%; stretches Si–S |
| 91 | 597.9 | 17.93 | B | Raman and infrared | 8.9 | Si 59%, S 40%; stretches Si–S |
| 92 | 886.9 | 26.59 | A | Raman and infrared | 4.0 | F 54%, Si 45%; stretches Si–F |
| 93 | 888.8 | 26.65 | B | Raman and infrared | 4.0 | F 54%, Si 45%; stretches Si–F |

The eigenvectors of the lowest and highest modes follow, weighted by mass and of unit length, with one partner of any degenerate set:

| Atom | 39 cm⁻¹ (A) | 41 cm⁻¹ (B) | 45 cm⁻¹ (A) | 887 cm⁻¹ (A) | 889 cm⁻¹ (B) |
| --- | --- | --- | --- | --- | --- |
| F1 | -0.051 -0.012 -0.024 | 0.097 0.063 0.030 | -0.081 -0.105 0.059 | -0.365 0.189 -0.318 | 0.364 -0.188 0.319 |
| F2 | 0.051 0.012 -0.024 | 0.097 0.063 -0.030 | 0.081 0.105 0.059 | 0.364 -0.189 -0.318 | 0.363 -0.188 -0.319 |
| Si1 | -0.126 -0.094 0.014 | -0.021 -0.031 -0.019 | 0.063 -0.060 0.020 | 0.000 0.002 -0.007 | -0.003 -0.001 0.000 |
| Si2 | 0.110 0.046 -0.002 | -0.021 -0.003 -0.043 | -0.022 0.001 0.029 | -0.010 0.008 0.010 | -0.013 0.011 0.009 |
| Si3 | -0.110 -0.046 -0.002 | -0.021 -0.003 0.043 | 0.022 -0.001 0.029 | 0.010 -0.008 0.010 | -0.013 0.011 -0.009 |
| Si4 | 0.126 0.094 0.014 | -0.021 -0.031 0.019 | -0.063 0.060 0.020 | 0.000 -0.002 -0.007 | -0.003 -0.001 0.000 |
| Si5 | 0.108 0.072 -0.010 | 0.048 -0.031 -0.058 | 0.041 0.050 0.046 | -0.359 0.131 0.282 | -0.356 0.129 0.287 |
| Si6 | -0.108 -0.072 -0.010 | 0.048 -0.031 0.058 | -0.041 -0.050 0.046 | 0.359 -0.131 0.282 | -0.356 0.129 -0.287 |
| S1 | -0.150 -0.086 -0.008 | -0.022 -0.004 0.049 | -0.001 -0.051 0.066 | -0.001 0.002 -0.027 | 0.001 -0.003 0.027 |
| S2 | 0.181 0.074 -0.042 | -0.053 -0.017 0.042 | -0.086 0.052 0.061 | 0.002 0.001 0.003 | 0.001 0.001 0.000 |
| S3 | -0.182 -0.074 -0.042 | -0.053 -0.017 -0.042 | 0.086 -0.052 0.061 | -0.002 -0.001 0.003 | 0.001 0.001 0.000 |
| S4 | 0.150 0.086 -0.008 | -0.022 -0.004 -0.049 | 0.001 0.051 0.066 | 0.001 -0.002 -0.027 | 0.001 -0.003 -0.027 |
| S5 | -0.065 -0.038 0.036 | 0.015 -0.048 0.063 | 0.015 0.026 0.033 | -0.003 0.002 0.000 | 0.002 -0.001 -0.002 |
| S6 | 0.125 0.133 0.101 | -0.030 -0.019 0.074 | -0.070 0.072 0.029 | 0.002 -0.001 -0.001 | -0.001 0.001 0.000 |
| S7 | -0.125 -0.133 0.101 | -0.030 -0.019 -0.074 | 0.070 -0.072 0.029 | -0.002 0.001 -0.001 | -0.001 0.001 0.000 |
| S8 | 0.065 0.038 0.036 | 0.015 -0.048 -0.063 | -0.015 -0.026 0.033 | 0.003 -0.002 0.000 | 0.002 -0.001 0.002 |
| S9 | 0.094 0.050 -0.021 | -0.062 0.005 -0.077 | -0.054 0.006 -0.008 | 0.002 -0.002 0.000 | 0.001 -0.002 0.001 |
| S10 | -0.086 -0.072 -0.029 | 0.012 0.069 0.000 | 0.066 -0.085 0.018 | 0.003 0.000 0.002 | 0.001 0.001 0.002 |
| S11 | 0.086 0.072 -0.029 | 0.012 0.069 0.000 | -0.066 0.085 0.018 | -0.003 0.000 0.002 | 0.001 0.001 -0.002 |
| S12 | -0.094 -0.050 -0.021 | -0.062 0.005 0.077 | 0.054 -0.006 -0.008 | -0.002 0.002 0.000 | 0.001 -0.002 -0.001 |
| S13 | 0.131 0.103 0.029 | -0.033 -0.098 -0.108 | -0.061 0.043 0.003 | 0.000 0.000 0.002 | 0.002 0.001 -0.002 |
| S14 | -0.131 -0.103 0.029 | -0.033 -0.098 0.108 | 0.061 -0.043 0.003 | 0.000 0.000 0.002 | 0.002 0.001 0.002 |
| S15 | 0.130 0.064 0.001 | -0.053 0.004 -0.071 | -0.039 0.064 0.007 | 0.000 0.001 -0.007 | 0.001 0.000 -0.008 |
| S16 | -0.130 -0.064 0.001 | -0.053 0.004 0.071 | 0.039 -0.064 0.007 | 0.000 -0.001 -0.007 | 0.001 0.000 0.008 |
| S17 | 0.089 0.131 0.049 | 0.102 -0.126 -0.221 | 0.091 -0.025 -0.070 | 0.056 0.018 0.010 | 0.055 0.018 0.008 |
| S18 | -0.089 -0.131 0.049 | 0.103 -0.126 0.221 | -0.091 0.024 -0.070 | -0.056 -0.018 0.010 | 0.055 0.018 -0.008 |
| Cu1 | -0.069 0.038 -0.007 | 0.171 0.042 0.234 | -0.479 -0.170 -0.219 | -0.003 0.000 -0.001 | 0.001 -0.001 0.000 |
| Cu2 | 0.069 -0.038 -0.007 | 0.171 0.042 -0.234 | 0.479 0.170 -0.220 | 0.003 0.000 -0.001 | 0.001 -0.001 0.000 |
| Ce1 | 0.238 0.249 0.056 | -0.037 0.122 -0.474 | -0.061 0.129 -0.071 | 0.002 0.003 -0.001 | 0.001 0.002 -0.002 |
| Ce2 | -0.260 -0.110 -0.100 | -0.057 -0.033 -0.052 | 0.163 -0.154 0.088 | 0.001 0.001 -0.001 | 0.000 -0.002 -0.002 |
| Ce3 | 0.260 0.110 -0.100 | -0.057 -0.033 0.052 | -0.163 0.154 0.088 | -0.001 -0.001 -0.001 | 0.000 -0.002 0.002 |
| Ce4 | -0.238 -0.249 0.056 | -0.037 0.122 0.474 | 0.061 -0.129 -0.071 | -0.002 -0.003 -0.001 | 0.001 0.002 0.002 |

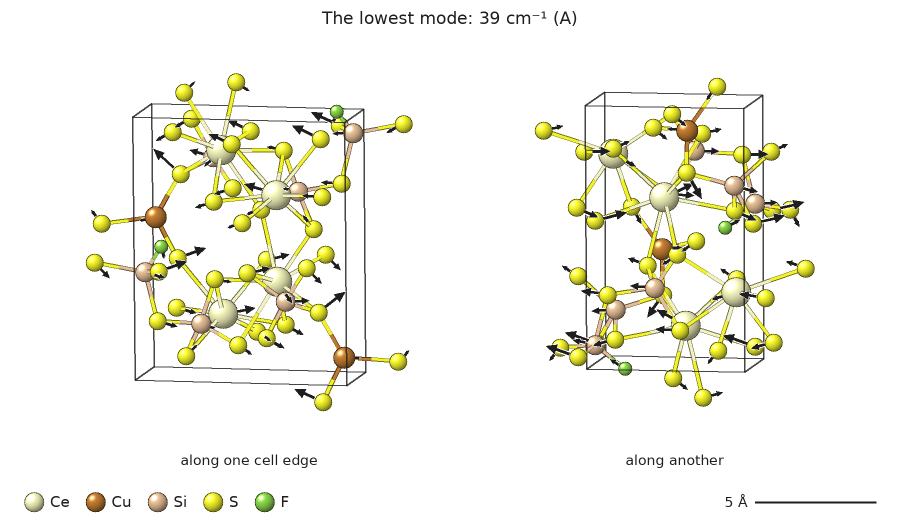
The lowest mode of polymorph F1 of Ce2CuSi3S9F, at 39 cm⁻¹ (A). Its kinetic energy and motion: S 45%, Ce 42%. The arrows give the atoms' displacements, much enlarged and seen along two edges of the cell. Those under 15% of the largest are left out.

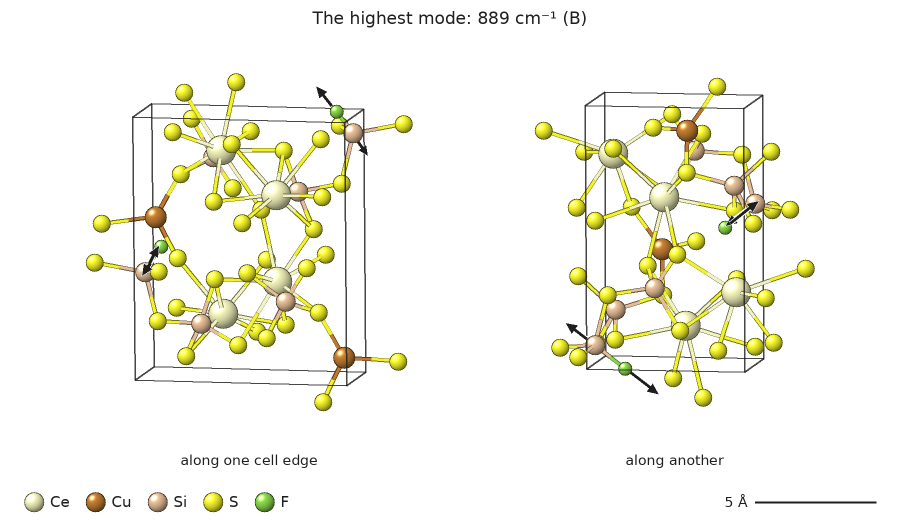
The highest mode of polymorph F1 of Ce2CuSi3S9F, at 889 cm⁻¹ (B). Its kinetic energy and motion: F 54%, Si 45%; stretches Si–F. The arrows give the atoms' displacements, much enlarged and seen along two edges of the cell. Those under 15% of the largest are left out.

### Convergence and error bars

To test the settings, a mode was frozen in, by 0.03 Å for the atom that moves most, in both senses. The table has its normal coordinate Q in Å √amu, and the returned forces projected on it, in eV/(Å √amu). The frequency is 521.47 times the root of (F₋ − F₊)/2Q.

| Mode | k-mesh | Cutoff (eV) | Q | F₊ | F₋ | cm⁻¹ |
| --- | --- | --- | --- | --- | --- | --- |
| 83 cm⁻¹ (A) | 4×3×2 | 500 | 0.54977 | -0.014199 | 0.013885 | 83.34 |
| 83 cm⁻¹ (A) | 5×4×3 | 500 | 0.54977 | -0.014203 | 0.013879 | 83.34 |
| 83 cm⁻¹ (A) | 4×3×2 | 650 | 0.54977 | -0.014199 | 0.013857 | 83.30 |
| 889 cm⁻¹ (B) | 4×3×2 | 500 | 0.25189 | -0.742453 | 0.742450 | 895.27 |
| 889 cm⁻¹ (B) | 5×4×3 | 500 | 0.25189 | -0.742454 | 0.742452 | 895.27 |
| 889 cm⁻¹ (B) | 4×3×2 | 650 | 0.25189 | -0.742706 | 0.742704 | 895.43 |

So the mode at 83 cm⁻¹ (A) moves by 0.00 for the finer mesh, 0.04 for the higher cutoff, 0.04 for freezing the mode in place of single atoms and 0.31 for the noise in the force constants, which add in quadrature to ±0.4 cm⁻¹.

So the mode at 889 cm⁻¹ (B) moves by 0.00 for the finer mesh, 0.15 for the higher cutoff, 6.48 for freezing the mode in place of single atoms and 0.04 for the noise in the force constants, which add in quadrature to ±6.5 cm⁻¹.

A frozen mode moves its atoms further than the force constants' step does, so in a stiff bond the change from freezing it is largely that longer step's anharmonicity, and overstates the error.

The error bars are numerical, and rounded up. They leave out the functional's own error, which is usually the larger, and all effects of temperature.

### Against the learned potential

The search for structures calculated the same modes in its learned interatomic potential, which is neither PET-MAD nor PET-OMat, and returned the frequencies in the last column.

| Place | DFT (cm⁻¹) | Potential (cm⁻¹) |
| --- | --- | --- |
| 1 | 39 | 38 |
| 2 | 41 | 39 |
| 3 | 45 | 49 |
| 4 | 51 | 51 |
| 5 | 54 | 56 |
| 6 | 59 | 58 |
| 7 | 63 | 60 |
| 8 | 64 | 63 |
| 9 | 71 | 70 |
| 10 | 73 | 73 |
| 11 | 82 | 80 |
| 12 | 83 | 83 |
| 13 | 87 | 87 |
| 14 | 90 | 90 |
| 15 | 91 | 92 |
| 16 | 92 | 96 |
| 17 | 98 | 100 |
| 18 | 107 | 110 |
| 19 | 113 | 116 |
| 20 | 114 | 116 |
| 21 | 123 | 125 |
| 22 | 125 | 128 |
| 23 | 125 | 128 |
| 24 | 130 | 132 |
| 25 | 131 | 135 |
| 26 | 134 | 136 |
| 27 | 137 | 139 |
| 28 | 142 | 143 |
| 29 | 145 | 150 |
| 30 | 146 | 150 |
| 31 | 149 | 152 |
| 32 | 149 | 153 |
| 33 | 155 | 157 |
| 34 | 155 | 160 |
| 35 | 158 | 164 |
| 36 | 165 | 169 |
| 37 | 168 | 172 |
| 38 | 179 | 181 |
| 39 | 182 | 184 |
| 40 | 184 | 189 |
| 41 | 186 | 190 |
| 42 | 194 | 198 |
| 43 | 195 | 199 |
| 44 | 197 | 201 |
| 45 | 198 | 201 |
| 46 | 203 | 207 |
| 47 | 209 | 212 |
| 48 | 224 | 227 |
| 49 | 224 | 229 |
| 50 | 227 | 231 |
| 51 | 233 | 237 |
| 52 | 234 | 239 |
| 53 | 239 | 243 |
| 54 | 242 | 247 |
| 55 | 243 | 250 |
| 56 | 253 | 257 |
| 57 | 258 | 264 |
| 58 | 268 | 273 |
| 59 | 272 | 276 |
| 60 | 275 | 277 |
| 61 | 280 | 285 |
| 62 | 283 | 292 |
| 63 | 286 | 292 |
| 64 | 293 | 294 |
| 65 | 294 | 295 |
| 66 | 329 | 332 |
| 67 | 330 | 332 |
| 68 | 342 | 343 |
| 69 | 343 | 344 |
| 70 | 374 | 383 |
| 71 | 378 | 385 |
| 72 | 390 | 399 |
| 73 | 392 | 401 |
| 74 | 433 | 442 |
| 75 | 436 | 445 |
| 76 | 446 | 461 |
| 77 | 456 | 470 |
| 78 | 480 | 497 |
| 79 | 480 | 498 |
| 80 | 508 | 521 |
| 81 | 522 | 537 |
| 82 | 537 | 546 |
| 83 | 542 | 552 |
| 84 | 543 | 554 |
| 85 | 545 | 556 |
| 86 | 576 | 588 |
| 87 | 579 | 592 |
| 88 | 585 | 597 |
| 89 | 586 | 598 |
| 90 | 596 | 607 |
| 91 | 598 | 610 |
| 92 | 887 | 908 |
| 93 | 889 | 910 |

Paired in order of frequency, the learned potential's 93 optical modes differ from DFT's by 7 cm⁻¹ in root mean square, and by 21 at most. Above 100 cm⁻¹ the potential is 2.1% higher at the median. Its lowest is 38 cm⁻¹ and its highest 910. Each method is on its own relaxed cell.

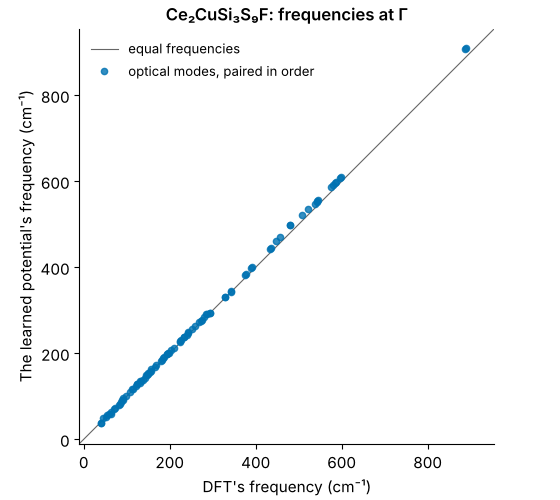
The optical frequencies at Γ of polymorph F1 of Ce2CuSi3S9F, in the learned potential against DFT, paired in order of frequency and not by symmetry. An imaginary frequency is drawn as negative.


```
Our DFT code, r²SCAN+rVV10+U with spin, the search for a lower electronic state: 32 atoms (P2_1 at rest), 3×2×2 k-points, 500 eV, 150 s on one NVIDIA H100 GPU
Our DFT code, r²SCAN+rVV10+U with spin, a relaxation of the cell and the atoms: 32 atoms (P2_1 at rest), 4×3×2 k-points, 500 eV, 158 s on one NVIDIA H100 GPU
Our DFT code, r²SCAN+rVV10+U with spin, the forces and stress at rest: 32 atoms (P2_1 at rest), 4×3×2 k-points, 500 eV, 25 s on one NVIDIA H100 GPU
Our DFT code, r²SCAN+rVV10+U with spin, the forces of a displaced cell: 32 atoms (P2_1 at rest), 4×3×2 k-points, 500 eV, 25 s (median of 96 runs) on one NVIDIA H100 GPU
Our DFT code, r²SCAN+rVV10+U with spin, the forces of a frozen mode: 32 atoms (P2_1 at rest), 4×3×2 k-points, 500 eV, 32 s (median of 4 runs) on one NVIDIA H100 GPU
Our DFT code, r²SCAN+rVV10+U with spin, the forces of a frozen mode: 32 atoms (P2_1 at rest), 5×4×3 k-points, 500 eV, 57 s (median of 4 runs) on one NVIDIA H100 GPU
Our DFT code, r²SCAN+rVV10+U with spin, the forces of a frozen mode: 32 atoms (P2_1 at rest), 4×3×2 k-points, 650 eV, 46 s (median of 4 runs) on one NVIDIA H100 GPU
```

### Limits

Only Γ was calculated, so these modes say nothing of distortions that enlarge the cell. They are harmonic, at 0 K.

## Permittivity and Born charges: polymorph F1 of Ce2CuSi3S9F

The state of this polymorph that was run is F1-1.

### The electrons' response

A steady field polarises the electrons while the nuclei stay where they are. Density-functional perturbation theory gives that response, local fields included, here in HSE06 in our DFT code, starting from a mesh of 3×3×2 k-points. The cell is the one that was relaxed for the vibrations, in r²SCAN+rVV10 with a Hubbard U of 3.66 eV on Ce, and the axes are its Cartesian ones. The gap in this run is 3.12 eV.

It printed the following, with the sites numbered from 0 in the order F1, F2, Si1, Si2, Si3, Si4, Si5, Si6, S1, S2, S3, S4, S5, S6, S7, S8, S9, S10, S11, S12, S13, S14, S15, S16, S17, S18, Cu1, Cu2, Ce1, Ce2, Ce3, Ce4.

```
  ε∞ (high-frequency dielectric tensor):
        4.988165     0.128787    -0.000020
        0.128844     5.045510    -0.000025
       -0.000020    -0.000025     4.887176
  Born effective charges Z* (e; rows j = field, columns β = displacement):
    site 0:
        -1.26994    0.15365   -0.28412
         0.19671   -1.15220    0.02395
        -0.32188    0.12542   -1.13645
    site 1:
        -1.26975    0.15363    0.28415
         0.19673   -1.15221   -0.02401
         0.32190   -0.12547   -1.13662
    site 2:
         3.01927    0.01562    0.04549
        -0.23509    2.58067   -0.72095
        -0.16571   -0.05405    1.94683
    site 3:
         2.71146   -0.18151   -0.48205
        -0.42209    2.51162    0.51203
         0.26196   -0.14666    2.24538
    site 4:
         2.71153   -0.18144    0.48192
        -0.42226    2.51160   -0.51192
        -0.26207    0.14669    2.24534
    site 5:
         3.01931    0.01563   -0.04581
        -0.23486    2.58073    0.72097
         0.16541    0.05399    1.94674
    site 6:
         2.69645    0.59037    0.54288
         0.44158    3.71554   -1.00759
         0.38883   -0.28504    2.54823
    site 7:
         2.69616    0.59042   -0.54297
         0.44185    3.71563    1.00737
        -0.38891    0.28477    2.54842
    site 8:
        -1.56843    0.26552    0.59799
         0.32936   -1.80613   -0.63796
         0.69227   -0.67733   -1.48047
    site 9:
        -1.49160   -0.36999   -0.22200
        -0.44379   -2.43545   -0.18570
        -0.24785   -0.06369   -1.31251
    site 10:
        -1.49146   -0.36996    0.22209
        -0.44372   -2.43543    0.18591
         0.24794    0.06388   -1.31267
    site 11:
        -1.56882    0.26568   -0.59798
         0.32951   -1.80603    0.63789
        -0.69227    0.67727   -1.48018
    site 12:
        -2.01439    0.11519   -0.14713
        -0.00967   -1.31207    0.21361
        -0.04259    0.11664   -1.95292
    site 13:
        -2.17158   -0.22255    0.18216
        -0.01546   -1.61237    0.29320
        -0.08738    0.50882   -0.99351
    site 14:
        -2.17161   -0.22272   -0.18178
        -0.01554   -1.61243   -0.29315
         0.08774   -0.50871   -0.99343
    site 15:
        -2.01434    0.11517    0.14714
        -0.00974   -1.31209   -0.21365
         0.04261   -0.11672   -1.95295
    site 16:
        -2.00160   -0.08920   -0.01707
        -0.07570   -1.59227   -0.22240
        -0.04606   -0.10791   -2.03776
    site 17:
        -2.08489   -0.02721    0.02817
         0.10335   -1.72743    0.50148
        -0.18433    0.39441   -1.26652
    site 18:
        -2.08485   -0.02733   -0.02792
         0.10321   -1.72750   -0.50148
         0.18456   -0.39436   -1.26650
    site 19:
        -2.00158   -0.08916    0.01707
        -0.07563   -1.59225    0.22239
         0.04606    0.10790   -2.03781
    site 20:
        -2.10178    0.00588    0.32630
         0.03697   -2.01310   -0.42191
         0.16741   -0.26886   -1.72225
    site 21:
        -2.10193    0.00594   -0.32618
         0.03709   -2.01305    0.42192
        -0.16730    0.26887   -1.72216
    site 22:
        -1.92357   -0.18221    0.18167
        -0.10761   -1.65105   -0.61285
         0.16522   -0.54268   -1.38981
    site 23:
        -1.92368   -0.18206   -0.18149
        -0.10744   -1.65096    0.61290
        -0.16504    0.54276   -1.38979
    site 24:
        -1.42724   -0.43905   -0.20380
        -0.32953   -1.68938    0.63122
        -0.35175    0.39808   -1.30833
    site 25:
        -1.42707   -0.43916    0.20387
        -0.32970   -1.68946   -0.63109
         0.35181   -0.39791   -1.30843
    site 26:
         0.51258   -0.03610    0.03137
        -0.00089    0.97050   -0.01049
         0.06057    0.06609    0.68929
    site 27:
         0.51255   -0.03612   -0.03132
        -0.00089    0.97049    0.01047
        -0.06052   -0.06610    0.68932
    site 28:
         4.44439   -0.15917   -0.19629
         0.10067    3.77668    0.19642
        -0.15313    0.12497    3.64169
    site 29:
         4.67097    0.56061    0.03871
         0.43087    3.43632   -0.77930
         0.05927   -0.71041    3.52915
    site 30:
         4.67094    0.56082   -0.03910
         0.43110    3.43643    0.77917
        -0.05965    0.71025    3.52908
    site 31:
         4.44450   -0.15920    0.19606
         0.10062    3.77666   -0.19646
         0.15288   -0.12493    3.64160
  Z* charge neutrality: 9.617e-5 e pre-enforcement
```

The principal values of the electronic permittivity ε∞ are 4.885, 4.887 and 5.149, with a mean of 4.974. Their square roots, 2.210, 2.211 and 2.269, are the refractive indices well below the gap and above the vibrations.

The log of the vibrations tells of the spins and the U.

With spin, this code has no perturbation theory for an electric field in r²SCAN, so that is in the hybrid HSE06, without a U, on the same structure and in the same spin order.

### Born charges

A Born charge Z*(αβ) is the dipole along α that appears for each Å that the atom moves along β, which is also the force along β in a field along α. The charges have to sum to zero over the cell. Our DFT code's raw ones missed that by 9.6e-05 e, which it took off itself. The printed tensors come to the following in e, for one atom of each site:

| Site | Atoms | Mean | Principal values of the symmetric part |
| --- | --- | --- | --- |
| F1 | 2 | -1.186 | -1.59 -1.09 -0.88 |
| Si1 | 2 | 2.516 | 1.76 2.75 3.05 |
| Si2 | 2 | 2.489 | 2.15 2.34 2.98 |
| Si5 | 2 | 2.987 | 1.79 3.09 4.07 |
| S1 | 2 | -1.618 | -2.70 -1.39 -0.77 |
| S2 | 2 | -1.747 | -2.62 -1.49 -1.13 |
| S5 | 2 | -1.760 | -2.11 -1.90 -1.27 |
| S6 | 2 | -1.592 | -2.21 -1.77 -0.80 |
| S9 | 2 | -1.877 | -2.12 -1.98 -1.53 |
| S10 | 2 | -1.693 | -2.13 -1.96 -0.99 |
| S13 | 2 | -1.946 | -2.36 -2.05 -1.43 |
| S15 | 2 | -1.655 | -2.11 -1.97 -0.88 |
| S17 | 2 | -1.475 | -2.10 -1.65 -0.68 |
| Cu1 | 2 | 0.724 | 0.50 0.70 0.97 |
| Ce1 | 2 | 3.954 | 3.52 3.86 4.49 |
| Ce2 | 2 | 3.879 | 2.66 4.10 4.88 |

The mean Born charges are -1.19 on F (nominally -1), +2.66 on Si (nominally +4), -1.71 on S (nominally -2), +0.72 on Cu (nominally +1) and +3.92 on Ce (nominally +3). A Born charge differs from the ion's own charge because electrons shift along the bonds as their lengths change. The nominal charges are only those assumed for the formula, and needn't be the ions' own.

### The lattice's part

In a slow field the ions move too, along the modes that were calculated for the vibrations at Γ. A mode with the mass-weighted eigenvector e has the dipole p(α) = Σ Z*(αβ) e(β)/√m, summed over the atoms, and adds 4π(e²/4πε₀) p(α) p(β)/(V ω²) to the permittivity, where e²/4πε₀ = 14.400 eV Å.

For the mode that adds most, at 83 cm⁻¹ (A), |p|² is 0.15576 e²/amu, ω² is 0.02557 eV/Å²/amu and V is 714.09 Å³. So it adds 4π × 14.400 × 0.15576/(714.09 × 0.02557) = 1.544 to the trace, or 0.515 to the mean. All the real modes that carry a dipole follow.

| cm⁻¹ | Symmetry | Dipole p (e/√amu) | Δε xx | yy | zz | yz | xz | xy | Mean |
| --- | --- | --- | --- | --- | --- | --- | --- | --- | --- |
| 39.3 | A | 0.0000 0.0000 -0.0424 | 0.000 | 0.000 | 0.080 | 0.000 | 0.000 | 0.000 | 0.027 |
| 41.0 | B | 0.0201 0.1192 0.0000 | 0.017 | 0.583 | 0.000 | 0.000 | 0.000 | 0.098 | 0.200 |
| 45.5 | A | 0.0000 0.0000 -0.0484 | 0.000 | 0.000 | 0.078 | 0.000 | 0.000 | 0.000 | 0.026 |
| 51.2 | A | 0.0000 0.0000 -0.0119 | 0.000 | 0.000 | 0.004 | 0.000 | 0.000 | 0.000 | 0.001 |
| 54.0 | B | 0.0083 -0.0181 0.0000 | 0.002 | 0.008 | 0.000 | 0.000 | 0.000 | -0.004 | 0.003 |
| 59.4 | A | 0.0000 0.0000 0.0136 | 0.000 | 0.000 | 0.004 | 0.000 | 0.000 | 0.000 | 0.001 |
| 63.3 | A | 0.0000 0.0000 0.0997 | 0.000 | 0.000 | 0.171 | 0.000 | 0.000 | 0.000 | 0.057 |
| 63.6 | B | -0.1261 0.0969 0.0000 | 0.271 | 0.160 | 0.000 | 0.000 | 0.000 | -0.208 | 0.143 |
| 71.1 | B | 0.0474 -0.0616 0.0000 | 0.031 | 0.052 | 0.000 | 0.000 | 0.000 | -0.040 | 0.027 |
| 73.0 | A | 0.0000 0.0000 -0.0283 | 0.000 | 0.000 | 0.010 | 0.000 | 0.000 | 0.000 | 0.003 |
| 81.7 | B | -0.0334 -0.0195 0.0000 | 0.012 | 0.004 | 0.000 | 0.000 | 0.000 | 0.007 | 0.005 |
| 83.4 | A | 0.0001 0.0000 0.3947 | 0.000 | 0.000 | 1.544 | 0.000 | 0.000 | 0.000 | 0.515 |
| 87.4 | B | -0.0916 0.0015 0.0000 | 0.076 | 0.000 | 0.000 | 0.000 | 0.000 | -0.001 | 0.025 |
| 90.1 | B | 0.0373 0.1320 0.0000 | 0.012 | 0.148 | 0.000 | 0.000 | 0.000 | 0.042 | 0.053 |
| 90.6 | A | 0.0000 0.0000 -0.2045 | 0.000 | 0.000 | 0.351 | 0.000 | 0.000 | 0.000 | 0.117 |
| 92.1 | A | 0.0000 0.0000 0.0754 | 0.000 | 0.000 | 0.046 | 0.000 | 0.000 | 0.000 | 0.015 |
| 98.5 | B | -0.0566 -0.1093 0.0000 | 0.023 | 0.085 | 0.000 | 0.000 | 0.000 | 0.044 | 0.036 |
| 107.2 | A | 0.0000 0.0000 -0.2076 | 0.000 | 0.000 | 0.258 | 0.000 | 0.000 | 0.000 | 0.086 |
| 113.1 | B | -0.2812 -0.4505 0.0001 | 0.426 | 1.094 | 0.000 | 0.000 | 0.000 | 0.683 | 0.507 |
| 114.1 | A | 0.0000 0.0000 -0.2505 | 0.000 | 0.000 | 0.332 | 0.000 | 0.000 | 0.000 | 0.111 |
| 122.7 | B | 0.2828 -0.1762 0.0000 | 0.366 | 0.142 | 0.000 | 0.000 | 0.000 | -0.228 | 0.169 |
| 124.7 | B | -0.2546 0.2458 0.0000 | 0.288 | 0.268 | 0.000 | 0.000 | 0.000 | -0.278 | 0.185 |
| 124.7 | A | 0.0000 0.0000 -0.1265 | 0.000 | 0.000 | 0.071 | 0.000 | 0.000 | 0.000 | 0.024 |
| 129.8 | A | 0.0000 0.0000 0.0020 | 0.000 | 0.000 | 0.000 | 0.000 | 0.000 | 0.000 | 0.000 |
| 130.7 | B | -0.1362 0.0950 0.0000 | 0.075 | 0.036 | 0.000 | 0.000 | 0.000 | -0.052 | 0.037 |
| 134.4 | B | -0.4282 -0.0079 0.0001 | 0.700 | 0.000 | 0.000 | 0.000 | 0.000 | 0.013 | 0.233 |
| 136.9 | A | 0.0000 0.0000 0.2372 | 0.000 | 0.000 | 0.207 | 0.000 | 0.000 | 0.000 | 0.069 |
| 141.7 | A | 0.0000 0.0000 0.1885 | 0.000 | 0.000 | 0.122 | 0.000 | 0.000 | 0.000 | 0.041 |
| 145.4 | B | 0.4032 0.1836 -0.0001 | 0.530 | 0.110 | 0.000 | 0.000 | 0.000 | 0.241 | 0.213 |
| 146.2 | A | 0.0000 0.0000 -0.0801 | 0.000 | 0.000 | 0.021 | 0.000 | 0.000 | 0.000 | 0.007 |
| 148.9 | B | -0.3726 -0.1891 0.0001 | 0.432 | 0.111 | 0.000 | 0.000 | 0.000 | 0.219 | 0.181 |
| 149.2 | A | 0.0000 0.0000 0.1058 | 0.000 | 0.000 | 0.035 | 0.000 | 0.000 | 0.000 | 0.012 |
| 155.3 | B | -0.1843 0.1218 0.0000 | 0.097 | 0.042 | 0.000 | 0.000 | 0.000 | -0.064 | 0.047 |
| 155.5 | A | 0.0000 0.0000 0.0036 | 0.000 | 0.000 | 0.000 | 0.000 | 0.000 | 0.000 | 0.000 |
| 157.5 | B | -0.4041 0.0415 0.0001 | 0.453 | 0.005 | 0.000 | 0.000 | 0.000 | -0.047 | 0.153 |
| 165.2 | B | 0.1259 0.1835 0.0000 | 0.040 | 0.085 | 0.000 | 0.000 | 0.000 | 0.058 | 0.042 |
| 167.5 | A | 0.0000 0.0000 0.1617 | 0.000 | 0.000 | 0.064 | 0.000 | 0.000 | 0.000 | 0.021 |
| 178.6 | A | 0.0000 0.0000 0.0599 | 0.000 | 0.000 | 0.008 | 0.000 | 0.000 | 0.000 | 0.003 |
| 182.3 | B | 0.1470 -0.2138 0.0000 | 0.045 | 0.095 | 0.000 | 0.000 | 0.000 | -0.065 | 0.047 |
| 183.9 | A | 0.0000 0.0000 0.1388 | 0.000 | 0.000 | 0.039 | 0.000 | 0.000 | 0.000 | 0.013 |
| 185.9 | B | 0.0471 0.0707 0.0000 | 0.004 | 0.010 | 0.000 | 0.000 | 0.000 | 0.007 | 0.005 |
| 193.9 | A | 0.0000 0.0000 -0.0042 | 0.000 | 0.000 | 0.000 | 0.000 | 0.000 | 0.000 | 0.000 |
| 194.5 | B | -0.1749 0.1126 0.0000 | 0.056 | 0.023 | 0.000 | 0.000 | 0.000 | -0.036 | 0.026 |
| 197.0 | B | -0.0314 0.0239 0.0000 | 0.002 | 0.001 | 0.000 | 0.000 | 0.000 | -0.001 | 0.001 |
| 197.9 | A | 0.0000 0.0000 -0.1691 | 0.000 | 0.000 | 0.050 | 0.000 | 0.000 | 0.000 | 0.017 |
| 203.0 | B | 0.1197 -0.0640 0.0000 | 0.024 | 0.007 | 0.000 | 0.000 | 0.000 | -0.013 | 0.010 |
| 208.9 | A | 0.0000 0.0000 0.0608 | 0.000 | 0.000 | 0.006 | 0.000 | 0.000 | 0.000 | 0.002 |
| 224.4 | B | 0.0206 -0.2740 0.0000 | 0.001 | 0.103 | 0.000 | 0.000 | 0.000 | -0.008 | 0.034 |
| 224.5 | A | 0.0000 0.0000 0.1190 | 0.000 | 0.000 | 0.019 | 0.000 | 0.000 | 0.000 | 0.006 |
| 227.1 | A | 0.0001 0.0000 0.4701 | 0.000 | 0.000 | 0.295 | 0.000 | 0.000 | 0.000 | 0.098 |
| 232.6 | B | -0.2015 0.1343 0.0000 | 0.052 | 0.023 | 0.000 | 0.000 | 0.000 | -0.034 | 0.025 |
| 233.9 | A | 0.0001 0.0000 0.3597 | 0.000 | 0.000 | 0.163 | 0.000 | 0.000 | 0.000 | 0.054 |
| 239.1 | B | -0.4142 0.1312 0.0001 | 0.207 | 0.021 | 0.000 | 0.000 | 0.000 | -0.066 | 0.076 |
| 242.4 | A | 0.0000 0.0000 -0.0704 | 0.000 | 0.000 | 0.006 | 0.000 | 0.000 | 0.000 | 0.002 |
| 243.4 | B | 0.4295 -0.1065 -0.0001 | 0.215 | 0.013 | 0.000 | 0.000 | 0.000 | -0.053 | 0.076 |
| 252.6 | A | 0.0000 0.0000 0.0165 | 0.000 | 0.000 | 0.000 | 0.000 | 0.000 | 0.000 | 0.000 |
| 257.9 | B | -0.0004 -0.2401 0.0000 | 0.000 | 0.060 | 0.000 | 0.000 | 0.000 | 0.000 | 0.020 |
| 268.4 | A | 0.0000 0.0000 0.0862 | 0.000 | 0.000 | 0.007 | 0.000 | 0.000 | 0.000 | 0.002 |
| 271.7 | B | 0.0859 0.7852 0.0000 | 0.007 | 0.576 | 0.000 | 0.000 | 0.000 | 0.063 | 0.194 |
| 274.8 | A | 0.0000 0.0000 0.0419 | 0.000 | 0.000 | 0.002 | 0.000 | 0.000 | 0.000 | 0.001 |
| 279.8 | B | -0.5300 -0.3162 0.0001 | 0.247 | 0.088 | 0.000 | 0.000 | 0.000 | 0.147 | 0.112 |
| 283.4 | A | 0.0000 0.0000 0.0843 | 0.000 | 0.000 | 0.006 | 0.000 | 0.000 | 0.000 | 0.002 |
| 285.9 | B | -0.2086 0.0578 0.0000 | 0.037 | 0.003 | 0.000 | 0.000 | 0.000 | -0.010 | 0.013 |
| 293.4 | A | 0.0000 0.0000 0.0035 | 0.000 | 0.000 | 0.000 | 0.000 | 0.000 | 0.000 | 0.000 |
| 293.7 | B | 0.1802 -0.2631 0.0000 | 0.026 | 0.055 | 0.000 | 0.000 | 0.000 | -0.038 | 0.027 |
| 329.3 | B | -0.2306 -0.4611 0.0001 | 0.034 | 0.135 | 0.000 | 0.000 | 0.000 | 0.068 | 0.056 |
| 329.8 | A | 0.0000 0.0000 0.1871 | 0.000 | 0.000 | 0.022 | 0.000 | 0.000 | 0.000 | 0.007 |
| 341.9 | B | -0.3388 -0.1564 0.0001 | 0.068 | 0.014 | 0.000 | 0.000 | 0.000 | 0.031 | 0.027 |
| 342.9 | A | 0.0000 0.0000 -0.3172 | 0.000 | 0.000 | 0.059 | 0.000 | 0.000 | 0.000 | 0.020 |
| 374.3 | B | 0.2730 -0.1367 0.0000 | 0.037 | 0.009 | 0.000 | 0.000 | 0.000 | -0.018 | 0.015 |
| 377.8 | A | 0.0000 0.0000 -0.0741 | 0.000 | 0.000 | 0.003 | 0.000 | 0.000 | 0.000 | 0.001 |
| 390.0 | B | -0.0464 -0.0123 0.0000 | 0.001 | 0.000 | 0.000 | 0.000 | 0.000 | 0.000 | 0.000 |
| 392.3 | A | 0.0000 0.0000 0.1664 | 0.000 | 0.000 | 0.012 | 0.000 | 0.000 | 0.000 | 0.004 |
| 432.6 | A | 0.0000 0.0000 -0.0326 | 0.000 | 0.000 | 0.000 | 0.000 | 0.000 | 0.000 | 0.000 |
| 435.6 | B | 0.0129 -0.2578 0.0000 | 0.000 | 0.024 | 0.000 | 0.000 | 0.000 | -0.001 | 0.008 |
| 446.4 | B | -0.2294 -1.0428 0.0001 | 0.018 | 0.376 | 0.000 | 0.000 | 0.000 | 0.083 | 0.131 |
| 456.1 | A | 0.0000 0.0000 0.1985 | 0.000 | 0.000 | 0.013 | 0.000 | 0.000 | 0.000 | 0.004 |
| 480.0 | A | 0.0001 0.0000 0.7541 | 0.000 | 0.000 | 0.170 | 0.000 | 0.000 | 0.000 | 0.057 |
| 480.2 | B | -0.7477 0.3449 0.0001 | 0.167 | 0.036 | 0.000 | 0.000 | 0.000 | -0.077 | 0.068 |
| 507.8 | A | -0.0001 0.0000 -0.3988 | 0.000 | 0.000 | 0.042 | 0.000 | 0.000 | 0.000 | 0.014 |
| 522.5 | B | 0.2468 -0.3014 0.0000 | 0.015 | 0.023 | 0.000 | 0.000 | 0.000 | -0.019 | 0.013 |
| 537.0 | A | 0.0001 0.0000 0.6647 | 0.000 | 0.000 | 0.106 | 0.000 | 0.000 | 0.000 | 0.035 |
| 542.0 | A | 0.0000 0.0000 -0.1070 | 0.000 | 0.000 | 0.003 | 0.000 | 0.000 | 0.000 | 0.001 |
| 543.4 | B | 0.2507 0.9001 -0.0001 | 0.015 | 0.189 | 0.000 | 0.000 | 0.000 | 0.053 | 0.068 |
| 545.1 | B | -0.4547 0.0061 0.0001 | 0.048 | 0.000 | 0.000 | 0.000 | 0.000 | -0.001 | 0.016 |
| 575.9 | A | 0.0001 0.0000 0.4298 | 0.000 | 0.000 | 0.038 | 0.000 | 0.000 | 0.000 | 0.013 |
| 579.2 | B | 0.9380 -0.4859 -0.0001 | 0.181 | 0.048 | 0.000 | 0.000 | 0.000 | -0.094 | 0.076 |
| 584.6 | A | 0.0000 0.0000 -0.3077 | 0.000 | 0.000 | 0.019 | 0.000 | 0.000 | 0.000 | 0.006 |
| 585.7 | B | 0.5796 0.3661 -0.0001 | 0.067 | 0.027 | 0.000 | 0.000 | 0.000 | 0.043 | 0.031 |
| 595.7 | A | -0.0001 0.0000 -0.5723 | 0.000 | 0.000 | 0.064 | 0.000 | 0.000 | 0.000 | 0.021 |
| 597.9 | B | 0.2303 0.4636 -0.0001 | 0.010 | 0.041 | 0.000 | 0.000 | 0.000 | 0.021 | 0.017 |
| 886.9 | A | 0.0001 0.0000 0.4391 | 0.000 | 0.000 | 0.017 | 0.000 | 0.000 | 0.000 | 0.006 |
| 888.8 | B | -0.5908 0.1440 0.0001 | 0.030 | 0.002 | 0.000 | 0.000 | 0.000 | -0.007 | 0.011 |

With ε∞, the static permittivity is:

```
10.449   0.587   0.000
 0.587   9.981   0.000
 0.000   0.000   9.455
```

Its principal values are 9.46, 9.58 and 10.85, with a mean of 9.96, of which the lattice gives 50%. It is the value at fixed cell shape, harmonic and at 0 K.

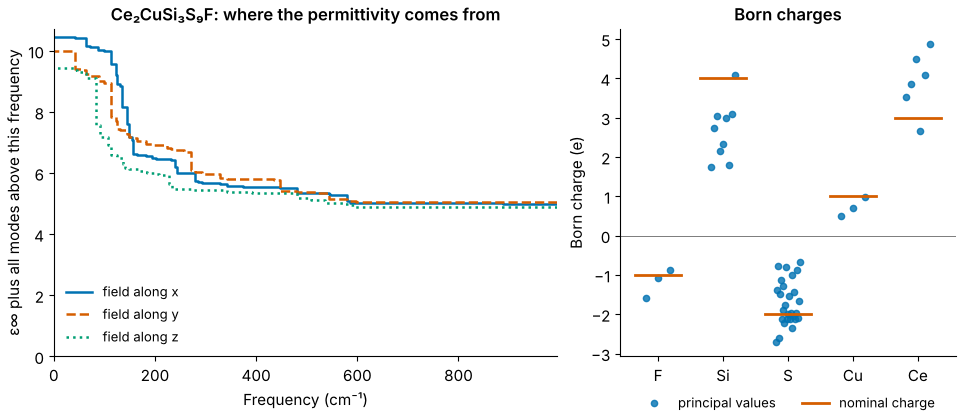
Left: the diagonal entries of the permittivity of polymorph F1 of Ce2CuSi3S9F, as ε∞ plus what each real polar mode adds, summed from the highest mode down, so that they reach the static values at zero frequency. Right: the three principal values of the Born charge of each site, by element.

### Longitudinal modes

A long longitudinal wave of polarisation carries its own field, which stiffens it. For a wave along the unit vector q, the dynamical matrix gains 4π(e²/4πε₀) (q·p)(q·p)′/(V q·ε∞·q) between any two polar modes. The table has the polar modes' frequencies in cm⁻¹, in order, without that field and for waves along each axis. A row needn't be one mode throughout, since the field mixes them.

| No field | q along x | q along y | q along z |
| --- | --- | --- | --- |
| 39.3 | 39.3 | 39.3 | 39.5 |
| 41.0 | 41.0 | 42.1 | 41.0 |
| 45.5 | 45.5 | 45.5 | 45.6 |
| 51.2 | 51.2 | 51.2 | 51.2 |
| 54.0 | 54.0 | 54.0 | 54.0 |
| 59.4 | 59.4 | 59.4 | 59.4 |
| 63.3 | 63.3 | 63.3 | 63.6 |
| 63.6 | 64.4 | 64.1 | 63.8 |
| 71.1 | 71.2 | 71.3 | 71.1 |
| 73.0 | 73.0 | 73.0 | 73.0 |
| 81.7 | 81.7 | 81.7 | 81.7 |
| 83.4 | 83.4 | 83.4 | 87.4 |
| 87.4 | 87.7 | 87.4 | 87.7 |
| 90.1 | 90.2 | 90.6 | 90.1 |
| 90.6 | 90.6 | 90.7 | 91.9 |
| 92.1 | 92.1 | 92.1 | 95.1 |
| 98.5 | 98.5 | 98.8 | 98.5 |
| 107.2 | 107.2 | 107.2 | 108.9 |
| 113.1 | 114.1 | 114.1 | 113.1 |
| 114.1 | 114.4 | 117.9 | 117.8 |
| 122.7 | 123.5 | 123.3 | 122.7 |
| 124.7 | 124.7 | 124.7 | 124.7 |
| 124.7 | 126.2 | 128.5 | 125.7 |
| 129.8 | 129.8 | 129.8 | 129.8 |
| 130.7 | 130.9 | 131.7 | 130.7 |
| 134.4 | 136.9 | 134.4 | 134.4 |
| 136.9 | 137.8 | 136.9 | 138.8 |
| 141.7 | 141.7 | 141.7 | 144.0 |
| 145.4 | 146.2 | 146.2 | 145.4 |
| 146.2 | 147.0 | 146.3 | 146.8 |
| 148.9 | 149.2 | 149.2 | 148.9 |
| 149.2 | 152.7 | 150.5 | 150.2 |
| 155.3 | 155.5 | 155.5 | 155.3 |
| 155.5 | 155.8 | 156.0 | 155.5 |
| 157.5 | 164.5 | 157.6 | 157.5 |
| 165.2 | 167.5 | 166.4 | 165.2 |
| 167.5 | 172.3 | 167.5 | 168.6 |
| 178.6 | 178.6 | 178.6 | 178.8 |
| 182.3 | 183.6 | 183.6 | 182.3 |
| 183.9 | 183.9 | 183.9 | 184.5 |
| 185.9 | 186.0 | 186.1 | 185.9 |
| 193.9 | 193.9 | 193.9 | 193.9 |
| 194.5 | 195.8 | 194.9 | 194.5 |
| 197.0 | 197.1 | 197.0 | 197.0 |
| 197.9 | 197.9 | 197.9 | 198.7 |
| 203.0 | 203.5 | 203.1 | 203.0 |
| 208.9 | 208.9 | 208.9 | 209.0 |
| 224.4 | 224.4 | 224.5 | 224.4 |
| 224.5 | 224.5 | 225.8 | 224.6 |
| 227.1 | 227.1 | 227.1 | 230.5 |
| 232.6 | 233.1 | 232.9 | 232.6 |
| 233.9 | 233.9 | 233.9 | 239.1 |
| 239.1 | 240.8 | 239.4 | 240.8 |
| 242.4 | 242.4 | 242.4 | 243.3 |
| 243.4 | 250.8 | 243.6 | 243.4 |
| 252.6 | 252.6 | 252.6 | 252.6 |
| 257.9 | 257.9 | 258.5 | 257.9 |
| 268.4 | 268.4 | 268.4 | 268.7 |
| 271.7 | 271.8 | 274.8 | 271.7 |
| 274.8 | 274.8 | 277.9 | 274.9 |
| 279.8 | 283.4 | 283.4 | 279.8 |
| 283.4 | 284.3 | 285.5 | 283.6 |
| 285.9 | 289.5 | 287.1 | 285.9 |
| 293.4 | 293.4 | 293.4 | 293.4 |
| 293.7 | 296.0 | 297.0 | 293.7 |
| 329.3 | 329.8 | 329.8 | 329.3 |
| 329.8 | 330.4 | 334.0 | 330.4 |
| 341.9 | 342.9 | 342.7 | 341.9 |
| 342.9 | 344.8 | 342.9 | 345.0 |
| 374.3 | 375.9 | 374.7 | 374.3 |
| 377.8 | 377.8 | 377.8 | 377.9 |
| 390.0 | 390.1 | 390.0 | 390.0 |
| 392.3 | 392.3 | 392.3 | 392.8 |
| 432.6 | 432.6 | 432.6 | 432.6 |
| 435.6 | 435.6 | 436.0 | 435.6 |
| 446.4 | 447.0 | 456.1 | 446.4 |
| 456.1 | 456.1 | 461.3 | 456.5 |
| 480.0 | 480.0 | 480.0 | 480.2 |
| 480.2 | 487.5 | 482.7 | 486.8 |
| 507.8 | 507.8 | 507.8 | 510.1 |
| 522.5 | 523.2 | 523.4 | 522.5 |
| 537.0 | 537.0 | 537.0 | 541.5 |
| 542.0 | 542.0 | 542.0 | 543.4 |
| 543.4 | 543.6 | 545.1 | 543.7 |
| 545.1 | 547.7 | 554.3 | 545.1 |
| 575.9 | 575.9 | 575.9 | 578.0 |
| 579.2 | 583.4 | 581.8 | 579.2 |
| 584.6 | 584.6 | 584.6 | 585.7 |
| 585.7 | 595.5 | 588.6 | 585.9 |
| 595.7 | 595.7 | 595.7 | 597.9 |
| 597.9 | 602.8 | 603.5 | 601.8 |
| 886.9 | 886.9 | 886.9 | 888.6 |
| 888.8 | 891.8 | 889.0 | 888.8 |

The Lyddane–Sachs–Teller relation checks the bookkeeping: the product of the squared frequencies with the field, over that without it, has to equal ε(0)/ε∞ along q. Along x the product is 2.095, and 10.449/4.988 = 2.095. Along y the product is 1.978, and 9.981/5.046 = 1.978. Along z the product is 1.935, and 9.455/4.887 = 1.935.

Over all directions the highest polar vibration reaches 892 cm⁻¹, against 889 without the field.

### Error bars

The response was calculated again on the same structure on a mesh of 2×2×2, to see how much rests on the k-points. That run printed:

```
  ε∞ (high-frequency dielectric tensor):
        4.877164     0.116937    -0.000003
        0.116985     4.995322    -0.000019
       -0.000003    -0.000019     4.888033
  Born effective charges Z* (e; rows j = field, columns β = displacement):
    site 0:
        -1.26669    0.15067   -0.28316
         0.19808   -1.15161    0.02391
        -0.32174    0.12556   -1.13647
    site 1:
        -1.26650    0.15065    0.28318
         0.19810   -1.15162   -0.02397
         0.32177   -0.12561   -1.13664
    site 2:
         3.02428    0.01124    0.04155
        -0.23494    2.58258   -0.71477
        -0.16581   -0.05373    1.94689
    site 3:
         2.71336   -0.17975   -0.47154
        -0.42026    2.51270    0.51054
         0.26136   -0.14744    2.24462
    site 4:
         2.71343   -0.17967    0.47141
        -0.42044    2.51268   -0.51043
        -0.26147    0.14747    2.24458
    site 5:
         3.02431    0.01125   -0.04187
        -0.23471    2.58264    0.71480
         0.16550    0.05367    1.94680
    site 6:
         2.70376    0.59418    0.54115
         0.44198    3.71319   -1.00653
         0.38966   -0.28375    2.54836
    site 7:
         2.70348    0.59422   -0.54124
         0.44226    3.71329    1.00630
        -0.38974    0.28349    2.54855
    site 8:
        -1.57624    0.26309    0.60581
         0.32699   -1.80676   -0.63768
         0.69206   -0.67782   -1.48100
    site 9:
        -1.49542   -0.37611   -0.22053
        -0.44370   -2.43613   -0.18289
        -0.24859   -0.06462   -1.31168
    site 10:
        -1.49529   -0.37608    0.22061
        -0.44362   -2.43611    0.18311
         0.24867    0.06481   -1.31184
    site 11:
        -1.57663    0.26325   -0.60580
         0.32713   -1.80667    0.63760
        -0.69205    0.67776   -1.48071
    site 12:
        -2.01337    0.11671   -0.14217
        -0.00895   -1.31343    0.21149
        -0.04431    0.11688   -1.95321
    site 13:
        -2.16726   -0.21781    0.17957
        -0.01712   -1.61311    0.29680
        -0.08713    0.50941   -0.99356
    site 14:
        -2.16729   -0.21798   -0.17920
        -0.01720   -1.61317   -0.29675
         0.08749   -0.50930   -0.99348
    site 15:
        -2.01331    0.11669    0.14218
        -0.00900   -1.31345   -0.21155
         0.04434   -0.11696   -1.95325
    site 16:
        -1.99908   -0.08836   -0.02000
        -0.07564   -1.59277   -0.22394
        -0.04414   -0.10870   -2.03826
    site 17:
        -2.08618   -0.02028    0.02762
         0.10583   -1.72671    0.50048
        -0.18506    0.39541   -1.26478
    site 18:
        -2.08612   -0.02040   -0.02736
         0.10569   -1.72678   -0.50049
         0.18529   -0.39538   -1.26477
    site 19:
        -1.99907   -0.08833    0.01999
        -0.07557   -1.59275    0.22393
         0.04414    0.10870   -2.03830
    site 20:
        -2.09891    0.01211    0.32347
         0.03794   -2.01424   -0.41928
         0.16626   -0.26950   -1.72279
    site 21:
        -2.09907    0.01217   -0.32336
         0.03805   -2.01420    0.41930
        -0.16615    0.26952   -1.72269
    site 22:
        -1.92110   -0.17726    0.17919
        -0.10541   -1.65172   -0.61125
         0.16364   -0.54302   -1.39119
    site 23:
        -1.92122   -0.17709   -0.17901
        -0.10523   -1.65162    0.61129
        -0.16348    0.54309   -1.39117
    site 24:
        -1.43620   -0.44016   -0.20389
        -0.33441   -1.68895    0.63077
        -0.35272    0.39828   -1.30904
    site 25:
        -1.43603   -0.44026    0.20397
        -0.33457   -1.68903   -0.63065
         0.35278   -0.39811   -1.30913
    site 26:
         0.51297   -0.03506    0.03253
        -0.00112    0.97169   -0.01090
         0.06122    0.06617    0.68895
    site 27:
         0.51294   -0.03508   -0.03248
        -0.00112    0.97169    0.01088
        -0.06117   -0.06618    0.68898
    site 28:
         4.44257   -0.16288   -0.18924
         0.10185    3.77687    0.19565
        -0.15423    0.12630    3.64178
    site 29:
         4.66364    0.54948    0.03991
         0.42853    3.43826   -0.77674
         0.05673   -0.71213    3.53143
    site 30:
         4.66358    0.54971   -0.04029
         0.42877    3.43839    0.77663
        -0.05709    0.71197    3.53134
    site 31:
         4.44267   -0.16289    0.18900
         0.10181    3.77685   -0.19568
         0.15398   -0.12625    3.64168
  Z* charge neutrality: 1.560e-4 e pre-enforcement
```

Its mean ε∞ is 4.9202, and its Born charges differ from the first run's by at most 0.012 e. Our DFT code warns that this run's mesh is coarse for a field.

The mean of ε∞ is 4.97 ± 0.06. Worked out again, it changes by 0.053 with the field's response from the other k-mesh.

The mean static permittivity is 9.96 ± 0.07. Worked out again, it changes by 0.026 with every frequency raised by 0.07%, as the tests moved the first frozen mode, with its noise added in quadrature; by 0.055 with the field's response from the other k-mesh. In quadrature those give 0.061.

The error bars are numerical, and rounded up. They leave out the functional's own error, which is usually the larger, and all effects of temperature.


```
Our DFT code, HSE06 with spin, ε∞ and the Born charges: 32 atoms (P2_1 at rest), 2×2×2 k-points, 500 eV, 9.0 min on one NVIDIA H100 GPU
Our DFT code, HSE06 with spin, ε∞ and the Born charges on the finer mesh: 32 atoms (P2_1 at rest), 3×3×2 k-points, 500 eV, 23.9 min on one NVIDIA H100 GPU
```

### Limits

The static value is harmonic, at 0 K and fixed cell shape, and leaves out any conduction by ions or electrons.

## Raman spectrum: polymorph F1 of Ce2CuSi3S9F

The state of this polymorph that was run is F1-1.

### The Raman tensors

A vibration scatters light if it changes the polarisability. The modes are from r²SCAN+rVV10 with a Hubbard U of 3.66 eV on Ce. Each allowed mode was frozen in, by 0.03 Å for the atom that moves most and in both senses, and ε∞ was calculated for both in HSE06, in our DFT code, on a mesh of 2×2×2 k-points. The slope of the polarisability is V/4π times that of ε∞, and was averaged over the symmetry. This took the place of third-order perturbation theory, which was used only without spin.

The log of the vibrations tells of the spins and the U.

Our DFT code returned these values of ε∞, as xx, yy, zz, yz, xz and xy, with the normal coordinate Q in Å √amu:

| cm⁻¹ | Symmetry | Q | At +Q | At −Q |
| --- | --- | --- | --- | --- |
| 39.3 | A | 0.8158 | 4.870034 4.997186 4.884578 -0.000022 -0.000002 0.113092 | 4.884540 4.993597 4.891668 -0.000021 -0.000003 0.120730 |
| 41.0 | B | 0.6186 | 4.877395 4.995531 4.888192 -0.001869 -0.000069 0.116885 | 4.877393 4.995540 4.888200 0.001817 0.000070 0.116877 |
| 45.5 | A | 0.4319 | 4.878959 4.995122 4.890050 -0.000021 -0.000003 0.115424 | 4.875551 4.995626 4.886081 -0.000021 -0.000003 0.118605 |
| 51.2 | A | 0.6980 | 4.878829 4.996349 4.892163 -0.000021 -0.000002 0.119217 | 4.876013 4.994670 4.884179 -0.000020 -0.000003 0.114681 |
| 54.0 | B | 0.3950 | 4.877274 4.995310 4.888048 0.001638 0.000347 0.117025 | 4.877256 4.995321 4.888044 -0.001678 -0.000354 0.117023 |
| 59.4 | A | 0.4300 | 4.874047 4.994180 4.884084 -0.000023 -0.000003 0.115940 | 4.880547 4.996998 4.892424 -0.000022 -0.000003 0.117845 |
| 63.3 | A | 0.4999 | 4.877994 4.995897 4.881237 -0.000020 -0.000004 0.115597 | 4.876922 4.995267 4.895155 -0.000021 -0.000002 0.118082 |
| 63.6 | B | 0.3983 | 4.877357 4.995611 4.888177 -0.003066 -0.000766 0.116883 | 4.877357 4.995606 4.888166 0.003027 0.000760 0.116892 |
| 71.1 | B | 0.6932 | 4.877665 4.995719 4.888604 0.002381 0.001922 0.116697 | 4.877671 4.995715 4.888606 -0.002422 -0.001929 0.116695 |
| 73.0 | A | 0.8378 | 4.878229 4.994163 4.900633 -0.000021 -0.000001 0.118741 | 4.877378 4.997060 4.876660 -0.000020 -0.000005 0.114965 |
| 81.7 | B | 0.7722 | 4.877744 4.995718 4.888304 0.000876 -0.001997 0.116826 | 4.877754 4.995716 4.888308 -0.000915 0.001989 0.116823 |
| 83.4 | A | 0.5498 | 4.871480 4.993083 4.886266 -0.000021 -0.000003 0.117666 | 4.883587 4.998149 4.891391 -0.000022 -0.000003 0.116152 |
| 87.4 | B | 0.8201 | 4.877898 4.995698 4.888773 -0.001564 0.001362 0.117079 | 4.877910 4.995687 4.888769 0.001518 -0.001368 0.117085 |
| 90.1 | B | 0.4054 | 4.877304 4.995517 4.888214 0.003581 0.000773 0.116926 | 4.877330 4.995495 4.888211 -0.003609 -0.000785 0.116935 |
| 90.6 | A | 0.5445 | 4.882554 4.998824 4.890068 -0.000021 -0.000003 0.117536 | 4.872246 4.992420 4.886403 -0.000021 -0.000003 0.116140 |
| 92.1 | A | 0.8292 | 4.885430 4.986548 4.895457 -0.000020 -0.000004 0.117550 | 4.869191 5.005995 4.881513 -0.000022 -0.000002 0.116460 |
| 98.5 | B | 0.7312 | 4.877647 4.995859 4.888501 0.003092 -0.000141 0.116713 | 4.877639 4.995866 4.888513 -0.003143 0.000139 0.116710 |
| 107.2 | A | 0.5536 | 4.878018 4.993117 4.887556 -0.000022 -0.000003 0.122840 | 4.876567 4.998614 4.889223 -0.000021 -0.000003 0.110795 |
| 113.1 | B | 0.5746 | 4.877354 4.995764 4.888375 0.001494 -0.000972 0.117169 | 4.877346 4.995765 4.888374 -0.001529 0.000962 0.117175 |
| 114.1 | A | 0.3940 | 4.879063 4.997500 4.885943 -0.000021 -0.000003 0.114394 | 4.875577 4.993445 4.890784 -0.000021 -0.000002 0.119636 |
| 122.7 | B | 0.4114 | 4.877403 4.995514 4.888347 -0.002683 -0.002638 0.116931 | 4.877406 4.995517 4.888347 0.002641 0.002633 0.116944 |
| 124.7 | B | 0.3764 | 4.877281 4.995529 4.888149 0.003556 -0.001725 0.116905 | 4.877282 4.995529 4.888149 -0.003596 0.001718 0.116904 |
| 124.7 | A | 0.5589 | 4.879358 4.999528 4.885201 -0.000021 -0.000004 0.117809 | 4.876759 4.992024 4.891560 -0.000021 -0.000002 0.115679 |
| 129.8 | A | 0.5276 | 4.883173 4.990038 4.891098 -0.000021 -0.000003 0.118396 | 4.872128 5.001274 4.885218 -0.000021 -0.000003 0.115449 |
| 130.7 | B | 0.4846 | 4.877672 4.995742 4.888076 0.001257 -0.003977 0.116874 | 4.877676 4.995739 4.888072 -0.001301 0.003971 0.116876 |
| 134.4 | B | 0.5442 | 4.877667 4.995871 4.888257 -0.002819 0.006147 0.116948 | 4.877650 4.995882 4.888265 0.002781 -0.006155 0.116943 |
| 136.9 | A | 0.5500 | 4.875046 4.995261 4.888590 -0.000020 -0.000003 0.112309 | 4.879433 4.996677 4.888345 -0.000019 -0.000003 0.121825 |
| 141.7 | A | 0.5211 | 4.873441 4.998559 4.894248 -0.000021 -0.000001 0.113794 | 4.882069 4.992761 4.882349 -0.000022 -0.000005 0.119748 |
| 145.4 | B | 0.4976 | 4.877406 4.995822 4.888360 -0.000532 -0.001457 0.116679 | 4.877398 4.995835 4.888365 0.000499 0.001448 0.116673 |
| 146.2 | A | 0.4754 | 4.871066 4.995215 4.882945 -0.000023 -0.000003 0.120975 | 4.883429 4.996661 4.893849 -0.000021 -0.000002 0.113140 |
| 148.9 | B | 0.5300 | 4.877764 4.995823 4.888474 0.002889 -0.000929 0.116814 | 4.877766 4.995814 4.888475 -0.002929 0.000921 0.116820 |
| 149.2 | A | 0.5708 | 4.877344 4.992295 4.897596 -0.000021 0.000000 0.112727 | 4.878237 4.999625 4.879085 -0.000023 -0.000004 0.121277 |
| 155.3 | B | 0.6054 | 4.877689 4.996242 4.889085 -0.011517 0.006622 0.116878 | 4.877681 4.996246 4.889086 0.011480 -0.006630 0.116882 |
| 155.5 | A | 0.5623 | 4.867666 4.997650 4.885436 -0.000023 -0.000002 0.127351 | 4.886407 4.993763 4.891996 -0.000017 -0.000004 0.106841 |
| 157.5 | B | 0.5302 | 4.877111 4.996561 4.889627 -0.004823 0.005971 0.116813 | 4.877120 4.996553 4.889634 0.004773 -0.005973 0.116812 |
| 165.2 | B | 0.5724 | 4.877421 4.995921 4.888134 0.002873 0.006392 0.117059 | 4.877418 4.995921 4.888138 -0.002915 -0.006397 0.117057 |
| 167.5 | A | 0.4003 | 4.875099 4.997899 4.889892 -0.000022 -0.000002 0.119063 | 4.879899 4.993729 4.887442 -0.000021 -0.000003 0.114632 |
| 178.6 | A | 0.5561 | 4.883363 4.993542 4.900519 -0.000022 -0.000002 0.123187 | 4.872289 4.999119 4.877224 -0.000021 -0.000003 0.110794 |
| 182.3 | B | 0.4533 | 4.878011 4.995811 4.888456 -0.003629 -0.001256 0.116806 | 4.878008 4.995813 4.888456 0.003585 0.001250 0.116807 |
| 183.9 | A | 0.5549 | 4.872288 5.004658 4.885954 -0.000020 -0.000003 0.124805 | 4.883976 4.988847 4.893159 -0.000018 -0.000003 0.107928 |
| 185.9 | B | 0.5108 | 4.877625 4.996419 4.889054 -0.007397 0.000371 0.116796 | 4.877631 4.996410 4.889048 0.007345 -0.000373 0.116802 |
| 193.9 | A | 0.4213 | 4.873072 5.007919 4.901954 -0.000022 0.000000 0.119786 | 4.882249 4.984164 4.875138 -0.000020 -0.000006 0.114025 |
| 194.5 | B | 0.5325 | 4.878202 4.996085 4.888998 0.009331 -0.003012 0.116965 | 4.878221 4.996074 4.888999 -0.009372 0.003007 0.116963 |
| 197.0 | B | 0.5090 | 4.877907 4.996235 4.888842 0.006940 0.000352 0.116974 | 4.877906 4.996234 4.888843 -0.006983 -0.000357 0.116971 |
| 197.9 | A | 0.4753 | 4.877754 4.998672 4.905762 -0.000021 0.000000 0.115078 | 4.878289 4.993392 4.871649 -0.000022 -0.000005 0.118852 |
| 203.0 | B | 0.5490 | 4.878174 4.996957 4.889208 0.000342 0.001427 0.116722 | 4.878163 4.996970 4.889210 -0.000411 -0.001400 0.116722 |
| 208.9 | A | 0.4677 | 4.864786 5.007936 4.903783 -0.000022 0.000002 0.119970 | 4.891107 4.984415 4.874047 -0.000021 -0.000007 0.113903 |
| 224.4 | B | 0.5102 | 4.878019 4.997027 4.889109 -0.002571 -0.001199 0.116986 | 4.878015 4.997026 4.889107 0.002529 0.001194 0.116990 |
| 224.5 | A | 0.5259 | 4.881073 4.990490 4.887063 -0.000021 -0.000004 0.117818 | 4.874820 5.003581 4.891427 -0.000021 -0.000002 0.116173 |
| 227.1 | A | 0.5028 | 4.866525 5.000259 4.896438 -0.000021 0.000001 0.118222 | 4.890537 4.993252 4.881662 -0.000021 -0.000006 0.115663 |
| 232.6 | B | 0.5613 | 4.878589 4.997297 4.889451 -0.001759 -0.000630 0.116994 | 4.878588 4.997305 4.889457 0.001713 0.000625 0.116988 |
| 233.9 | A | 0.4427 | 4.872327 4.994368 4.903117 -0.000022 0.000000 0.119139 | 4.883909 4.998294 4.875431 -0.000021 -0.000005 0.115283 |
| 239.1 | B | 0.4525 | 4.878133 4.996528 4.889439 -0.001766 -0.002148 0.116838 | 4.878149 4.996524 4.889443 0.001725 0.002141 0.116834 |
| 242.4 | A | 0.6232 | 4.877672 4.986685 4.916605 -0.000021 0.000001 0.124315 | 4.880188 5.009943 4.864474 -0.000021 -0.000007 0.109148 |
| 243.4 | B | 0.4009 | 4.877941 4.996313 4.889456 0.001517 -0.003967 0.116894 | 4.877942 4.996313 4.889452 -0.001560 0.003962 0.116895 |
| 252.6 | A | 0.5711 | 4.877648 5.004740 4.875702 -0.000022 -0.000005 0.117031 | 4.879672 4.989833 4.904913 -0.000021 0.000000 0.117197 |
| 257.9 | B | 0.5236 | 4.878442 4.996952 4.890000 -0.015323 -0.007684 0.117282 | 4.878452 4.996950 4.889994 0.015280 0.007678 0.117288 |
| 268.4 | A | 0.4565 | 4.887869 4.985120 4.883344 -0.000021 -0.000006 0.118929 | 4.868160 5.008610 4.895844 -0.000022 -0.000001 0.115259 |
| 271.7 | B | 0.5305 | 4.878692 4.997495 4.890416 -0.000542 -0.005827 0.117103 | 4.878687 4.997503 4.890407 0.000500 0.005822 0.117101 |
| 274.8 | A | 0.3841 | 4.867596 4.996474 4.878458 -0.000023 -0.000002 0.119529 | 4.888167 4.995797 4.899037 -0.000020 -0.000003 0.113917 |
| 279.8 | B | 0.4039 | 4.878059 4.996646 4.889239 0.008219 0.007861 0.117126 | 4.878065 4.996633 4.889243 -0.008272 -0.007860 0.117126 |
| 283.4 | A | 0.4854 | 4.899371 4.996793 4.884598 -0.000023 -0.000007 0.129430 | 4.858422 4.997607 4.894836 -0.000020 0.000002 0.105513 |
| 285.9 | B | 0.3923 | 4.878071 4.996355 4.888916 0.000695 0.007720 0.116879 | 4.878049 4.996367 4.888922 -0.000745 -0.007723 0.116879 |
| 293.4 | A | 0.3224 | 4.876870 5.011267 4.882018 -0.000022 -0.000004 0.115666 | 4.878569 4.981068 4.895258 -0.000021 -0.000002 0.117904 |
| 293.7 | B | 0.3107 | 4.877773 4.996089 4.888550 0.000766 0.002361 0.116727 | 4.877743 4.996105 4.888548 -0.000812 -0.002365 0.116725 |
| 329.3 | B | 0.3017 | 4.877490 4.995928 4.888719 -0.005064 -0.005810 0.117055 | 4.877499 4.995927 4.888716 0.005020 0.005805 0.117056 |
| 329.8 | A | 0.3093 | 4.881303 4.996714 4.886017 -0.000023 -0.000004 0.122101 | 4.873867 4.995139 4.891514 -0.000020 -0.000002 0.112082 |
| 341.9 | B | 0.2914 | 4.877589 4.995705 4.888404 -0.007635 0.003431 0.117025 | 4.877593 4.995704 4.888404 0.007591 -0.003436 0.117031 |
| 342.9 | A | 0.2972 | 4.884425 4.988201 4.891840 -0.000020 -0.000003 0.114867 | 4.870685 5.003295 4.884925 -0.000022 -0.000002 0.119207 |
| 374.3 | B | 0.5787 | 4.879322 4.998488 4.890785 0.009213 -0.007200 0.116752 | 4.879332 4.998481 4.890781 -0.009258 0.007195 0.116751 |
| 377.8 | A | 0.5363 | 4.915956 5.049180 4.967518 -0.000019 0.000003 0.115710 | 4.842320 4.947342 4.816094 -0.000022 -0.000007 0.117846 |
| 390.0 | B | 0.6035 | 4.880004 4.998650 4.891059 0.008470 -0.003015 0.116969 | 4.879985 4.998660 4.891056 -0.008510 0.003007 0.116969 |
| 392.3 | A | 0.5879 | 4.882245 4.995088 4.878643 -0.000023 -0.000005 0.125213 | 4.877060 5.002747 4.905786 -0.000018 0.000000 0.108777 |
| 432.6 | A | 0.4047 | 4.874695 4.996560 4.889271 -0.000021 -0.000002 0.114584 | 4.882379 4.999407 4.889935 -0.000022 -0.000003 0.120654 |
| 435.6 | B | 0.4732 | 4.879157 4.998508 4.890527 0.002243 0.003037 0.117540 | 4.879164 4.998506 4.890534 -0.002284 -0.003042 0.117535 |
| 446.4 | B | 0.3654 | 4.878191 4.997463 4.888837 0.004203 0.004299 0.117462 | 4.878173 4.997472 4.888839 -0.004246 -0.004304 0.117457 |
| 456.1 | A | 0.3502 | 4.882940 5.004938 4.887353 -0.000021 -0.000003 0.116040 | 4.873401 4.989002 4.891019 -0.000022 -0.000002 0.118519 |
| 480.0 | A | 0.3406 | 4.887764 4.999223 4.908007 -0.000021 -0.000001 0.118211 | 4.869313 4.994741 4.870789 -0.000021 -0.000005 0.114974 |
| 480.2 | B | 0.3231 | 4.878350 4.996678 4.889169 0.000055 -0.001198 0.116763 | 4.878357 4.996674 4.889168 -0.000100 0.001194 0.116763 |
| 507.8 | A | 0.3222 | 4.881687 4.996823 4.889309 -0.000020 -0.000003 0.113275 | 4.874313 4.997374 4.890703 -0.000021 -0.000002 0.120702 |
| 522.5 | B | 0.3294 | 4.878305 4.997618 4.890140 0.005045 -0.005299 0.117020 | 4.878306 4.997614 4.890132 -0.005082 0.005290 0.117022 |
| 537.0 | A | 0.2943 | 4.882011 5.000026 4.882131 -0.000022 -0.000005 0.121079 | 4.873817 4.992889 4.895753 -0.000020 0.000000 0.112824 |
| 542.0 | A | 0.2898 | 4.876219 4.994541 4.889288 -0.000019 -0.000002 0.116939 | 4.879605 4.997832 4.888471 -0.000016 -0.000004 0.117602 |
| 543.4 | B | 0.3843 | 4.878585 4.997110 4.889993 0.002008 0.001701 0.117175 | 4.878603 4.997100 4.889999 -0.002049 -0.001707 0.117173 |
| 545.1 | B | 0.3547 | 4.878387 4.997049 4.889762 0.005936 0.006888 0.117105 | 4.878380 4.997055 4.889773 -0.005971 -0.006898 0.117098 |
| 575.9 | A | 0.3918 | 4.882089 4.994139 4.902999 -0.000020 -0.000001 0.110909 | 4.875137 4.998601 4.876159 -0.000022 -0.000005 0.122390 |
| 579.2 | B | 0.2845 | 4.878091 4.996070 4.888916 -0.003411 -0.006284 0.116611 | 4.878096 4.996073 4.888923 0.003366 0.006278 0.116609 |
| 584.6 | A | 0.4014 | 4.871350 4.979278 4.877546 -0.000021 -0.000003 0.119053 | 4.886158 5.014304 4.902989 -0.000021 -0.000001 0.114218 |
| 585.7 | B | 0.4108 | 4.878521 4.996706 4.890085 0.013494 0.001880 0.117224 | 4.878513 4.996705 4.890082 -0.013539 -0.001882 0.117224 |
| 595.7 | A | 0.3505 | 4.893093 5.023873 4.903062 -0.000024 -0.000003 0.127822 | 4.864667 4.969906 4.875447 -0.000019 -0.000003 0.107546 |
| 597.9 | B | 0.4104 | 4.879735 4.997769 4.890637 0.007920 -0.003760 0.117456 | 4.879734 4.997771 4.890637 -0.007966 0.003756 0.117454 |
| 886.9 | A | 0.2518 | 4.875170 4.997803 4.892237 -0.000021 -0.000002 0.118227 | 4.880091 4.993632 4.884643 -0.000022 -0.000003 0.115650 |
| 888.8 | B | 0.2519 | 4.877676 4.995750 4.888520 -0.002625 0.000468 0.116934 | 4.877651 4.995759 4.888510 0.002581 -0.000473 0.116937 |

The mean of a mode's two senses misses the relaxed cell's ε∞ by up to 0.111, mostly because these runs sample the k-points differently. What the two senses share cancels in their difference.

So the Raman tensors, in Å²/√amu, are as follows, with one for each partner of a degenerate mode.

| cm⁻¹ | Symmetry | xx | yy | zz | yz | xz | xy |
| --- | --- | --- | --- | --- | --- | --- | --- |
| 39.3 | A | -0.505 | 0.125 | -0.247 | 0.000 | 0.000 | -0.267 |
| 41.0 | B | 0.000 | 0.000 | 0.000 | -0.170 | -0.007 | 0.000 |
| 45.5 | A | 0.224 | -0.033 | 0.261 | 0.000 | 0.000 | -0.209 |
| 51.2 | A | 0.115 | 0.068 | 0.325 | 0.000 | 0.000 | 0.182 |
| 54.0 | B | 0.000 | 0.000 | 0.000 | 0.238 | 0.052 | 0.000 |
| 59.4 | A | -0.429 | -0.186 | -0.551 | 0.000 | 0.000 | -0.131 |
| 63.3 | A | 0.061 | 0.036 | -0.791 | 0.000 | 0.000 | -0.141 |
| 63.6 | B | 0.000 | 0.000 | 0.000 | -0.435 | -0.113 | 0.000 |
| 71.1 | B | 0.000 | 0.000 | 0.000 | 0.195 | 0.160 | 0.000 |
| 73.0 | A | 0.029 | -0.098 | 0.813 | 0.000 | 0.000 | 0.127 |
| 81.7 | B | 0.000 | 0.000 | 0.000 | 0.066 | -0.146 | 0.000 |
| 83.4 | A | -0.626 | -0.262 | -0.265 | 0.000 | 0.000 | 0.074 |
| 87.4 | B | 0.000 | 0.000 | 0.000 | -0.105 | 0.092 | 0.000 |
| 90.1 | B | 0.000 | 0.000 | 0.000 | 0.500 | 0.108 | 0.000 |
| 90.6 | A | 0.538 | 0.334 | 0.191 | 0.000 | 0.000 | 0.073 |
| 92.1 | A | 0.556 | -0.666 | 0.478 | 0.000 | 0.000 | 0.038 |
| 98.5 | B | 0.000 | 0.000 | 0.000 | 0.241 | -0.011 | 0.000 |
| 107.2 | A | 0.074 | -0.282 | -0.086 | 0.000 | 0.000 | 0.615 |
| 113.1 | B | 0.000 | 0.000 | 0.000 | 0.149 | -0.099 | 0.000 |
| 114.1 | A | 0.251 | 0.292 | -0.349 | 0.000 | 0.000 | -0.373 |
| 122.7 | B | 0.000 | 0.000 | 0.000 | -0.367 | -0.367 | 0.000 |
| 124.7 | B | 0.000 | 0.000 | 0.000 | 0.546 | -0.267 | 0.000 |
| 124.7 | A | 0.132 | 0.381 | -0.323 | 0.000 | 0.000 | 0.109 |
| 129.8 | A | 0.595 | -0.605 | 0.317 | 0.000 | 0.000 | 0.162 |
| 130.7 | B | 0.000 | 0.000 | 0.000 | 0.149 | -0.462 | 0.000 |
| 134.4 | B | 0.000 | 0.000 | 0.000 | -0.290 | 0.643 | 0.000 |
| 136.9 | A | -0.227 | -0.073 | 0.013 | 0.000 | 0.000 | -0.489 |
| 141.7 | A | -0.470 | 0.316 | 0.649 | 0.000 | 0.000 | -0.325 |
| 145.4 | B | 0.000 | 0.000 | 0.000 | -0.057 | -0.167 | 0.000 |
| 146.2 | A | -0.739 | -0.086 | -0.652 | 0.000 | 0.000 | 0.472 |
| 148.9 | B | 0.000 | 0.000 | 0.000 | 0.313 | -0.100 | 0.000 |
| 149.2 | A | -0.044 | -0.365 | 0.921 | 0.000 | 0.000 | -0.427 |
| 155.3 | B | 0.000 | 0.000 | 0.000 | -1.080 | 0.623 | 0.000 |
| 155.5 | A | -0.947 | 0.196 | -0.331 | 0.000 | 0.000 | 1.033 |
| 157.5 | B | 0.000 | 0.000 | 0.000 | -0.515 | 0.639 | 0.000 |
| 165.2 | B | 0.000 | 0.000 | 0.000 | 0.287 | 0.636 | 0.000 |
| 167.5 | A | -0.341 | 0.296 | 0.174 | 0.000 | 0.000 | 0.309 |
| 178.6 | A | 0.566 | -0.285 | 1.190 | 0.000 | 0.000 | 0.629 |
| 182.3 | B | 0.000 | 0.000 | 0.000 | -0.452 | -0.158 | 0.000 |
| 183.9 | A | -0.599 | 0.810 | -0.369 | 0.000 | 0.000 | 0.861 |
| 185.9 | B | 0.000 | 0.000 | 0.000 | -0.818 | 0.038 | 0.000 |
| 193.9 | A | -0.619 | 1.602 | 1.809 | 0.000 | 0.000 | 0.388 |
| 194.5 | B | 0.000 | 0.000 | 0.000 | 0.998 | -0.321 | 0.000 |
| 197.0 | B | 0.000 | 0.000 | 0.000 | 0.775 | 0.041 | 0.000 |
| 197.9 | A | -0.032 | 0.316 | 2.039 | 0.000 | 0.000 | -0.227 |
| 203.0 | B | 0.000 | 0.000 | 0.000 | 0.039 | 0.147 | 0.000 |
| 208.9 | A | -1.599 | 1.429 | 1.806 | 0.000 | 0.001 | 0.364 |
| 224.4 | B | 0.000 | 0.000 | 0.000 | -0.288 | -0.132 | 0.000 |
| 224.5 | A | 0.338 | -0.707 | -0.236 | 0.000 | 0.000 | 0.091 |
| 227.1 | A | -1.357 | 0.396 | 0.835 | 0.000 | 0.000 | 0.139 |
| 232.6 | B | 0.000 | 0.000 | 0.000 | -0.174 | -0.065 | 0.000 |
| 233.9 | A | -0.743 | -0.252 | 1.777 | 0.000 | 0.000 | 0.244 |
| 239.1 | B | 0.000 | 0.000 | 0.000 | -0.219 | -0.268 | 0.000 |
| 242.4 | A | -0.115 | -1.060 | 2.377 | 0.000 | 0.000 | 0.688 |
| 243.4 | B | 0.000 | 0.000 | 0.000 | 0.219 | -0.562 | 0.000 |
| 252.6 | A | -0.101 | 0.742 | -1.453 | 0.000 | 0.000 | -0.002 |
| 257.9 | B | 0.000 | 0.000 | 0.000 | -1.661 | -0.832 | 0.000 |
| 268.4 | A | 1.227 | -1.462 | -0.778 | 0.000 | 0.000 | 0.236 |
| 271.7 | B | 0.000 | 0.000 | 0.000 | -0.054 | -0.624 | 0.000 |
| 274.8 | A | -1.522 | 0.050 | -1.522 | 0.000 | 0.000 | 0.412 |
| 279.8 | B | 0.000 | 0.000 | 0.000 | 1.163 | 1.106 | 0.000 |
| 283.4 | A | 2.397 | -0.048 | -0.599 | 0.000 | -0.001 | 1.402 |
| 285.9 | B | 0.000 | 0.000 | 0.000 | 0.103 | 1.117 | 0.000 |
| 293.4 | A | -0.150 | 2.662 | -1.167 | 0.000 | 0.000 | -0.199 |
| 293.7 | B | 0.000 | 0.000 | 0.000 | 0.143 | 0.430 | 0.000 |
| 329.3 | B | 0.000 | 0.000 | 0.000 | -0.949 | -1.086 | 0.000 |
| 329.8 | A | 0.683 | 0.145 | -0.505 | 0.000 | 0.000 | 0.914 |
| 341.9 | B | 0.000 | 0.000 | 0.000 | -1.481 | 0.668 | 0.000 |
| 342.9 | A | 1.314 | -1.443 | 0.661 | 0.000 | 0.000 | -0.414 |
| 374.3 | B | 0.000 | 0.000 | 0.000 | 0.910 | -0.706 | 0.000 |
| 377.8 | A | 3.901 | 5.396 | 8.023 | 0.000 | 0.001 | -0.110 |
| 390.0 | B | 0.000 | 0.000 | 0.000 | 0.799 | -0.287 | 0.000 |
| 392.3 | A | 0.251 | -0.370 | -1.312 | 0.000 | 0.000 | 0.794 |
| 432.6 | A | -0.539 | -0.200 | -0.047 | 0.000 | 0.000 | -0.428 |
| 435.6 | B | 0.000 | 0.000 | 0.000 | 0.272 | 0.367 | 0.000 |
| 446.4 | B | 0.000 | 0.000 | 0.000 | 0.659 | 0.667 | 0.000 |
| 456.1 | A | 0.774 | 1.293 | -0.297 | 0.000 | 0.000 | -0.203 |
| 480.0 | A | 1.539 | 0.374 | 3.105 | 0.000 | 0.000 | 0.266 |
| 480.2 | B | 0.000 | 0.000 | 0.000 | 0.010 | -0.211 | 0.000 |
| 507.8 | A | 0.650 | -0.049 | -0.123 | 0.000 | 0.000 | -0.657 |
| 522.5 | B | 0.000 | 0.000 | 0.000 | 0.871 | -0.913 | 0.000 |
| 537.0 | A | 0.791 | 0.689 | -1.315 | 0.000 | 0.000 | 0.798 |
| 542.0 | A | -0.332 | -0.323 | 0.080 | 0.000 | 0.000 | -0.072 |
| 543.4 | B | 0.000 | 0.000 | 0.000 | 0.297 | 0.253 | 0.000 |
| 545.1 | B | 0.000 | 0.000 | 0.000 | 0.956 | 1.102 | 0.000 |
| 575.9 | A | 0.504 | -0.324 | 1.947 | 0.000 | 0.000 | -0.832 |
| 579.2 | B | 0.000 | 0.000 | 0.000 | -0.684 | -1.252 | 0.000 |
| 584.6 | A | -1.048 | -2.479 | -1.801 | 0.000 | 0.000 | 0.341 |
| 585.7 | B | 0.000 | 0.000 | 0.000 | 1.870 | 0.259 | 0.000 |
| 595.7 | A | 2.304 | 4.374 | 2.238 | 0.000 | 0.000 | 1.639 |
| 597.9 | B | 0.000 | 0.000 | 0.000 | 1.097 | -0.518 | 0.000 |
| 886.9 | A | -0.555 | 0.471 | 0.857 | 0.000 | 0.000 | 0.291 |
| 888.8 | B | 0.000 | 0.000 | 0.000 | -0.584 | 0.103 | 0.000 |

### The lines of a powder

A powder sees only a tensor's mean a and its anisotropy γ, summed in squares over any partners. The activity, here for each primitive cell, is 45a² + 7γ², and the depolarisation ratio is 3γ²/(45a² + 4γ²), which is 0.75 unless the mode keeps the whole symmetry. For the strongest line, at 378 cm⁻¹ (A), a² = 33.3302 and γ² = 13.0965 Å⁴/amu, so 45a² + 7γ² = 1591.53. A line's area is the activity times (ν₀ − ν)⁴ (n + 1)/ν, where ν₀ is the laser's 18,797 cm⁻¹ and n is the mode's occupation, here 0.195 at 300 K. These modes include polar ones. Light that is sent straight back makes a wave along its own path, whose field mixes those modes and moves some of their scattering to other frequencies. So the waves were found for 300 directions, and each one's scattering was shared among the modes that it is made of, with a weight of 1/(1 + (Δ/15 cm⁻¹)⁴) for its distance Δ from each. That usually lowers a polar line's activity, and mixing can raise it. The depolarisation ratios are those of the plain tensors. For this line the activity that is seen becomes 1581.32. As the share of the light that is sent straight back, this line's is 471 × 10⁻⁹ per cm and steradian.

| cm⁻¹ | Symmetry | a² | γ² | Activity (Å⁴/amu) | Activity seen | Depolarisation | Area (strongest = 100) | Kinetic energy and motion |
| --- | --- | --- | --- | --- | --- | --- | --- | --- |
| 39.3 | A | 0.0437 | 0.515 | 5.57 | 5.66 | 0.38 | 18.0 | S 45%, Ce 42% |
| 41.0 | B | 0 | 0.0864 | 0.605 | 0.737 | 0.75 | 2.2 | Ce 50%, S 28%, Cu 17% |
| 45.5 | A | 0.0227 | 0.208 | 2.48 | 2.40 | 0.34 | 5.8 | Cu 61%, Ce 17% |
| 51.2 | A | 0.0287 | 0.156 | 2.38 | 2.35 | 0.24 | 4.5 | Ce 40%, S 26%, Cu 23% |
| 54.0 | B | 0 | 0.178 | 1.25 | 1.25 | 0.75 | 2.2 | Cu 73% |
| 59.4 | A | 0.151 | 0.155 | 7.89 | 7.80 | 0.06 | 11.3 | S 37%, Ce 36% |
| 63.3 | A | 0.0536 | 0.764 | 7.76 | 7.94 | 0.42 | 10.2 | Ce 42%, S 36% |
| 63.6 | B | 0 | 0.605 | 4.23 | 4.13 | 0.75 | 5.3 | S 49%, Ce 26%, F 16% |
| 71.1 | B | 0 | 0.191 | 1.34 | 1.64 | 0.75 | 1.7 | Ce 59%, S 23%, Cu 16% |
| 73.0 | A | 0.0614 | 0.779 | 8.22 | 8.20 | 0.40 | 8.1 | Ce 52%, S 33% |
| 81.7 | B | 0 | 0.0773 | 0.541 | 0.531 | 0.75 | 0.4 | Ce 51%, S 23%, Cu 19% |
| 83.4 | A | 0.148 | 0.148 | 7.68 | 5.71 | 0.06 | 4.4 | Ce 45%, S 33% |
| 87.4 | B | 0 | 0.0587 | 0.411 | 0.563 | 0.75 | 0.4 | Ce 63%, S 25% |
| 90.1 | B | 0 | 0.785 | 5.50 | 5.54 | 0.75 | 3.7 | S 55%, Ce 17%, Cu 16% |
| 90.6 | A | 0.126 | 0.107 | 6.40 | 7.78 | 0.05 | 5.2 | Cu 39%, Ce 28%, S 25% |
| 92.1 | A | 0.0150 | 1.41 | 10.5 | 10.2 | 0.67 | 6.6 | Ce 67%, S 20% |
| 98.5 | B | 0 | 0.175 | 1.23 | 1.10 | 0.75 | 0.6 | Ce 40%, S 25%, Cu 20% |
| 107.2 | A | 0.0096 | 1.23 | 9.05 | 9.11 | 0.69 | 4.5 | S 44%, Ce 24% |
| 113.1 | B | 0 | 0.0956 | 0.669 | 2.39 | 0.75 | 1.1 | S 43%, Ce 35% |
| 114.1 | A | 0.0042 | 0.804 | 5.82 | 4.56 | 0.71 | 2.0 | S 35%, Ce 24%, F 22% |
| 122.7 | B | 0 | 0.808 | 5.65 | 4.15 | 0.75 | 1.6 | S 36%, F 20%, Ce 19% |
| 124.7 | B | 0 | 1.11 | 7.75 | 7.28 | 0.75 | 2.7 | S 42%, F 24%, Ce 20% |
| 124.7 | A | 0.0040 | 0.419 | 3.11 | 4.72 | 0.68 | 1.8 | S 55%, Ce 20% |
| 129.8 | A | 0.0104 | 1.26 | 9.31 | 9.33 | 0.69 | 3.3 | S 49%, Cu 21% |
| 130.7 | B | 0 | 0.708 | 4.96 | 7.31 | 0.75 | 2.5 | S 55%, Cu 21% |
| 134.4 | B | 0 | 1.49 | 10.5 | 7.39 | 0.75 | 2.4 | S 63% |
| 136.9 | A | 0.0092 | 0.761 | 5.74 | 4.30 | 0.66 | 1.4 | S 55%, Si 17% |
| 141.7 | A | 0.0272 | 1.31 | 10.4 | 9.51 | 0.61 | 2.9 | S 62% |
| 145.4 | B | 0 | 0.0931 | 0.652 | 5.26 | 0.75 | 1.5 | S 65%, Ce 17% |
| 146.2 | A | 0.242 | 1.04 | 18.2 | 14.2 | 0.21 | 4.1 | S 73% |
| 148.9 | B | 0 | 0.323 | 2.26 | 7.91 | 0.75 | 2.2 | S 60%, Si 17% |
| 149.2 | A | 0.0291 | 1.89 | 14.6 | 14.2 | 0.64 | 3.9 | S 55% |
| 155.3 | B | 0 | 4.66 | 32.6 | 21.3 | 0.75 | 5.5 | S 67%, Si 22% |
| 155.5 | A | 0.130 | 4.18 | 35.1 | 34.8 | 0.56 | 8.9 | S 50%, Ce 22% |
| 157.5 | B | 0 | 2.02 | 14.1 | 17.9 | 0.75 | 4.5 | S 72% |
| 165.2 | B | 0 | 1.46 | 10.2 | 12.2 | 0.75 | 2.8 | S 65% |
| 167.5 | A | 0.0019 | 0.629 | 4.49 | 4.96 | 0.73 | 1.1 | S 83% |
| 178.6 | A | 0.240 | 2.83 | 30.7 | 30.1 | 0.38 | 6.1 | S 73% |
| 182.3 | B | 0 | 0.689 | 4.82 | 7.80 | 0.75 | 1.5 | S 83% |
| 183.9 | A | 0.0028 | 3.94 | 27.7 | 20.4 | 0.74 | 3.9 | S 76% |
| 185.9 | B | 0 | 2.01 | 14.1 | 14.2 | 0.75 | 2.7 | S 71% |
| 193.9 | A | 0.866 | 5.89 | 80.2 | 80.1 | 0.28 | 14.2 | S 84% |
| 194.5 | B | 0 | 3.30 | 23.1 | 19.2 | 0.75 | 3.4 | S 76% |
| 197.0 | B | 0 | 1.81 | 12.6 | 13.9 | 0.75 | 2.4 | S 71% |
| 197.9 | A | 0.600 | 3.85 | 53.9 | 56.6 | 0.27 | 9.7 | S 80% |
| 203.0 | B | 0 | 0.0690 | 0.483 | 0.937 | 0.75 | 0.2 | S 69% |
| 208.9 | A | 0.297 | 10.8 | 89.3 | 87.9 | 0.57 | 13.8 | S 75% |
| 224.4 | B | 0 | 0.300 | 2.10 | 7.72 | 0.75 | 1.1 | S 67% |
| 224.5 | A | 0.0407 | 0.846 | 7.76 | 7.10 | 0.49 | 1.0 | S 82% |
| 227.1 | A | 0.0018 | 4.09 | 28.7 | 18.3 | 0.75 | 2.5 | S 72% |
| 232.6 | B | 0 | 0.104 | 0.727 | 3.36 | 0.75 | 0.4 | S 82% |
| 233.9 | A | 0.0679 | 5.53 | 41.8 | 42.3 | 0.66 | 5.5 | S 85% |
| 239.1 | B | 0 | 0.359 | 2.51 | 7.52 | 0.75 | 0.9 | S 86% |
| 242.4 | A | 0.160 | 10.9 | 83.4 | 82.3 | 0.64 | 10.2 | S 79%, Si 16% |
| 243.4 | B | 0 | 1.09 | 7.63 | 9.43 | 0.75 | 1.2 | S 85% |
| 252.6 | A | 0.0733 | 3.68 | 29.0 | 29.1 | 0.61 | 3.4 | S 79% |
| 257.9 | B | 0 | 10.4 | 72.5 | 70.6 | 0.75 | 7.9 | S 80% |
| 268.4 | A | 0.114 | 6.02 | 47.3 | 46.4 | 0.62 | 4.9 | S 85% |
| 271.7 | B | 0 | 1.18 | 8.24 | 17.2 | 0.75 | 1.8 | S 75% |
| 274.8 | A | 0.996 | 2.98 | 65.7 | 63.7 | 0.16 | 6.5 | S 59%, F 23% |
| 279.8 | B | 0 | 7.73 | 54.1 | 34.2 | 0.75 | 3.4 | S 75% |
| 283.4 | A | 0.340 | 13.5 | 110 | 102 | 0.58 | 9.9 | S 71% |
| 285.9 | B | 0 | 3.77 | 26.4 | 35.9 | 0.75 | 3.4 | S 63%, F 22% |
| 293.4 | A | 0.201 | 11.9 | 92.5 | 92.5 | 0.63 | 8.5 | S 84% |
| 293.7 | B | 0 | 0.617 | 4.32 | 9.97 | 0.75 | 0.9 | S 89% |
| 329.3 | B | 0 | 6.24 | 43.7 | 36.9 | 0.75 | 2.9 | S 82% |
| 329.8 | A | 0.0116 | 3.57 | 25.5 | 28.9 | 0.72 | 2.2 | S 83% |
| 341.9 | B | 0 | 7.92 | 55.4 | 49.9 | 0.75 | 3.6 | S 86% |
| 342.9 | A | 0.0314 | 6.74 | 48.6 | 49.8 | 0.71 | 3.6 | S 82% |
| 374.3 | B | 0 | 3.98 | 27.9 | 40.5 | 0.75 | 2.6 | S 82% |
| 377.8 | A | 33.3 | 13.1 | 1592 | 1581 | 0.03 | 100.0 | S 85% |
| 390.0 | B | 0 | 2.16 | 15.1 | 14.7 | 0.75 | 0.9 | S 93% |
| 392.3 | A | 0.228 | 3.75 | 36.5 | 37.7 | 0.45 | 2.3 | S 91% |
| 432.6 | A | 0.0686 | 0.741 | 8.28 | 8.12 | 0.37 | 0.4 | S 80%; stretches Si–S |
| 435.6 | B | 0 | 0.625 | 4.38 | 3.28 | 0.75 | 0.2 | S 81%; stretches Si–S |
| 446.4 | B | 0 | 2.64 | 18.5 | 16.5 | 0.75 | 0.8 | S 53%, Si 47%; stretches Si–S |
| 456.1 | A | 0.348 | 2.10 | 30.3 | 28.4 | 0.26 | 1.4 | S 54%, Si 45%; stretches Si–S |
| 480.0 | A | 2.80 | 5.85 | 167 | 127 | 0.12 | 5.8 | Si 54%, S 46%; stretches Si–S |
| 480.2 | B | 0 | 0.134 | 0.936 | 39.6 | 0.75 | 1.8 | Si 54%, S 45%; stretches Si–S |
| 507.8 | A | 0.0255 | 1.84 | 14.0 | 15.1 | 0.65 | 0.6 | Si 61%, S 38%; stretches Si–S |
| 522.5 | B | 0 | 4.78 | 33.4 | 34.1 | 0.75 | 1.4 | Si 64%, S 35%; stretches Si–S |
| 537.0 | A | 0.0030 | 6.14 | 43.1 | 40.4 | 0.75 | 1.6 | Si 63%, S 37%; stretches Si–S |
| 542.0 | A | 0.0367 | 0.182 | 2.92 | 5.89 | 0.23 | 0.2 | Si 62%, S 38%; stretches Si–S |
| 543.4 | B | 0 | 0.456 | 3.19 | 15.2 | 0.75 | 0.6 | Si 62%, S 38%; stretches Si–S |
| 545.1 | B | 0 | 6.39 | 44.7 | 37.3 | 0.75 | 1.4 | Si 62%, S 37%; stretches Si–S |
| 575.9 | A | 0.503 | 6.04 | 64.9 | 59.5 | 0.39 | 2.1 | Si 63%, S 37%; stretches Si–S |
| 579.2 | B | 0 | 6.11 | 42.7 | 68.8 | 0.75 | 2.4 | Si 64%, S 35%; stretches Si–S |
| 584.6 | A | 3.15 | 1.89 | 155 | 164 | 0.04 | 5.7 | Si 63%, S 36%; stretches Si–S |
| 585.7 | B | 0 | 10.7 | 74.8 | 104 | 0.75 | 3.6 | Si 59%, S 39%; stretches Si–S |
| 595.7 | A | 8.83 | 12.5 | 485 | 274 | 0.08 | 9.3 | Si 57%, S 40%; stretches Si–S |
| 597.9 | B | 0 | 4.42 | 30.9 | 117 | 0.75 | 4.0 | Si 59%, S 40%; stretches Si–S |
| 886.9 | A | 0.0663 | 1.85 | 16.0 | 15.1 | 0.53 | 0.3 | F 54%, Si 45%; stretches Si–F |
| 888.8 | B | 0 | 1.05 | 7.38 | 8.24 | 0.75 | 0.2 | F 54%, Si 45%; stretches Si–F |

The Raman tensors are static ones, which hold for a laser well below the crystal's electronic transitions. On its k-mesh, r²SCAN+rVV10+U gives a gap of 2.15 eV and a smallest direct gap of 2.18 eV. The HSE06 run for the field gives a gap of 3.12 eV on its own mesh. The laser's 2.33 eV lies within the range of these gaps, so the light may be absorbed, and the scattering may be resonant or nearly so.

These gaps are only a guide to where absorption starts, since semilocal functionals tend to make gaps too small, a k-mesh can miss the band edges, and excitons are left out. The modes' frequencies and symmetries don't depend on the laser, but the strengths are those of scattering far from resonance, and a spectrum measured with this laser may have different ones.

A band gap doesn't give the energies of any transitions within the f shell of Ce, which can lie below it. One near the laser's energy could change the lines' strengths.

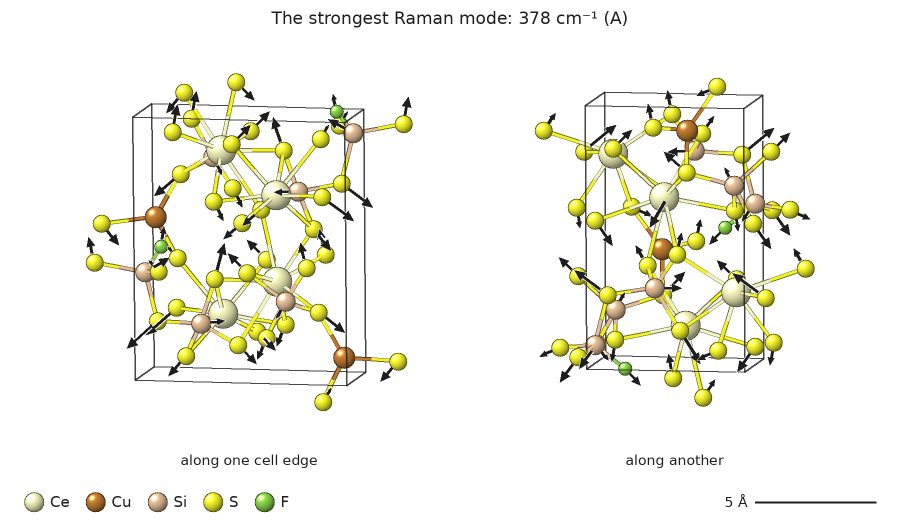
The strongest Raman mode of polymorph F1 of Ce2CuSi3S9F, at 378 cm⁻¹ (A). Its kinetic energy and motion: S 85%. The arrows give the atoms' displacements, much enlarged and seen along two edges of the cell. Those under 15% of the largest are left out.

With each line a Lorentzian of 6 cm⁻¹, an assumed width, the spectrum's peaks are as follows, in % of the tallest.

| cm⁻¹ | Height |
| --- | --- |
| 40 | 21.7 |
| 52 | 10.8 |
| 63 | 21.8 |
| 72 | 12.6 |
| 84 | 8.6 |
| 91 | 16.2 |
| 107 | 6.5 |
| 114 | 5.4 |
| 125 | 8.4 |
| 130 | 9.3 |
| 149 | 13.3 |
| 156 | 20.1 |
| 165 | 6.8 |
| 179 | 10.2 |
| 184 | 11.3 |
| 194 | 24.4 |
| 209 | 15.9 |
| 227 | 6.2 |
| 234 | 8.8 |
| 242 | 13.5 |
| 258 | 10.4 |
| 269 | 9.0 |
| 275 | 11.2 |
| 284 | 15.4 |
| 293 | 11.4 |
| 330 | 6.0 |
| 342 | 8.2 |
| 378 | 100.0 |
| 433 | 1.0 |
| 446 | 1.3 |
| 456 | 1.8 |
| 480 | 7.6 |
| 508 | 0.9 |
| 522 | 1.7 |
| 537 | 2.1 |
| 544 | 2.4 |
| 585 | 10.6 |
| 596 | 12.7 |
| 888 | 0.4 |

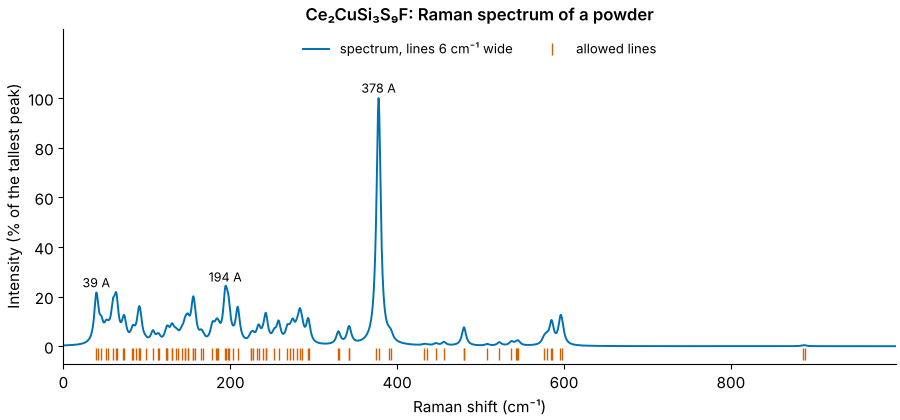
The Stokes Raman spectrum of a powder of polymorph F1 of Ce2CuSi3S9F, for a laser at 532 nm and 300 K, with resonance left out, with an assumed width of 6 cm⁻¹. The ticks mark every real line that symmetry allows.

### Error bars

Strong modes were repeated from a mesh of 3×3×2, which returned:

| cm⁻¹ | Symmetry | Q | At +Q | At −Q |
| --- | --- | --- | --- | --- |
| 377.8 | A | 0.5363 | 5.029552 5.101407 4.966631 -0.000024 -0.000014 0.127857 | 4.951153 4.995794 4.815272 -0.000026 -0.000025 0.129354 |
| 257.9 | B | 0.5236 | 4.989616 5.047254 4.889141 -0.015196 -0.007693 0.129187 | 4.989625 5.047258 4.889134 0.015146 0.007653 0.129188 |

For the mode at 378 cm⁻¹ (A), the tensor above, which is averaged over the symmetry, has a summed square of 108.7 Å⁴/amu. Times (8πQ/V)², with V = 714.09 Å³, that is 0.03873 for the change in ε∞. The repeat gives 0.04021, which differs by 4%, rounded up. For the mode at 258 cm⁻¹ (B), the tensor above, which is averaged over the symmetry, has a summed square of 6.9 Å⁴/amu. Times (8πQ/V)², with V = 714.09 Å³, that is 0.002343 for the change in ε∞. The repeat gives 0.00231, which differs by 2%, rounded up. The areas are uncertain by about as much.

The error bars are numerical, and rounded up. They leave out the functional's own error, which is usually the larger, and all effects of temperature.


```
Our DFT code, HSE06 with spin, ε∞ of a frozen mode: 32 atoms (P2_1 at rest), 2×2×2 k-points, 500 eV, 10.6 min (median of 186 runs) on one NVIDIA H100 GPU
Our DFT code, HSE06 with spin, ε∞ of a frozen mode, from a finer mesh: 32 atoms (P2_1 at rest), 3×3×2 k-points, 500 eV, 21.4 min (median of 4 runs) on one NVIDIA H100 GPU
```

### Limits

The polarisability is the static one. Widths are assumed, and overtones and longitudinal lines are left out.

## The vibrations under pressure: polymorph F1 of Ce2CuSi3S9F

The state of this polymorph that was run is F1-1.

The modes are from r²SCAN+rVV10 with a Hubbard U of 3.66 eV on Ce, in our DFT code. The log of the vibrations tells of the spins and the U.

Pressure shortens bonds and usually raises their frequencies, and a mode that falls instead may point to a coming distortion. The elastic constants and the atoms' shifts under strain, from strained cells, gave the cell and the atoms for a small pressure of each sign. Each of those cells then had its force constants calculated as the relaxed one had, by displacements of 0.015 Å in r²SCAN+rVV10 with a Hubbard U of 3.66 eV on Ce, in our DFT code.

### The squeezed cell

Its vectors, as rows in Å, are:

```
 7.0902   0.0000  -0.0011
 2.9475   9.1264  -0.0008
 0.0016   0.0004  10.9037
```

It returned this stress in GPa, positive in tension:

```
-0.4443   0.0029   0.0000
 0.0029  -0.4389   0.0000
 0.0000   0.0000  -0.4424
```

So its pressure is +0.4422 GPa from the relaxed cell's -0.0003, at a volume -1.20% from it. The largest force left on an atom is 6.2 meV/Å. Its displaced cells returned these forces in eV/Å, with the shifts in Å:

```
at rest
F1 -0.00271 0.00232 -0.00412
F2 0.00270 -0.00232 -0.00412
Si1 -0.00061 0.00037 0.00042
Si2 0.00103 0.00070 -0.00103
Si3 -0.00102 -0.00070 -0.00102
Si4 0.00062 -0.00036 0.00041
Si5 0.00061 0.00448 0.00382
Si6 -0.00060 -0.00449 0.00382
S1 0.00040 0.00015 0.00081
S2 0.00207 0.00067 -0.00577
S3 -0.00208 -0.00068 -0.00577
S4 -0.00041 -0.00015 0.00081
S5 -0.00069 -0.00112 0.00112
S6 0.00127 0.00179 -0.00211
S7 -0.00128 -0.00179 -0.00212
S8 0.00069 0.00112 0.00111
S9 -0.00096 -0.00144 0.00289
S10 0.00087 -0.00057 0.00239
S11 -0.00089 0.00057 0.00238
S12 0.00097 0.00144 0.00290
S13 0.00015 0.00004 -0.00213
S14 -0.00016 -0.00005 -0.00213
S15 0.00147 0.00136 -0.00029
S16 -0.00147 -0.00133 -0.00031
S17 -0.00371 -0.00343 -0.00026
S18 0.00371 0.00343 -0.00026
Cu1 0.00012 -0.00447 0.00081
Cu2 -0.00012 0.00447 0.00081
Ce1 0.00136 0.00160 0.00429
Ce2 0.00005 -0.00041 -0.00082
Ce3 -0.00003 0.00037 -0.00080
Ce4 -0.00136 -0.00159 0.00430

F1 moved by 0.01500 0.00000 0.00000
F1 -0.25044 0.11748 -0.18965
F2 0.00260 -0.00228 -0.00393
Si1 0.00168 0.00019 -0.00175
Si2 0.00094 0.00069 -0.00168
Si3 0.00124 -0.00219 0.00094
Si4 -0.00015 0.00025 0.00001
Si5 0.00080 0.00429 0.00331
Si6 0.22755 -0.10324 0.17823
S1 -0.00199 0.00039 0.00161
S2 0.00246 0.00076 -0.00528
S3 -0.00362 -0.00870 -0.00070
S4 -0.00006 -0.00025 0.00061
S5 -0.00065 -0.00074 0.00127
S6 0.00265 0.00080 -0.00139
S7 -0.00117 -0.00143 -0.00220
S8 0.00144 0.00153 0.00126
S9 -0.00056 -0.00136 0.00278
S10 0.00160 -0.00141 0.00319
S11 -0.00073 0.00141 0.00167
S12 0.00051 0.00156 0.00309
S13 0.00012 -0.00021 -0.00163
S14 -0.00092 -0.00036 -0.00196
S15 0.00139 0.00148 -0.00013
S16 0.00326 -0.00554 -0.00583
S17 -0.00384 -0.00344 -0.00006
S18 0.01983 0.00221 0.01430
Cu1 -0.00306 -0.00473 0.00024
Cu2 -0.00006 0.00452 0.00073
Ce1 0.00152 0.00115 0.00454
Ce2 -0.00017 0.00110 -0.00049
Ce3 0.00005 0.00099 -0.00198
Ce4 -0.00222 -0.00493 0.00089

F1 moved by -0.01500 0.00000 0.00000
F1 0.25641 -0.12085 0.19615
F2 0.00281 -0.00237 -0.00432
Si1 -0.00286 0.00056 0.00249
Si2 0.00114 0.00072 -0.00042
Si3 -0.00326 0.00074 -0.00299
Si4 0.00135 -0.00094 0.00076
Si5 0.00040 0.00468 0.00430
Si6 -0.23975 0.10247 -0.18508
S1 0.00292 -0.00007 0.00013
S2 0.00172 0.00060 -0.00622
S3 -0.00037 0.00720 -0.01080
S4 -0.00079 -0.00005 0.00103
S5 -0.00073 -0.00152 0.00090
S6 -0.00007 0.00275 -0.00279
S7 -0.00138 -0.00213 -0.00202
S8 -0.00004 0.00077 0.00093
S9 -0.00142 -0.00155 0.00298
S10 0.00020 0.00022 0.00157
S11 -0.00110 -0.00023 0.00307
S12 0.00148 0.00135 0.00268
S13 0.00017 0.00028 -0.00261
S14 0.00061 0.00027 -0.00227
S15 0.00153 0.00125 -0.00047
S16 -0.00620 0.00276 0.00512
S17 -0.00357 -0.00339 -0.00050
S18 -0.01303 0.00463 -0.01518
Cu1 0.00318 -0.00427 0.00130
Cu2 -0.00017 0.00443 0.00090
Ce1 0.00130 0.00197 0.00405
Ce2 0.00016 -0.00192 -0.00096
Ce3 -0.00001 -0.00020 0.00055
Ce4 -0.00062 0.00184 0.00774

F1 moved by 0.00461 0.01427 0.00000
F1 0.03206 -0.06248 0.03111
F2 0.00271 -0.00249 -0.00392
Si1 -0.00637 -0.00302 0.00538
Si2 0.00142 0.00052 -0.00221
Si3 -0.00256 -0.00033 -0.00321
Si4 -0.00031 0.00034 0.00132
Si5 0.00034 0.00513 0.00310
Si6 -0.02891 0.03972 -0.03074
S1 -0.00022 -0.00311 0.00260
S2 0.00190 0.00027 -0.00594
S3 -0.01577 0.02515 -0.01692
S4 -0.00034 0.00011 0.00120
S5 -0.00064 -0.00113 0.00155
S6 0.00148 0.00183 -0.00212
S7 -0.00004 -0.00170 -0.00264
S8 0.00094 0.00138 0.00168
S9 -0.00131 -0.00057 0.00415
S10 0.00122 0.00158 0.00007
S11 0.00088 0.00237 0.00014
S12 0.00118 0.00195 0.00296
S13 0.00072 0.00051 -0.00256
S14 0.00041 0.00149 -0.00235
S15 0.00127 0.00198 0.00011
S16 -0.00522 0.00321 0.00429
S17 -0.00367 -0.00372 -0.00003
S18 0.01493 -0.00082 0.00593
Cu1 0.00023 -0.00396 0.00126
Cu2 -0.00003 0.00474 0.00082
Ce1 0.00038 -0.00034 0.00237
Ce2 0.00290 -0.00359 0.00049
Ce3 0.00058 -0.00071 -0.00046
Ce4 -0.00016 -0.00432 0.00256

F1 moved by -0.00461 -0.01427 0.00000
F1 -0.03887 0.06861 -0.04111
F2 0.00269 -0.00216 -0.00433
Si1 0.00509 0.00372 -0.00466
Si2 0.00072 0.00088 0.00003
Si3 0.00047 -0.00111 0.00105
Si4 0.00158 -0.00107 -0.00065
Si5 0.00091 0.00385 0.00452
Si6 0.02935 -0.05070 0.04007
S1 0.00108 0.00343 -0.00087
S2 0.00222 0.00101 -0.00560
S3 0.01131 -0.02589 0.00522
S4 -0.00047 -0.00041 0.00044
S5 -0.00077 -0.00107 0.00068
S6 0.00106 0.00176 -0.00204
S7 -0.00248 -0.00190 -0.00153
S8 0.00049 0.00085 0.00054
S9 -0.00071 -0.00234 0.00163
S10 0.00077 -0.00275 0.00457
S11 -0.00294 -0.00122 0.00459
S12 0.00085 0.00097 0.00281
S13 -0.00049 -0.00047 -0.00171
S14 -0.00066 -0.00152 -0.00194
S15 0.00164 0.00091 -0.00065
S16 0.00240 -0.00604 -0.00490
S17 -0.00375 -0.00315 -0.00048
S18 -0.00759 0.00773 -0.00636
Cu1 0.00000 -0.00499 0.00037
Cu2 -0.00021 0.00421 0.00081
Ce1 0.00225 0.00362 0.00620
Ce2 -0.00306 0.00305 -0.00179
Ce3 -0.00040 0.00119 -0.00086
Ce4 -0.00249 0.00101 0.00600

F1 moved by 0.00000 0.00000 0.01500
F1 -0.18938 0.09956 -0.20785
F2 0.00251 -0.00248 -0.00303
Si1 -0.00081 0.00136 0.00048
Si2 0.00183 -0.00065 -0.00047
Si3 0.00404 -0.00609 -0.00262
Si4 -0.00003 -0.00160 -0.00236
Si5 0.00036 0.00560 0.00066
Si6 0.17658 -0.09599 0.19376
S1 0.00793 0.00083 0.01641
S2 0.00367 0.00173 -0.00303
S3 0.00261 -0.00545 -0.00719
S4 -0.00115 0.00090 0.00118
S5 -0.00149 -0.00071 0.00198
S6 0.00243 0.00071 -0.00097
S7 -0.00147 -0.00236 -0.00222
S8 0.00125 0.00155 0.00083
S9 -0.00054 -0.00138 0.00198
S10 0.00084 -0.00013 0.00224
S11 -0.00308 -0.00091 0.00479
S12 0.00066 0.00253 0.00365
S13 -0.00051 0.00001 -0.00085
S14 -0.00045 0.00006 -0.00259
S15 0.00106 0.00182 0.00006
S16 -0.00591 0.00453 0.00175
S17 -0.00373 -0.00389 0.00078
S18 0.00600 0.00217 -0.00312
Cu1 -0.00139 -0.00482 -0.00003
Cu2 0.00052 0.00502 0.00019
Ce1 0.00178 0.00159 0.00453
Ce2 -0.00086 -0.00065 0.00043
Ce3 -0.00034 0.00090 -0.00339
Ce4 -0.00294 -0.00376 0.00401

F1 moved by 0.00000 0.00000 -0.01500
F1 0.19647 -0.10099 0.20642
F2 0.00289 -0.00217 -0.00523
Si1 -0.00039 -0.00064 0.00016
Si2 0.00034 0.00202 -0.00166
Si3 -0.00625 0.00477 0.00040
Si4 0.00130 0.00092 0.00303
Si5 0.00089 0.00336 0.00696
Si6 -0.19022 0.09334 -0.19259
S1 -0.00737 -0.00051 -0.01543
S2 0.00043 -0.00048 -0.00852
S3 -0.00668 0.00397 -0.00419
S4 0.00030 -0.00116 0.00047
S5 0.00011 -0.00151 0.00026
S6 0.00011 0.00287 -0.00317
S7 -0.00106 -0.00124 -0.00194
S8 0.00016 0.00066 0.00137
S9 -0.00149 -0.00153 0.00377
S10 0.00115 -0.00107 0.00245
S11 0.00105 0.00205 -0.00013
S12 0.00139 0.00036 0.00214
S13 0.00074 0.00001 -0.00343
S14 0.00019 -0.00011 -0.00171
S15 0.00184 0.00107 -0.00059
S16 0.00308 -0.00746 -0.00227
S17 -0.00369 -0.00296 -0.00130
S18 0.00155 0.00470 0.00279
Cu1 0.00158 -0.00414 0.00167
Cu2 -0.00077 0.00392 0.00144
Ce1 0.00086 0.00166 0.00406
Ce2 0.00065 0.00014 -0.00174
Ce3 0.00051 -0.00039 0.00205
Ce4 0.00034 0.00053 0.00448

Si1 moved by 0.01500 0.00000 0.00000
F1 -0.00043 -0.00441 -0.00434
F2 0.00196 -0.00308 -0.00346
Si1 -0.32295 0.05266 -0.03413
Si2 0.00509 0.00092 -0.00112
Si3 -0.00238 -0.00113 0.00357
Si4 -0.00127 -0.00255 0.00087
Si5 -0.00299 0.00552 0.00364
Si6 0.00253 0.02199 0.01538
S1 0.00465 -0.00093 -0.00216
S2 0.00234 0.00031 -0.00585
S3 0.03529 0.01244 -0.04798
S4 0.00046 -0.00076 0.00343
S5 -0.00010 0.00246 0.00165
S6 0.00095 0.00235 -0.00217
S7 0.11801 -0.08074 -0.04030
S8 0.00004 0.00007 0.00190
S9 -0.00230 -0.00050 0.00327
S10 0.09774 -0.02688 0.08875
S11 0.00004 0.00030 0.00041
S12 0.00076 -0.00047 0.00171
S13 0.00033 0.00201 -0.00356
S14 0.03736 0.03421 0.02546
S15 0.00097 0.00110 -0.00100
S16 -0.00317 -0.00016 -0.00022
S17 -0.00168 -0.00190 -0.00080
S18 0.00008 -0.00178 -0.00191
Cu1 0.00036 -0.00472 0.00105
Cu2 -0.00458 -0.00191 -0.00438
Ce1 -0.00263 -0.00124 0.00434
Ce2 0.04581 0.00870 0.00238
Ce3 0.00117 -0.00057 -0.00262
Ce4 -0.01144 -0.01132 -0.00180

Si1 moved by -0.01500 0.00000 0.00000
F1 -0.00497 0.00909 -0.00390
F2 0.00346 -0.00156 -0.00477
Si1 0.32062 -0.04766 0.04027
Si2 -0.00300 0.00050 -0.00097
Si3 0.00031 -0.00029 -0.00559
Si4 0.00254 0.00182 -0.00008
Si5 0.00414 0.00342 0.00398
Si6 -0.00386 -0.03087 -0.00768
S1 -0.00378 0.00127 0.00375
S2 0.00181 0.00104 -0.00567
S3 -0.04057 -0.01519 0.03841
S4 -0.00124 0.00045 -0.00179
S5 -0.00128 -0.00469 0.00059
S6 0.00160 0.00123 -0.00204
S7 -0.11444 0.07164 0.03342
S8 0.00131 0.00215 0.00033
S9 0.00037 -0.00238 0.00253
S10 -0.09981 0.02801 -0.08908
S11 -0.00182 0.00085 0.00436
S12 0.00116 0.00333 0.00407
S13 -0.00004 -0.00194 -0.00066
S14 -0.03796 -0.03397 -0.02947
S15 0.00197 0.00162 0.00041
S16 0.00023 -0.00253 -0.00041
S17 -0.00570 -0.00491 0.00033
S18 0.00731 0.00857 0.00135
Cu1 -0.00012 -0.00423 0.00057
Cu2 0.00438 0.01082 0.00599
Ce1 0.00537 0.00446 0.00418
Ce2 -0.04551 -0.00937 -0.00389
Ce3 -0.00124 0.00130 0.00102
Ce4 0.00877 0.00802 0.01049

Si1 moved by 0.00461 0.01427 0.00000
F1 -0.00217 -0.00306 -0.00327
F2 0.00304 -0.00205 -0.00274
Si1 -0.05301 -0.25118 -0.03976
Si2 0.00334 -0.00230 -0.00269
Si3 -0.00418 0.00595 -0.00089
Si4 -0.00202 0.00108 0.00187
Si5 -0.00094 0.00690 0.00121
Si6 0.00865 0.02452 0.00472
S1 0.00273 -0.00580 -0.00142
S2 0.00166 -0.00205 -0.00650
S3 0.02222 0.03166 -0.04007
S4 0.00004 -0.00041 0.00280
S5 0.00071 -0.00121 0.00190
S6 0.00151 0.00134 -0.00205
S7 -0.03119 0.05127 0.01673
S8 -0.00145 0.00445 0.00133
S9 -0.00168 0.00233 0.00396
S10 0.00453 0.02509 -0.00585
S11 -0.00001 -0.00069 -0.00065
S12 -0.00097 -0.00128 0.00438
S13 0.00061 0.00066 -0.00258
S14 0.04292 0.12347 0.07070
S15 0.00143 0.00284 0.00018
S16 -0.00121 -0.00210 0.00129
S17 -0.00356 -0.00345 -0.00062
S18 0.00081 -0.00205 -0.00186
Cu1 0.00007 -0.00450 0.00060
Cu2 -0.00019 0.00800 0.00447
Ce1 -0.00287 -0.00845 0.00806
Ce2 0.01915 -0.01983 -0.00170
Ce3 0.00159 -0.00017 -0.00178
Ce4 -0.00960 0.02102 -0.00976

Si1 moved by -0.00461 -0.01427 0.00000
F1 -0.00320 0.00769 -0.00502
F2 0.00236 -0.00262 -0.00553
Si1 0.04951 0.24599 0.03109
Si2 -0.00114 0.00365 0.00043
Si3 0.00205 -0.00733 -0.00136
Si4 0.00329 -0.00178 -0.00125
Si5 0.00222 0.00209 0.00642
Si6 -0.01013 -0.03343 0.00324
S1 -0.00199 0.00609 0.00306
S2 0.00240 0.00322 -0.00508
S3 -0.02816 -0.03423 0.03086
S4 -0.00081 0.00013 -0.00115
S5 -0.00216 -0.00096 0.00036
S6 0.00100 0.00229 -0.00206
S7 0.02925 -0.05452 -0.02090
S8 0.00283 -0.00222 0.00089
S9 -0.00037 -0.00525 0.00178
S10 -0.00151 -0.02678 0.01144
S11 -0.00218 0.00187 0.00519
S12 0.00298 0.00418 0.00142
S13 -0.00043 -0.00067 -0.00176
S14 -0.04020 -0.11626 -0.06923
S15 0.00147 0.00022 -0.00064
S16 -0.00170 -0.00093 -0.00176
S17 -0.00387 -0.00346 0.00011
S18 0.00659 0.00885 0.00132
Cu1 0.00018 -0.00445 0.00103
Cu2 -0.00001 0.00100 -0.00279
Ce1 0.00536 0.01178 0.00060
Ce2 -0.01942 0.01946 0.00051
Ce3 -0.00121 0.00038 0.00062
Ce4 0.00698 -0.02402 0.01814

Si1 moved by 0.00000 0.00000 0.01500
F1 -0.00483 0.00833 -0.00401
F2 0.00309 -0.00352 -0.00685
Si1 -0.03459 -0.02624 -0.26673
Si2 0.00067 0.00218 0.00392
Si3 0.00094 -0.00411 -0.00320
Si4 0.00018 -0.00186 0.00255
Si5 0.00180 0.00604 0.00900
Si6 0.00339 -0.03195 -0.00940
S1 -0.00057 0.00402 0.00462
S2 0.00189 0.00088 -0.00647
S3 -0.04239 -0.02176 0.06240
S4 -0.00181 0.00076 -0.00126
S5 0.00012 0.00062 0.00111
S6 0.00108 0.00253 -0.00284
S7 -0.02957 0.02896 0.03346
S8 0.00100 -0.00096 0.00050
S9 0.00024 -0.00253 0.00133
S10 0.07856 -0.02815 0.11585
S11 -0.00040 0.00084 0.00250
S12 -0.00162 0.00472 0.00653
S13 0.00058 0.00000 -0.00415
S14 0.02325 0.06490 0.06904
S15 0.00155 0.00092 -0.00187
S16 -0.00300 0.00267 0.00342
S17 -0.00452 -0.00309 -0.00309
S18 0.00803 0.01028 0.00434
Cu1 0.00011 -0.00502 0.00099
Cu2 -0.00243 0.00695 0.00345
Ce1 0.00188 0.00314 0.01625
Ce2 0.00877 -0.00451 -0.02428
Ce3 0.00055 0.00034 0.00259
Ce4 -0.01196 -0.01538 -0.00968

Si1 moved by 0.00000 0.00000 -0.01500
F1 -0.00056 -0.00367 -0.00426
F2 0.00232 -0.00113 -0.00139
Si1 0.04006 0.02404 0.26680
Si2 0.00152 -0.00078 -0.00605
Si3 -0.00310 0.00273 0.00104
Si4 0.00110 0.00116 -0.00184
Si5 -0.00060 0.00292 -0.00138
Si6 -0.00461 0.02299 0.01709
S1 0.00138 -0.00375 -0.00297
S2 0.00222 0.00039 -0.00508
S3 0.03550 0.01835 -0.07147
S4 0.00102 -0.00105 0.00293
S5 -0.00151 -0.00283 0.00112
S6 0.00144 0.00107 -0.00133
S7 0.02709 -0.03266 -0.03708
S8 0.00035 0.00310 0.00171
S9 -0.00227 -0.00038 0.00446
S10 -0.08171 0.02925 -0.11484
S11 -0.00156 0.00033 0.00216
S12 0.00358 -0.00183 -0.00074
S13 -0.00034 0.00002 -0.00013
S14 -0.02225 -0.06189 -0.07231
S15 0.00137 0.00195 0.00133
S16 0.00012 -0.00560 -0.00395
S17 -0.00289 -0.00378 0.00256
S18 -0.00063 -0.00336 -0.00487
Cu1 0.00013 -0.00393 0.00065
Cu2 0.00219 0.00201 -0.00176
Ce1 0.00073 0.00013 -0.00764
Ce2 -0.00905 0.00401 0.02290
Ce3 -0.00042 0.00014 -0.00398
Ce4 0.00938 0.01203 0.01833

Si2 moved by 0.01500 0.00000 0.00000
F1 -0.00280 0.00271 -0.00338
F2 0.00493 -0.00461 -0.00927
Si1 0.00343 0.00139 -0.00008
Si2 -0.28900 -0.02026 0.03097
Si3 -0.00366 -0.00193 -0.00162
Si4 -0.00071 -0.00318 -0.00169
Si5 0.00821 0.00347 0.03512
Si6 -0.00334 -0.00757 0.00164
S1 0.00088 0.00115 0.00084
S2 0.00170 0.00618 -0.01052
S3 -0.00204 -0.00091 -0.00561
S4 0.05365 -0.05664 -0.00730
S5 -0.00069 -0.00055 0.00135
S6 0.00499 0.00231 -0.00428
S7 -0.00284 -0.00183 -0.00422
S8 0.08235 0.03994 0.06738
S9 0.05769 0.06132 -0.02700
S10 0.00099 -0.00121 0.00254
S11 -0.00243 0.00272 0.00226
S12 0.00099 0.00423 0.00336
S13 -0.00007 -0.00039 -0.00241
S14 -0.00179 0.00130 -0.00351
S15 0.06144 -0.01035 -0.07589
S16 -0.00032 -0.00120 0.00164
S17 -0.00866 -0.00398 -0.00393
S18 0.00699 0.00219 -0.00050
Cu1 -0.00668 0.00048 -0.00160
Cu2 0.00010 0.00493 0.00124
Ce1 0.05262 0.00026 0.00114
Ce2 -0.00915 -0.00890 -0.00139
Ce3 -0.00689 -0.00868 0.00769
Ce4 0.00013 -0.00238 0.00703

Si2 moved by -0.01500 0.00000 0.00000
F1 -0.00262 0.00194 -0.00490
F2 0.00045 -0.00003 0.00099
Si1 -0.00467 -0.00068 0.00079
Si2 0.29134 0.02437 -0.03111
Si3 0.00151 0.00054 -0.00052
Si4 0.00200 0.00248 0.00236
Si5 -0.00687 0.00544 -0.02757
Si6 0.00217 -0.00138 0.00600
S1 -0.00008 -0.00085 0.00082
S2 0.00238 -0.00495 -0.00102
S3 -0.00211 -0.00037 -0.00594
S4 -0.05228 0.05287 0.00947
S5 -0.00070 -0.00165 0.00087
S6 -0.00244 0.00135 0.00013
S7 0.00032 -0.00177 0.00004
S8 -0.08347 -0.03986 -0.06893
S9 -0.05913 -0.06199 0.03167
S10 0.00098 0.00002 0.00212
S11 0.00043 -0.00153 0.00236
S12 0.00107 -0.00131 0.00242
S13 0.00030 0.00042 -0.00188
S14 0.00155 -0.00135 -0.00078
S15 -0.05877 0.01379 0.07772
S16 -0.00259 -0.00167 -0.00219
S17 0.00129 -0.00282 0.00343
S18 0.00038 0.00471 0.00001
Cu1 0.00691 -0.00945 0.00321
Cu2 -0.00033 0.00403 0.00039
Ce1 -0.05034 0.00316 0.00740
Ce2 0.00902 0.00837 0.00013
Ce3 0.00707 0.00901 -0.00902
Ce4 -0.00278 -0.00085 0.00153

Si2 moved by 0.00461 0.01427 0.00000
F1 -0.00277 0.00227 -0.00518
F2 0.00201 -0.00220 -0.00052
Si1 0.00084 -0.00237 0.00171
Si2 -0.11252 -0.26798 -0.01336
Si3 -0.00301 -0.00016 -0.00257
Si4 -0.00018 0.00552 0.00308
Si5 -0.00153 0.01292 -0.01584
Si6 -0.00254 -0.00553 0.00652
S1 0.00124 0.00012 0.00071
S2 0.00272 -0.00287 -0.00536
S3 -0.00190 0.00234 -0.00676
S4 -0.03420 0.05322 -0.00029
S5 -0.00146 -0.00203 0.00144
S6 0.00127 -0.00268 -0.00287
S7 -0.00050 -0.00096 -0.00309
S8 0.06157 0.05421 0.06061
S9 0.07284 0.13798 -0.05474
S10 0.00035 0.00028 0.00236
S11 -0.00015 -0.00020 -0.00016
S12 0.00169 0.00201 0.00346
S13 -0.00198 -0.00223 -0.00454
S14 -0.00249 0.00321 -0.00308
S15 0.00465 0.02442 0.01133
S16 -0.00085 -0.00159 0.00209
S17 0.00250 -0.00288 0.00554
S18 0.00387 0.00227 -0.00099
Cu1 0.00283 0.00487 0.00376
Cu2 -0.00006 0.00570 0.00061
Ce1 0.02215 -0.02056 0.00353
Ce2 -0.00977 -0.01194 -0.00898
Ce3 -0.00462 0.01517 0.01600
Ce4 0.00000 -0.00033 0.00559

Si2 moved by -0.00461 -0.01427 0.00000
F1 -0.00265 0.00238 -0.00311
F2 0.00340 -0.00247 -0.00772
Si1 -0.00208 0.00304 -0.00097
Si2 0.10851 0.26266 0.01974
Si3 0.00086 -0.00124 0.00040
Si4 0.00148 -0.00624 -0.00231
Si5 0.00277 -0.00400 0.02331
Si6 0.00131 -0.00343 0.00114
S1 -0.00046 0.00017 0.00094
S2 0.00136 0.00407 -0.00617
S3 -0.00223 -0.00352 -0.00477
S4 0.03530 -0.05485 0.00231
S5 0.00005 -0.00017 0.00080
S6 0.00124 0.00626 -0.00130
S7 -0.00202 -0.00264 -0.00110
S8 -0.06243 -0.05240 -0.06116
S9 -0.06901 -0.13206 0.05552
S10 0.00161 -0.00143 0.00232
S11 -0.00178 0.00137 0.00481
S12 0.00030 0.00088 0.00234
S13 0.00219 0.00228 0.00020
S14 0.00226 -0.00327 -0.00118
S15 -0.00109 -0.02197 -0.01316
S16 -0.00208 -0.00130 -0.00258
S17 -0.00988 -0.00393 -0.00606
S18 0.00354 0.00458 0.00046
Cu1 -0.00256 -0.01373 -0.00209
Cu2 -0.00017 0.00326 0.00103
Ce1 -0.01942 0.02379 0.00505
Ce2 0.00960 0.01138 0.00753
Ce3 0.00463 -0.01450 -0.01716
Ce4 -0.00257 -0.00296 0.00297

Si2 moved by 0.00000 0.00000 0.01500
F1 -0.00334 0.00139 -0.00358
F2 0.00072 0.00052 -0.00566
Si1 -0.00068 -0.00124 0.00535
Si2 0.03740 -0.02810 -0.34342
Si3 -0.00054 0.00076 0.00184
Si4 -0.00394 0.00091 -0.00179
Si5 0.01063 -0.00640 0.00161
Si6 -0.00124 -0.00161 0.00432
S1 0.00133 -0.00108 -0.00120
S2 0.00345 0.00147 -0.00456
S3 -0.00379 -0.00034 -0.00741
S4 -0.00550 -0.00283 0.02395
S5 -0.00141 -0.00132 -0.00143
S6 0.00219 0.00120 0.00047
S7 -0.00074 -0.00256 -0.00314
S8 0.06441 0.04312 0.09923
S9 -0.02651 -0.04954 0.05343
S10 0.00123 -0.00005 0.00071
S11 0.00232 -0.00168 0.00587
S12 0.00097 0.00103 -0.00049
S13 0.00218 -0.00191 0.00226
S14 -0.00177 0.00170 -0.00510
S15 -0.07465 0.03054 0.18256
S16 -0.00152 -0.00028 -0.00165
S17 -0.00241 -0.00368 0.00283
S18 0.00538 0.00131 -0.00076
Cu1 -0.00484 0.00304 -0.00133
Cu2 -0.00084 0.00406 0.00233
Ce1 -0.00776 0.00005 -0.02312
Ce2 -0.00125 -0.00762 0.01584
Ce3 0.01189 0.02114 -0.00634
Ce4 -0.00138 -0.00200 0.00838

Si2 moved by 0.00000 0.00000 -0.01500
F1 -0.00208 0.00326 -0.00467
F2 0.00466 -0.00514 -0.00253
Si1 -0.00053 0.00199 -0.00455
Si2 -0.02470 0.02716 0.33487
Si3 -0.00154 -0.00217 -0.00388
Si4 0.00520 -0.00159 0.00256
Si5 -0.00936 0.01523 0.00578
Si6 0.00006 -0.00738 0.00332
S1 -0.00051 0.00140 0.00282
S2 0.00069 -0.00018 -0.00694
S3 -0.00041 -0.00105 -0.00412
S4 0.00416 0.00310 -0.02227
S5 0.00003 -0.00094 0.00363
S6 0.00031 0.00240 -0.00468
S7 -0.00181 -0.00102 -0.00110
S8 -0.06753 -0.04353 -0.10072
S9 0.02528 0.04776 -0.04753
S10 0.00054 -0.00110 0.00405
S11 -0.00411 0.00279 -0.00110
S12 0.00102 0.00187 0.00628
S13 -0.00194 0.00197 -0.00653
S14 0.00148 -0.00181 0.00087
S15 0.07103 -0.02441 -0.17282
S16 -0.00141 -0.00240 0.00103
S17 -0.00490 -0.00311 -0.00333
S18 0.00202 0.00554 0.00021
Cu1 0.00511 -0.01199 0.00297
Cu2 0.00060 0.00489 -0.00070
Ce1 0.01060 0.00308 0.03164
Ce2 0.00131 0.00689 -0.01758
Ce3 -0.01190 -0.02038 0.00482
Ce4 -0.00138 -0.00114 0.00022

Si5 moved by 0.01500 0.00000 0.00000
F1 -0.00250 0.00194 -0.00437
F2 0.23075 -0.10437 -0.18031
Si1 -0.00423 -0.00015 0.00154
Si2 0.00872 -0.00400 0.00881
Si3 -0.00385 -0.00186 -0.00045
Si4 0.00396 0.00848 -0.00363
Si5 -0.50601 0.02509 0.13451
Si6 -0.00040 -0.00265 0.00538
S1 0.00070 -0.00051 0.00013
S2 0.02304 -0.00038 -0.00257
S3 0.00011 0.00115 -0.00853
S4 0.01944 -0.00519 0.01782
S5 -0.00097 0.00102 -0.00071
S6 -0.00107 -0.00071 -0.00240
S7 -0.00234 -0.00189 -0.00411
S8 0.00105 -0.00055 0.00222
S9 -0.00075 0.00013 0.00252
S10 0.00263 -0.00004 0.00127
S11 -0.00302 -0.00101 0.00111
S12 0.00219 0.00011 0.00529
S13 0.00244 0.00069 0.00028
S14 0.00052 -0.00023 -0.00122
S15 -0.00090 0.00384 -0.00170
S16 -0.00099 -0.00184 -0.00042
S17 0.22231 0.07369 0.03238
S18 0.00380 0.00291 -0.00091
Cu1 0.00092 -0.00427 0.00165
Cu2 0.00809 0.00101 0.00644
Ce1 -0.00049 0.01182 -0.01268
Ce2 0.00133 0.00068 -0.00189
Ce3 -0.00488 -0.00226 -0.00025
Ce4 0.00039 -0.00064 0.00483

Si5 moved by -0.01500 0.00000 0.00000
F1 -0.00290 0.00271 -0.00388
F2 -0.23645 0.10789 0.18655
Si1 0.00295 0.00088 -0.00080
Si2 -0.00635 0.00534 -0.01106
Si3 0.00166 0.00046 -0.00165
Si4 -0.00246 -0.00920 0.00442
Si5 0.50314 -0.03228 -0.14311
Si6 -0.00083 -0.00631 0.00227
S1 0.00010 0.00081 0.00148
S2 -0.01897 0.00269 -0.00916
S3 -0.00422 -0.00243 -0.00301
S4 -0.02009 0.00488 -0.01572
S5 -0.00044 -0.00319 0.00290
S6 0.00357 0.00441 -0.00175
S7 -0.00020 -0.00171 -0.00009
S8 0.00028 0.00276 0.00001
S9 -0.00127 -0.00297 0.00322
S10 -0.00066 -0.00114 0.00337
S11 0.00102 0.00215 0.00350
S12 -0.00014 0.00279 0.00050
S13 -0.00226 -0.00072 -0.00457
S14 -0.00077 0.00018 -0.00308
S15 0.00383 -0.00094 0.00119
S16 -0.00192 -0.00101 -0.00015
S17 -0.21502 -0.07369 -0.03126
S18 0.00361 0.00394 0.00037
Cu1 -0.00066 -0.00465 -0.00001
Cu2 -0.00823 0.00793 -0.00477
Ce1 0.00307 -0.00843 0.02112
Ce2 -0.00144 -0.00121 0.00054
Ce3 0.00501 0.00266 -0.00107
Ce4 -0.00296 -0.00262 0.00373

Si5 moved by 0.00461 0.01427 0.00000
F1 -0.00283 0.00290 -0.00313
F2 -0.02230 0.04082 0.02863
Si1 -0.00071 0.00228 0.00231
Si2 0.00244 0.00794 -0.00826
Si3 -0.00483 -0.00115 -0.00353
Si4 0.02669 0.02301 0.02531
Si5 -0.13140 -0.27013 -0.00488
Si6 0.00120 -0.00642 0.00059
S1 -0.00045 0.00129 0.00153
S2 0.00854 0.11206 -0.03699
S3 -0.00176 -0.00025 -0.00584
S4 -0.00355 0.01687 -0.00568
S5 -0.00033 0.00157 0.00068
S6 -0.00604 0.00228 -0.00533
S7 -0.00191 -0.00260 -0.00369
S8 0.00205 -0.00097 0.00286
S9 -0.00111 -0.00186 0.00249
S10 0.00043 -0.00221 0.00162
S11 -0.00182 -0.00918 -0.00529
S12 0.00414 -0.00198 0.00785
S13 -0.00363 -0.00941 -0.00302
S14 -0.00052 -0.00254 -0.00202
S15 0.00267 -0.00317 -0.00127
S16 -0.00132 -0.00237 0.00036
S17 0.13698 0.06654 0.01867
S18 0.00386 0.00499 0.00137
Cu1 -0.00199 -0.00636 0.00032
Cu2 0.00098 -0.00071 0.00726
Ce1 0.00304 0.01913 -0.00705
Ce2 0.00015 0.00362 -0.00113
Ce3 -0.01086 0.01181 0.00136
Ce4 0.00420 0.00419 -0.00606

Si5 moved by -0.00461 -0.01427 0.00000
F1 -0.00259 0.00174 -0.00511
F2 0.02969 -0.04761 -0.03879
Si1 -0.00054 -0.00158 -0.00146
Si2 -0.00026 -0.00673 0.00616
Si3 0.00271 -0.00025 0.00155
Si4 -0.02557 -0.02411 -0.02458
Si5 0.12415 0.29153 0.01092
Si6 -0.00240 -0.00253 0.00706
S1 0.00128 -0.00101 0.00004
S2 -0.00463 -0.12126 0.02761
S3 -0.00239 -0.00110 -0.00570
S4 0.00279 -0.01738 0.00813
S5 -0.00106 -0.00371 0.00148
S6 0.00863 0.00134 0.00113
S7 -0.00065 -0.00096 -0.00054
S8 -0.00074 0.00324 -0.00067
S9 -0.00083 -0.00098 0.00329
S10 0.00132 0.00106 0.00313
S11 0.00004 0.01045 0.01009
S12 -0.00217 0.00487 -0.00205
S13 0.00382 0.00940 -0.00124
S14 0.00020 0.00245 -0.00223
S15 0.00026 0.00597 0.00071
S16 -0.00160 -0.00030 -0.00099
S17 -0.13767 -0.07254 -0.01842
S18 0.00354 0.00183 -0.00192
Cu1 0.00225 -0.00257 0.00132
Cu2 -0.00113 0.00969 -0.00572
Ce1 -0.00028 -0.01597 0.01551
Ce2 -0.00005 -0.00446 -0.00045
Ce3 0.01079 -0.01118 -0.00292
Ce4 -0.00693 -0.00738 0.01469

Si5 moved by 0.00000 0.00000 0.01500
F1 -0.00320 0.00173 -0.00727
F2 -0.18513 0.09674 0.19232
Si1 -0.00080 -0.00232 0.00562
Si2 0.03228 -0.02989 -0.00319
Si3 0.00119 -0.00427 -0.00056
Si4 -0.01090 0.00257 -0.01275
Si5 0.14755 -0.05327 -0.38976
Si6 -0.00218 -0.00054 0.01286
S1 0.00064 0.00015 0.00014
S2 0.00683 -0.02075 0.02573
S3 -0.00081 0.00028 -0.00927
S4 0.01583 -0.00664 0.14433
S5 -0.00050 -0.00045 0.00034
S6 0.00141 -0.00121 0.00041
S7 -0.00020 -0.00241 -0.00239
S8 -0.00757 0.00446 -0.00247
S9 -0.00292 0.00761 0.00129
S10 -0.00051 -0.00017 0.00002
S11 -0.00123 0.00347 0.00770
S12 0.00202 0.00172 0.00354
S13 0.00227 0.00388 0.00009
S14 -0.00120 0.00100 -0.00432
S15 -0.00555 0.00460 0.00553
S16 -0.00256 0.00009 -0.00188
S17 0.01265 -0.00116 0.02827
S18 0.00396 0.00154 -0.00335
Cu1 0.00444 -0.00103 0.00330
Cu2 0.00122 0.00533 0.00308
Ce1 -0.00915 -0.00665 -0.00281
Ce2 -0.00069 -0.00106 0.00518
Ce3 0.00344 -0.00098 -0.00513
Ce4 -0.00064 -0.00237 0.00544

Si5 moved by 0.00000 0.00000 -0.01500
F1 -0.00220 0.00292 -0.00099
F2 0.17808 -0.09510 -0.19414
Si1 -0.00046 0.00302 -0.00487
Si2 -0.03036 0.03149 0.00089
Si3 -0.00325 0.00280 -0.00166
Si4 0.01216 -0.00328 0.01364
Si5 -0.12964 0.05308 0.40311
Si6 0.00089 -0.00836 -0.00514
S1 0.00012 0.00019 0.00147
S2 -0.00274 0.02258 -0.03774
S3 -0.00326 -0.00154 -0.00231
S4 -0.01908 0.00901 -0.15387
S5 -0.00089 -0.00178 0.00193
S6 0.00112 0.00484 -0.00462
S7 -0.00234 -0.00121 -0.00180
S8 0.00895 -0.00226 0.00471
S9 0.00095 -0.01054 0.00449
S10 0.00243 -0.00102 0.00464
S11 -0.00073 -0.00229 -0.00305
S12 0.00000 0.00118 0.00229
S13 -0.00206 -0.00389 -0.00443
S14 0.00094 -0.00105 0.00002
S15 0.00853 -0.00181 -0.00613
S16 -0.00039 -0.00291 0.00134
S17 -0.02168 -0.00622 -0.02915
S18 0.00347 0.00534 0.00282
Cu1 -0.00420 -0.00792 -0.00166
Cu2 -0.00144 0.00364 -0.00155
Ce1 0.01179 0.01000 0.01148
Ce2 0.00057 0.00051 -0.00657
Ce3 -0.00334 0.00152 0.00379
Ce4 -0.00197 -0.00091 0.00305

S1 moved by 0.01500 0.00000 0.00000
F1 -0.00516 0.00244 0.00348
F2 0.00306 -0.00238 -0.00343
Si1 0.00361 0.00151 -0.00062
Si2 0.00154 0.00143 -0.00011
Si3 0.05280 -0.05605 0.00350
Si4 0.00146 -0.00017 0.00180
Si5 0.00092 0.00348 0.00409
Si6 0.01919 -0.01424 -0.01386
S1 -0.12352 0.07138 0.03854
S2 0.00094 0.00133 -0.00343
S3 -0.00441 -0.00391 -0.00968
S4 -0.00059 -0.00009 0.00041
S5 0.01359 -0.00971 -0.00923
S6 0.00133 0.00241 -0.00423
S7 0.00367 0.00557 0.00037
S8 0.00043 0.00060 0.00036
S9 -0.00090 -0.00226 0.00292
S10 0.00174 0.00158 0.00181
S11 -0.00114 0.00055 0.00197
S12 -0.00050 -0.00111 0.00235
S13 0.00066 -0.00069 -0.00285
S14 -0.00089 -0.00043 -0.00224
S15 0.00133 0.00114 -0.00075
S16 0.00877 -0.01404 0.00365
S17 -0.00381 -0.00243 -0.00152
S18 0.02068 0.00311 -0.02178
Cu1 0.00005 -0.00274 0.00246
Cu2 -0.00092 0.00530 -0.00039
Ce1 0.00134 0.00217 0.00600
Ce2 0.00031 0.00312 -0.00137
Ce3 0.00039 0.00064 0.00115
Ce4 0.00403 0.00248 0.00066

S1 moved by -0.01500 0.00000 0.00000
F1 -0.00026 0.00219 -0.01178
F2 0.00234 -0.00225 -0.00485
Si1 -0.00482 -0.00071 0.00139
Si2 0.00053 -0.00002 -0.00195
Si3 -0.05307 0.05120 -0.00613
Si4 -0.00022 -0.00054 -0.00097
Si5 0.00031 0.00546 0.00360
Si6 -0.02034 0.00522 0.02099
S1 0.12279 -0.06657 -0.03605
S2 0.00322 -0.00001 -0.00806
S3 0.00031 0.00243 -0.00190
S4 -0.00023 -0.00020 0.00120
S5 -0.01472 0.00734 0.01113
S6 0.00120 0.00117 0.00001
S7 -0.00610 -0.00898 -0.00454
S8 0.00095 0.00165 0.00184
S9 -0.00104 -0.00064 0.00284
S10 0.00001 -0.00279 0.00298
S11 -0.00065 0.00061 0.00278
S12 0.00246 0.00392 0.00346
S13 -0.00037 0.00078 -0.00141
S14 0.00058 0.00030 -0.00199
S15 0.00160 0.00158 0.00015
S16 -0.01162 0.01119 -0.00415
S17 -0.00360 -0.00440 0.00095
S18 -0.01356 0.00365 0.02165
Cu1 0.00017 -0.00622 -0.00083
Cu2 0.00067 0.00364 0.00198
Ce1 0.00142 0.00100 0.00260
Ce2 -0.00024 -0.00392 -0.00023
Ce3 -0.00043 0.00011 -0.00266
Ce4 -0.00728 -0.00620 0.00796

S1 moved by 0.00461 0.01427 0.00000
F1 -0.00325 -0.00100 -0.00119
F2 0.00272 -0.00205 -0.00491
Si1 -0.00035 -0.00488 0.00381
Si2 0.00215 0.00059 -0.00193
Si3 -0.03596 0.05314 0.00304
Si4 0.00031 -0.00038 -0.00002
Si5 0.00005 0.00552 0.00389
Si6 0.00073 0.01125 0.00541
S1 0.02751 -0.10356 -0.02468
S2 0.00308 0.00077 -0.00072
S3 -0.00464 0.00943 0.00317
S4 -0.00041 -0.00014 0.00092
S5 -0.00136 -0.00476 0.00080
S6 0.00117 0.00127 -0.00138
S7 0.00833 0.00894 0.00120
S8 0.00081 0.00068 0.00104
S9 -0.00192 -0.00020 0.00434
S10 0.00110 0.00473 0.00077
S11 -0.00079 0.00079 0.00276
S12 -0.00341 0.01352 0.00923
S13 0.00026 0.00014 -0.00140
S14 -0.00062 0.00239 -0.00371
S15 0.00123 0.00180 0.00068
S16 -0.00703 0.00138 -0.00268
S17 -0.00274 -0.00257 -0.00208
S18 0.00741 -0.00253 -0.00356
Cu1 -0.00002 -0.00432 0.00181
Cu2 -0.00320 0.00451 0.00094
Ce1 0.00021 0.00010 0.00277
Ce2 0.00061 -0.00585 0.00148
Ce3 0.00066 0.00096 -0.00349
Ce4 0.00733 0.01035 0.00369

S1 moved by -0.00461 -0.01427 0.00000
F1 -0.00218 0.00560 -0.00714
F2 0.00269 -0.00259 -0.00337
Si1 -0.00087 0.00565 -0.00299
Si2 -0.00005 0.00082 -0.00014
Si3 0.03568 -0.05564 -0.00558
Si4 0.00097 -0.00032 0.00082
Si5 0.00111 0.00342 0.00376
Si6 -0.00184 -0.02012 0.00127
S1 -0.02799 0.10552 0.02798
S2 0.00103 0.00056 -0.01087
S3 0.00044 -0.01063 -0.01449
S4 -0.00043 -0.00016 0.00070
S5 -0.00008 0.00261 0.00147
S6 0.00136 0.00232 -0.00287
S7 -0.01059 -0.01224 -0.00532
S8 0.00055 0.00158 0.00114
S9 -0.00006 -0.00269 0.00145
S10 0.00066 -0.00591 0.00399
S11 -0.00101 0.00038 0.00197
S12 0.00544 -0.01087 -0.00363
S13 0.00003 -0.00004 -0.00284
S14 0.00031 -0.00251 -0.00052
S15 0.00169 0.00092 -0.00128
S16 0.00411 -0.00394 0.00205
S17 -0.00465 -0.00425 0.00152
S18 0.00008 0.00925 0.00282
Cu1 0.00025 -0.00459 -0.00015
Cu2 0.00302 0.00443 0.00064
Ce1 0.00257 0.00303 0.00579
Ce2 -0.00056 0.00495 -0.00302
Ce3 -0.00070 -0.00020 0.00200
Ce4 -0.01099 -0.01433 0.00484

S1 moved by 0.00000 0.00000 0.01500
F1 -0.00192 0.00392 0.01215
F2 0.00291 -0.00279 -0.00376
Si1 -0.00360 -0.00108 0.00423
Si2 0.00107 0.00059 -0.00305
Si3 0.00725 -0.00187 0.02203
Si4 -0.00198 -0.00158 -0.00174
Si5 -0.00009 0.00552 0.00311
Si6 -0.01847 0.00953 0.15830
S1 0.03910 -0.04117 -0.23743
S2 0.00734 0.00578 0.00762
S3 -0.00309 0.00645 -0.00284
S4 -0.00002 -0.00040 0.00164
S5 -0.01889 0.00709 0.00602
S6 0.00217 0.00116 -0.00043
S7 -0.00119 -0.00235 -0.00418
S8 0.00063 0.00210 0.00276
S9 -0.00140 -0.00077 0.00441
S10 0.00137 0.00094 0.00097
S11 -0.00117 0.00181 0.00402
S12 -0.00157 0.01369 0.00225
S13 -0.00022 0.00101 -0.00042
S14 0.00074 0.00085 -0.00379
S15 0.00121 0.00183 0.00094
S16 0.00583 -0.00900 -0.00240
S17 -0.00411 -0.00601 0.00352
S18 -0.01428 0.00646 0.01464
Cu1 -0.00109 -0.00598 -0.00180
Cu2 0.00302 0.00579 -0.00082
Ce1 0.00115 0.00085 0.00143
Ce2 0.00297 -0.00004 0.00260
Ce3 0.00020 -0.00019 -0.00448
Ce4 -0.00386 -0.00215 0.01449

S1 moved by 0.00000 0.00000 -0.01500
F1 -0.00340 0.00076 -0.01970
F2 0.00249 -0.00187 -0.00449
Si1 0.00230 0.00172 -0.00337
Si2 0.00105 0.00081 0.00097
Si3 -0.00952 0.00085 -0.02418
Si4 0.00325 0.00088 0.00245
Si5 0.00129 0.00350 0.00443
Si6 0.01509 -0.01589 -0.13991
S1 -0.03545 0.03832 0.22769
S2 -0.00334 -0.00460 -0.01950
S3 -0.00110 -0.00756 -0.00852
S4 -0.00082 0.00010 0.00000
S5 0.01769 -0.00939 -0.00380
S6 0.00035 0.00241 -0.00378
S7 -0.00137 -0.00124 -0.00008
S8 0.00074 0.00018 -0.00057
S9 -0.00058 -0.00211 0.00137
S10 0.00042 -0.00205 0.00376
S11 -0.00064 -0.00065 0.00071
S12 0.00353 -0.01076 0.00364
S13 0.00050 -0.00091 -0.00380
S14 -0.00104 -0.00092 -0.00047
S15 0.00171 0.00090 -0.00152
S16 -0.00875 0.00634 0.00174
S17 -0.00327 -0.00076 -0.00417
S18 0.02121 0.00034 -0.01490
Cu1 0.00131 -0.00298 0.00340
Cu2 -0.00329 0.00315 0.00248
Ce1 0.00164 0.00224 0.00711
Ce2 -0.00289 -0.00089 -0.00406
Ce3 -0.00020 0.00096 0.00295
Ce4 0.00109 -0.00088 -0.00585

S2 moved by 0.01500 0.00000 0.00000
F1 -0.00233 0.00206 -0.00251
F2 0.00113 -0.01611 -0.00875
Si1 -0.00035 -0.00012 0.00021
Si2 0.00073 0.00151 0.00034
Si3 -0.00106 -0.00050 0.00066
Si4 0.03818 0.01309 0.03829
Si5 0.02172 0.00416 0.00858
Si6 0.00156 -0.00487 0.00256
S1 -0.00077 0.00161 0.00615
S2 -0.09421 -0.01319 -0.05505
S3 -0.00242 -0.00046 -0.00540
S4 -0.00277 -0.00208 0.00183
S5 0.00655 -0.00028 -0.00009
S6 0.01700 0.00458 0.00709
S7 -0.00124 -0.00162 -0.00196
S8 0.00045 0.00108 0.00066
S9 -0.00096 -0.00170 0.00146
S10 0.00080 -0.00028 0.00241
S11 -0.00428 -0.00002 0.00134
S12 0.00173 -0.00067 0.00419
S13 0.00497 0.01000 -0.00041
S14 -0.00029 0.00039 -0.00232
S15 0.00214 0.00102 -0.00134
S16 -0.00128 -0.00135 -0.00054
S17 0.00008 0.01218 -0.00377
S18 0.00318 0.00302 -0.00038
Cu1 0.00100 -0.00348 0.00067
Cu2 -0.00088 0.00472 0.00038
Ce1 0.00244 -0.00046 0.00672
Ce2 0.00011 -0.00088 -0.00072
Ce3 0.00905 -0.00927 -0.00506
Ce4 0.00002 -0.00207 0.00477

S2 moved by -0.01500 0.00000 0.00000
F1 -0.00307 0.00259 -0.00573
F2 0.00439 0.01133 0.00057
Si1 -0.00091 0.00082 0.00050
Si2 0.00140 -0.00009 -0.00252
Si3 -0.00111 -0.00088 -0.00282
Si4 -0.03767 -0.01535 -0.03961
Si5 -0.02028 0.00387 -0.00093
Si6 -0.00278 -0.00413 0.00505
S1 0.00148 -0.00129 -0.00451
S2 0.09858 0.01752 0.04567
S3 -0.00170 -0.00081 -0.00615
S4 0.00197 0.00174 -0.00016
S5 -0.00801 -0.00196 0.00245
S6 -0.01467 -0.00095 -0.01149
S7 -0.00129 -0.00197 -0.00220
S8 0.00094 0.00114 0.00156
S9 -0.00107 -0.00123 0.00430
S10 0.00118 -0.00091 0.00225
S11 0.00223 0.00134 0.00332
S12 0.00034 0.00354 0.00161
S13 -0.00480 -0.01005 -0.00388
S14 0.00004 -0.00043 -0.00197
S15 0.00074 0.00187 0.00081
S16 -0.00162 -0.00151 -0.00002
S17 -0.00742 -0.01883 0.00324
S18 0.00422 0.00384 -0.00015
Cu1 -0.00079 -0.00549 0.00098
Cu2 0.00064 0.00422 0.00126
Ce1 0.00022 0.00371 0.00185
Ce2 -0.00027 0.00035 -0.00061
Ce3 -0.00828 0.00919 0.00349
Ce4 -0.00266 -0.00120 0.00383

S2 moved by 0.00461 0.01427 0.00000
F1 -0.00251 0.00189 -0.00261
F2 -0.00555 0.02169 -0.00106
Si1 -0.00089 -0.00231 0.00056
Si2 0.00634 -0.00432 0.00017
Si3 -0.00132 0.00244 -0.00082
Si4 0.02441 0.03210 0.03010
Si5 0.00575 0.12659 -0.01641
Si6 0.00173 -0.00472 0.00253
S1 0.00069 0.00046 0.00740
S2 -0.04123 -0.23923 -0.03611
S3 -0.00198 0.00047 -0.00637
S4 -0.00422 0.01041 -0.00564
S5 0.00265 -0.00257 0.00109
S6 0.00464 -0.00137 -0.00023
S7 -0.00125 -0.00089 -0.00184
S8 -0.00054 0.00188 0.00037
S9 -0.00138 0.00164 0.00305
S10 0.00112 0.00069 0.00229
S11 -0.00317 0.00788 0.01645
S12 -0.00392 0.00645 -0.00389
S13 0.01446 0.02264 0.00294
S14 -0.00006 0.00188 -0.00176
S15 0.00293 0.00449 -0.00069
S16 -0.00088 -0.00179 -0.00066
S17 0.00312 0.01519 -0.00581
S18 0.00298 0.00270 -0.00053
Cu1 0.00083 -0.00372 0.00125
Cu2 -0.00033 0.00522 0.00011
Ce1 0.00202 -0.00870 0.00533
Ce2 0.00047 -0.00241 0.00000
Ce3 -0.00253 0.00571 0.00233
Ce4 -0.00237 -0.00039 0.00846

S2 moved by -0.00461 -0.01427 0.00000
F1 -0.00289 0.00276 -0.00564
F2 0.01058 -0.02571 -0.00709
Si1 -0.00038 0.00300 0.00018
Si2 -0.00408 0.00563 -0.00236
Si3 -0.00079 -0.00379 -0.00128
Si4 -0.02519 -0.03404 -0.03200
Si5 -0.00427 -0.10774 0.02203
Si6 -0.00296 -0.00427 0.00511
S1 0.00009 -0.00021 -0.00574
S2 0.04731 0.23085 0.02906
S3 -0.00214 -0.00175 -0.00520
S4 0.00329 -0.01044 0.00708
S5 -0.00404 0.00040 0.00115
S6 -0.00198 0.00498 -0.00386
S7 -0.00128 -0.00268 -0.00233
S8 0.00191 0.00033 0.00188
S9 -0.00062 -0.00447 0.00274
S10 0.00081 -0.00186 0.00239
S11 0.00120 -0.00645 -0.01184
S12 0.00600 -0.00356 0.00974
S13 -0.01455 -0.02310 -0.00733
S14 -0.00020 -0.00191 -0.00251
S15 -0.00002 -0.00148 0.00022
S16 -0.00204 -0.00105 0.00011
S17 -0.01012 -0.02151 0.00525
S18 0.00443 0.00416 0.00001
Cu1 -0.00058 -0.00521 0.00039
Cu2 0.00008 0.00376 0.00148
Ce1 0.00054 0.01185 0.00330
Ce2 -0.00056 0.00186 -0.00143
Ce3 0.00277 -0.00543 -0.00372
Ce4 -0.00031 -0.00294 0.00023

S2 moved by 0.00000 0.00000 0.01500
F1 -0.00223 0.00201 -0.00137
F2 -0.00238 0.01095 -0.00568
Si1 -0.00070 -0.00035 -0.00031
Si2 -0.00367 0.00264 0.00014
Si3 -0.00121 0.00042 -0.00267
Si4 0.04240 0.02189 0.06621
Si5 0.00378 -0.03065 0.03596
Si6 0.00216 -0.00531 0.00032
S1 0.00278 0.00481 0.01454
S2 -0.04668 -0.01590 -0.14038
S3 -0.00243 0.00008 -0.00473
S4 0.00345 -0.01062 0.00362
S5 -0.00180 -0.00259 0.00303
S6 0.01052 0.00367 -0.00017
S7 -0.00147 -0.00146 -0.00185
S8 0.00102 0.00115 0.00179
S9 -0.00075 -0.00275 0.00315
S10 0.00119 -0.00113 0.00289
S11 -0.00031 0.01960 0.01532
S12 0.00368 -0.00430 0.00622
S13 -0.00231 -0.00159 -0.00571
S14 0.00081 -0.00020 0.00013
S15 0.00256 0.00224 -0.00122
S16 -0.00215 -0.00193 0.00036
S17 -0.00242 0.00044 -0.00711
S18 0.00327 0.00375 0.00082
Cu1 -0.00014 -0.00444 0.00024
Cu2 -0.00018 0.00428 0.00053
Ce1 0.00071 -0.00143 0.00737
Ce2 0.00022 0.00006 -0.00317
Ce3 -0.00634 0.00375 0.01017
Ce4 -0.00140 0.00291 0.00159

S2 moved by 0.00000 0.00000 -0.01500
F1 -0.00318 0.00264 -0.00683
F2 0.00773 -0.01554 -0.00264
Si1 -0.00054 0.00108 0.00111
Si2 0.00578 -0.00123 -0.00225
Si3 -0.00085 -0.00183 0.00061
Si4 -0.04400 -0.02477 -0.06761
Si5 -0.00287 0.03928 -0.02748
Si6 -0.00332 -0.00367 0.00732
S1 -0.00184 -0.00438 -0.01257
S2 0.05419 0.02020 0.12988
S3 -0.00173 -0.00142 -0.00677
S4 -0.00435 0.01047 -0.00205
S5 0.00044 0.00033 -0.00082
S6 -0.00807 -0.00006 -0.00407
S7 -0.00108 -0.00214 -0.00239
S8 0.00035 0.00111 0.00040
S9 -0.00123 -0.00012 0.00263
S10 0.00058 -0.00004 0.00187
S11 -0.00149 -0.01883 -0.01086
S12 -0.00166 0.00712 -0.00037
S13 0.00254 0.00165 0.00142
S14 -0.00110 0.00009 -0.00435
S15 0.00035 0.00048 0.00064
S16 -0.00081 -0.00074 -0.00099
S17 -0.00502 -0.00752 0.00657
S18 0.00413 0.00307 -0.00136
Cu1 0.00038 -0.00451 0.00140
Cu2 -0.00005 0.00467 0.00110
Ce1 0.00202 0.00460 0.00115
Ce2 -0.00016 -0.00087 0.00164
Ce3 0.00632 -0.00303 -0.01150
Ce4 -0.00146 -0.00609 0.00718

S5 moved by 0.01500 0.00000 0.00000
F1 -0.00265 0.00239 -0.00495
F2 0.00345 -0.00234 -0.00470
Si1 -0.00006 0.00167 0.00111
Si2 0.00111 -0.00012 -0.00187
Si3 0.08054 0.03656 -0.06499
Si4 0.00000 -0.00238 -0.00002
Si5 0.00038 0.00493 0.00400
Si6 -0.00031 -0.00314 0.01205
S1 0.01444 -0.00503 -0.01730
S2 0.00933 0.00173 -0.00700
S3 -0.00226 -0.00178 -0.00613
S4 -0.00065 0.00008 0.00090
S5 -0.14597 -0.01528 0.07526
S6 0.00150 0.00211 -0.00607
S7 -0.00197 -0.00122 -0.00224
S8 0.00124 0.00112 0.00148
S9 -0.00149 -0.00077 0.00361
S10 0.00028 -0.00221 0.00230
S11 -0.00014 0.00075 0.00263
S12 0.01248 0.01415 -0.00447
S13 0.00234 -0.00533 -0.00776
S14 0.00136 -0.00395 0.00109
S15 0.00190 0.00278 0.00012
S16 -0.00592 -0.00273 0.00056
S17 -0.00235 -0.00844 0.00372
S18 0.00761 0.00511 -0.00177
Cu1 0.00031 -0.00444 0.00110
Cu2 0.00672 -0.01095 -0.00277
Ce1 0.00090 0.00225 0.00397
Ce2 -0.00018 -0.00105 0.00120
Ce3 0.00770 0.00440 0.00275
Ce4 0.01033 -0.00887 0.01422

S5 moved by -0.01500 0.00000 0.00000
F1 -0.00275 0.00226 -0.00330
F2 0.00198 -0.00230 -0.00357
Si1 -0.00123 -0.00094 -0.00040
Si2 0.00104 0.00151 -0.00032
Si3 -0.08517 -0.04023 0.06704
Si4 0.00125 0.00170 0.00073
Si5 0.00082 0.00400 0.00362
Si6 -0.00100 -0.00583 -0.00445
S1 -0.01383 0.00546 0.01929
S2 -0.00516 -0.00049 -0.00470
S3 -0.00185 0.00052 -0.00541
S4 -0.00017 -0.00036 0.00077
S5 0.14642 0.01616 -0.07782
S6 0.00096 0.00149 0.00189
S7 -0.00052 -0.00244 -0.00194
S8 0.00016 0.00110 0.00075
S9 -0.00056 -0.00213 0.00216
S10 0.00168 0.00100 0.00236
S11 -0.00185 0.00045 0.00202
S12 -0.01043 -0.01144 0.01029
S13 -0.00209 0.00527 0.00338
S14 -0.00156 0.00383 -0.00533
S15 0.00101 0.00014 -0.00064
S16 0.00302 -0.00003 -0.00122
S17 -0.00501 0.00157 -0.00423
S18 -0.00019 0.00177 0.00129
Cu1 -0.00008 -0.00452 0.00053
Cu2 -0.00678 0.01999 0.00444
Ce1 0.00175 0.00099 0.00457
Ce2 0.00001 0.00049 -0.00250
Ce3 -0.00758 -0.00410 -0.00422
Ce4 -0.01230 0.00509 -0.00505

S5 moved by 0.00461 0.01427 0.00000
F1 -0.00233 0.00218 -0.00398
F2 0.00332 -0.00215 -0.00471
Si1 0.00296 -0.00044 0.00230
Si2 0.00156 -0.00062 -0.00145
Si3 0.06134 0.05195 -0.06114
Si4 -0.00055 0.00269 0.00223
Si5 0.00248 0.00659 0.00452
Si6 -0.00204 -0.00568 0.00318
S1 -0.00331 -0.00253 0.00301
S2 0.00516 -0.00072 -0.00751
S3 -0.00219 -0.00026 -0.00588
S4 -0.00100 -0.00037 -0.00008
S5 -0.05844 -0.14424 0.06317
S6 0.00132 0.00128 -0.00572
S7 -0.00540 0.00771 0.00281
S8 0.00089 0.00149 0.00120
S9 -0.00134 -0.00039 0.00327
S10 0.00081 -0.00041 0.00172
S11 0.00044 -0.00007 0.00290
S12 0.01901 0.01234 -0.00415
S13 -0.00416 0.00382 0.00308
S14 -0.00030 0.00203 -0.00203
S15 0.00166 0.00254 0.00032
S16 -0.00178 -0.00362 -0.00546
S17 -0.01077 0.00524 -0.00643
S18 0.00375 0.00386 0.00048
Cu1 0.00014 -0.00501 0.00090
Cu2 -0.00678 0.04437 0.00362
Ce1 0.00083 -0.00051 0.00518
Ce2 -0.00093 -0.00371 0.00145
Ce3 0.00734 0.01306 0.00612
Ce4 -0.01167 0.00958 -0.00287

S5 moved by -0.00461 -0.01427 0.00000
F1 -0.00309 0.00248 -0.00428
F2 0.00213 -0.00248 -0.00356
Si1 -0.00420 0.00120 -0.00150
Si2 0.00055 0.00203 -0.00062
Si3 -0.06557 -0.05367 0.06186
Si4 0.00179 -0.00333 -0.00147
Si5 -0.00135 0.00233 0.00310
Si6 0.00085 -0.00331 0.00447
S1 0.00421 0.00282 -0.00144
S2 -0.00095 0.00206 -0.00404
S3 -0.00195 -0.00109 -0.00563
S4 0.00016 0.00006 0.00171
S5 0.06135 0.13901 -0.06357
S6 0.00121 0.00229 0.00148
S7 0.00283 -0.01119 -0.00688
S8 0.00049 0.00078 0.00097
S9 -0.00065 -0.00252 0.00250
S10 0.00099 -0.00077 0.00304
S11 -0.00230 0.00124 0.00183
S12 -0.01752 -0.00976 0.01008
S13 0.00448 -0.00372 -0.00733
S14 -0.00001 -0.00210 -0.00223
S15 0.00126 0.00019 -0.00092
S16 -0.00113 0.00100 0.00489
S17 0.00326 -0.01194 0.00575
S18 0.00368 0.00296 -0.00104
Cu1 0.00009 -0.00395 0.00073
Cu2 0.00530 -0.03208 -0.00165
Ce1 0.00196 0.00365 0.00338
Ce2 0.00096 0.00289 -0.00292
Ce3 -0.00765 -0.01258 -0.00806
Ce4 0.00877 -0.01250 0.01135

S5 moved by 0.00000 0.00000 0.01500
F1 -0.00252 0.00271 -0.00326
F2 0.00254 -0.00285 -0.00438
Si1 -0.00016 0.00099 0.00029
Si2 0.00133 0.00097 -0.00368
Si3 -0.07152 -0.04407 0.10064
Si4 -0.00007 -0.00034 -0.00030
Si5 -0.00116 0.00460 0.00303
Si6 -0.00174 -0.00596 0.00024
S1 -0.00986 0.00308 0.00572
S2 0.00079 0.00095 -0.00390
S3 -0.00160 0.00007 -0.00511
S4 0.00033 -0.00032 0.00250
S5 0.07807 0.04291 -0.16427
S6 -0.00123 -0.00074 0.00710
S7 -0.00097 0.00221 0.00171
S8 0.00037 0.00106 0.00303
S9 -0.00162 -0.00143 0.00641
S10 0.00123 -0.00217 0.00190
S11 0.00094 0.00053 0.00360
S12 0.00136 0.00125 -0.00223
S13 -0.00436 0.00571 0.00174
S14 0.00009 -0.00177 -0.00027
S15 0.00177 0.00433 0.00105
S16 -0.00739 -0.01542 0.01456
S17 0.00109 -0.00846 0.00331
S18 0.00321 0.00396 0.00217
Cu1 -0.00001 -0.00424 0.00001
Cu2 -0.00694 0.01489 0.00104
Ce1 0.00156 0.00143 0.00007
Ce2 0.00163 0.00506 -0.00086
Ce3 0.00356 0.00164 0.00611
Ce4 0.01127 -0.01059 0.02203

S5 moved by 0.00000 0.00000 -0.01500
F1 -0.00289 0.00194 -0.00500
F2 0.00286 -0.00179 -0.00387
Si1 -0.00116 -0.00028 0.00041
Si2 0.00083 0.00044 0.00153
Si3 0.06482 0.03992 -0.09920
Si4 0.00144 -0.00038 0.00101
Si5 0.00241 0.00434 0.00460
Si6 0.00052 -0.00300 0.00741
S1 0.01050 -0.00276 -0.00413
S2 0.00333 0.00030 -0.00769
S3 -0.00251 -0.00134 -0.00644
S4 -0.00115 0.00003 -0.00086
S5 -0.07484 -0.04093 0.16348
S6 0.00380 0.00440 -0.01149
S7 -0.00154 -0.00588 -0.00594
S8 0.00102 0.00114 -0.00080
S9 -0.00040 -0.00147 -0.00065
S10 0.00074 0.00099 0.00276
S11 -0.00299 0.00068 0.00103
S12 0.00069 0.00171 0.00795
S13 0.00465 -0.00576 -0.00605
S14 -0.00034 0.00173 -0.00406
S15 0.00114 -0.00143 -0.00157
S16 0.00437 0.01220 -0.01465
S17 -0.00856 0.00164 -0.00387
S18 0.00421 0.00289 -0.00269
Cu1 0.00025 -0.00471 0.00163
Cu2 0.00671 -0.00617 0.00042
Ce1 0.00106 0.00182 0.00850
Ce2 -0.00171 -0.00550 -0.00048
Ce3 -0.00377 -0.00172 -0.00800
Ce4 -0.01347 0.00696 -0.01327

S6 moved by 0.01500 0.00000 0.00000
F1 -0.00135 0.00211 -0.00299
F2 0.00279 -0.00108 -0.00393
Si1 -0.00096 0.00072 0.00012
Si2 0.00481 -0.00048 -0.00016
Si3 -0.00268 0.00062 -0.00168
Si4 0.11993 -0.07260 0.03005
Si5 -0.00164 -0.00250 0.00398
Si6 -0.00169 -0.00479 0.00275
S1 0.00044 0.00003 0.00175
S2 0.01796 -0.00106 0.00362
S3 -0.00200 -0.00058 -0.00560
S4 0.00453 0.00828 0.00074
S5 -0.00043 -0.00111 -0.00137
S6 -0.17834 0.05590 -0.00623
S7 -0.00104 -0.00184 -0.00192
S8 -0.00001 -0.00305 0.00087
S9 -0.00116 0.00032 0.00303
S10 0.00090 -0.00076 0.00265
S11 0.01532 -0.01101 0.00402
S12 0.00214 0.00078 0.00088
S13 -0.00299 -0.00218 -0.00073
S14 0.00028 -0.00023 -0.00226
S15 0.00283 0.00581 0.00239
S16 -0.00141 -0.00127 -0.00054
S17 -0.00118 -0.00415 -0.00105
S18 0.00490 0.00256 -0.00599
Cu1 0.00919 0.00942 -0.01797
Cu2 -0.00011 0.00457 0.00114
Ce1 0.00076 0.00513 0.00482
Ce2 0.00002 -0.00036 -0.00153
Ce3 0.01037 0.01372 -0.01173
Ce4 -0.00018 -0.00092 0.00292

S6 moved by -0.01500 0.00000 0.00000
F1 -0.00407 0.00254 -0.00528
F2 0.00259 -0.00357 -0.00433
Si1 -0.00028 0.00000 0.00059
Si2 -0.00267 0.00191 -0.00194
Si3 0.00055 -0.00202 -0.00050
Si4 -0.11257 0.06607 -0.02656
Si5 0.00295 0.01143 0.00370
Si6 0.00050 -0.00417 0.00490
S1 0.00033 0.00028 -0.00009
S2 -0.01365 0.00231 -0.01495
S3 -0.00211 -0.00070 -0.00596
S4 -0.00525 -0.00846 0.00089
S5 -0.00095 -0.00109 0.00363
S6 0.17496 -0.04562 -0.00148
S7 -0.00150 -0.00176 -0.00225
S8 0.00141 0.00519 0.00140
S9 -0.00082 -0.00320 0.00273
S10 0.00106 -0.00040 0.00201
S11 -0.01712 0.01193 0.00059
S12 -0.00014 0.00212 0.00495
S13 0.00324 0.00220 -0.00359
S14 -0.00052 0.00018 -0.00202
S15 0.00006 -0.00300 -0.00295
S16 -0.00150 -0.00159 0.00000
S17 -0.00627 -0.00267 0.00055
S18 0.00245 0.00426 0.00551
Cu1 -0.00928 -0.01833 0.01961
Cu2 -0.00014 0.00437 0.00050
Ce1 0.00186 -0.00183 0.00377
Ce2 -0.00016 -0.00015 0.00014
Ce3 -0.01054 -0.01388 0.01082
Ce4 -0.00242 -0.00235 0.00562

S6 moved by 0.00461 0.01427 0.00000
F1 -0.00322 0.00259 -0.00481
F2 0.00307 -0.00194 -0.00352
Si1 -0.00020 -0.00019 0.00095
Si2 0.00271 -0.00429 -0.00138
Si3 -0.00161 0.00053 -0.00056
Si4 -0.03569 0.05479 -0.02013
Si5 -0.00252 0.00364 0.00097
Si6 -0.00102 -0.00537 0.00408
S1 0.00099 -0.00060 0.00051
S2 0.00946 -0.00393 -0.00119
S3 -0.00187 0.00023 -0.00606
S4 0.00815 0.01087 0.00132
S5 -0.00032 -0.00167 -0.00212
S6 -0.00460 -0.12169 0.09165
S7 -0.00122 -0.00169 -0.00213
S8 0.00106 0.00912 -0.00285
S9 0.00044 0.00490 0.00388
S10 0.00105 -0.00017 0.00124
S11 -0.00081 -0.00330 0.00223
S12 0.00150 0.00073 0.00020
S13 -0.00849 0.00870 -0.00784
S14 -0.00028 0.00044 -0.00290
S15 0.00172 0.00620 0.00223
S16 -0.00165 -0.00151 -0.00074
S17 -0.00388 -0.00218 0.00030
S18 0.00556 0.00444 -0.00490
Cu1 0.01046 0.01084 -0.03830
Cu2 -0.00008 0.00463 0.00055
Ce1 0.00181 -0.00220 0.00189
Ce2 -0.00107 -0.00094 -0.00012
Ce3 0.02133 0.02885 -0.01823
Ce4 -0.00077 0.00018 0.00581

S6 moved by -0.00461 -0.01427 0.00000
F1 -0.00219 0.00207 -0.00348
F2 0.00234 -0.00271 -0.00473
Si1 -0.00108 0.00088 -0.00034
Si2 -0.00048 0.00566 -0.00083
Si3 -0.00060 -0.00195 -0.00172
Si4 0.03779 -0.05521 0.02107
Si5 0.00379 0.00539 0.00663
Si6 -0.00021 -0.00357 0.00358
S1 -0.00023 0.00089 0.00116
S2 -0.00555 0.00510 -0.01044
S3 -0.00220 -0.00143 -0.00553
S4 -0.00870 -0.01096 0.00033
S5 -0.00107 -0.00045 0.00435
S6 0.00748 0.12601 -0.09527
S7 -0.00131 -0.00193 -0.00197
S8 0.00033 -0.00689 0.00505
S9 -0.00255 -0.00793 0.00185
S10 0.00112 -0.00101 0.00333
S11 -0.00144 0.00456 0.00229
S12 0.00058 0.00219 0.00563
S13 0.00882 -0.00895 0.00367
S14 0.00009 -0.00043 -0.00143
S15 0.00119 -0.00318 -0.00273
S16 -0.00125 -0.00151 0.00026
S17 -0.00357 -0.00470 -0.00078
S18 0.00183 0.00242 0.00440
Cu1 -0.01001 -0.01943 0.03809
Cu2 -0.00016 0.00431 0.00109
Ce1 0.00065 0.00555 0.00670
Ce2 0.00071 0.00071 -0.00104
Ce3 -0.02240 -0.02992 0.01811
Ce4 -0.00171 -0.00360 0.00271

S6 moved by 0.00000 0.00000 0.01500
F1 -0.00201 0.00204 -0.00302
F2 0.00278 -0.00175 -0.00425
Si1 -0.00070 0.00037 -0.00043
Si2 -0.00110 0.00064 0.00145
Si3 0.00108 -0.00037 -0.00213
Si4 0.03746 -0.03201 0.03526
Si5 0.00030 0.00118 0.00637
Si6 0.00141 -0.00349 0.00355
S1 -0.00173 0.00161 0.00250
S2 0.01144 -0.00049 -0.00382
S3 -0.00218 -0.00084 -0.00553
S4 -0.00285 -0.00277 -0.00121
S5 -0.00477 -0.00360 0.01055
S6 -0.00190 0.09947 -0.13533
S7 -0.00140 -0.00169 -0.00192
S8 0.00087 -0.00403 0.00490
S9 -0.00029 0.00113 0.00098
S10 0.00107 -0.00075 0.00285
S11 -0.00939 0.00572 -0.00111
S12 0.00116 0.00128 0.00378
S13 0.00565 -0.01034 -0.00244
S14 0.00009 -0.00018 -0.00164
S15 0.00156 -0.00091 -0.00203
S16 -0.00150 -0.00271 0.00168
S17 -0.00349 -0.00328 -0.00066
S18 -0.00411 0.00177 0.01013
Cu1 -0.01354 -0.03571 0.05757
Cu2 0.00013 0.00404 0.00070
Ce1 0.00081 0.00180 0.00701
Ce2 0.00018 0.00033 -0.00206
Ce3 -0.01283 -0.01435 0.01653
Ce4 -0.00219 -0.00217 0.00178

S6 moved by 0.00000 0.00000 -0.01500
F1 -0.00342 0.00261 -0.00526
F2 0.00262 -0.00290 -0.00402
Si1 -0.00056 0.00035 0.00114
Si2 0.00330 0.00078 -0.00357
Si3 -0.00317 -0.00099 0.00002
Si4 -0.03618 0.03130 -0.03524
Si5 0.00096 0.00773 0.00128
Si6 -0.00262 -0.00548 0.00406
S1 0.00254 -0.00132 -0.00087
S2 -0.00716 0.00175 -0.00769
S3 -0.00194 -0.00045 -0.00603
S4 0.00203 0.00250 0.00286
S5 0.00328 0.00133 -0.00799
S6 0.00290 -0.09855 0.13587
S7 -0.00114 -0.00191 -0.00225
S8 0.00048 0.00631 -0.00271
S9 -0.00174 -0.00406 0.00478
S10 0.00088 -0.00043 0.00182
S11 0.00743 -0.00457 0.00573
S12 0.00087 0.00162 0.00199
S13 -0.00536 0.01016 -0.00189
S14 -0.00034 0.00012 -0.00264
S15 0.00135 0.00380 0.00150
S16 -0.00142 -0.00017 -0.00220
S17 -0.00393 -0.00358 0.00014
S18 0.01170 0.00507 -0.01089
Cu1 0.01514 0.02978 -0.05988
Cu2 -0.00037 0.00490 0.00095
Ce1 0.00179 0.00150 0.00159
Ce2 -0.00029 -0.00084 0.00066
Ce3 0.01285 0.01467 -0.01800
Ce4 -0.00048 -0.00106 0.00676

S9 moved by 0.01500 0.00000 0.00000
F1 -0.00230 0.00190 -0.00368
F2 0.00224 -0.00203 -0.00380
Si1 -0.00199 0.00011 0.00162
Si2 0.05922 0.05502 -0.02633
Si3 -0.00112 0.00010 -0.00100
Si4 0.00044 -0.00238 0.00296
Si5 0.00091 0.00422 0.00188
Si6 0.00053 -0.00150 0.00275
S1 0.00052 -0.00088 0.00041
S2 0.00211 0.00021 -0.00552
S3 -0.00136 -0.00609 -0.00843
S4 -0.00194 -0.00425 0.00334
S5 -0.00112 -0.00134 0.00054
S6 0.00112 0.00343 -0.00134
S7 -0.00016 -0.00167 -0.00222
S8 0.01213 0.01648 0.00076
S9 -0.10754 -0.06469 0.03140
S10 0.00020 -0.00056 0.00256
S11 0.00510 0.00099 0.00001
S12 0.00139 0.00077 0.00249
S13 0.00231 0.00409 0.00440
S14 0.00239 0.00003 -0.00368
S15 0.01138 0.00793 -0.01119
S16 -0.00261 -0.00209 -0.00033
S17 -0.00368 -0.00465 0.00137
S18 0.00282 0.00321 -0.00021
Cu1 0.00216 -0.00567 0.00141
Cu2 -0.00049 0.00426 0.00088
Ce1 0.00739 -0.00582 0.00865
Ce2 0.00478 0.00193 0.00015
Ce3 0.00662 0.00102 -0.00307
Ce4 -0.00145 -0.00209 0.00320

S9 moved by -0.01500 0.00000 0.00000
F1 -0.00311 0.00276 -0.00458
F2 0.00317 -0.00264 -0.00448
Si1 0.00072 0.00060 -0.00091
Si2 -0.05761 -0.05612 0.02543
Si3 -0.00104 -0.00147 -0.00117
Si4 0.00079 0.00168 -0.00226
Si5 0.00038 0.00477 0.00583
Si6 -0.00178 -0.00747 0.00485
S1 0.00030 0.00115 0.00123
S2 0.00200 0.00105 -0.00604
S3 -0.00275 0.00480 -0.00313
S4 0.00110 0.00406 -0.00177
S5 -0.00028 -0.00086 0.00172
S6 0.00139 0.00020 -0.00281
S7 -0.00237 -0.00193 -0.00193
S8 -0.01069 -0.01458 0.00139
S9 0.10485 0.06498 -0.02750
S10 0.00179 -0.00064 0.00209
S11 -0.00709 0.00029 0.00471
S12 0.00063 0.00213 0.00328
S13 -0.00206 -0.00401 -0.00861
S14 -0.00260 -0.00006 -0.00067
S15 -0.00832 -0.00511 0.01084
S16 -0.00032 -0.00085 -0.00015
S17 -0.00375 -0.00224 -0.00185
S18 0.00460 0.00364 -0.00032
Cu1 -0.00195 -0.00326 0.00021
Cu2 0.00025 0.00468 0.00075
Ce1 -0.00371 0.00846 0.00034
Ce2 -0.00493 -0.00241 -0.00165
Ce3 -0.00646 -0.00045 0.00181
Ce4 -0.00115 -0.00115 0.00536

S9 moved by 0.00461 0.01427 0.00000
F1 -0.00250 0.00305 -0.00392
F2 0.00266 -0.00177 -0.00505
Si1 -0.00015 0.00378 -0.00025
Si2 0.07480 0.12948 -0.05279
Si3 0.00158 -0.00073 -0.00063
Si4 -0.00122 -0.00313 -0.00194
Si5 0.00217 0.00344 0.01178
Si6 -0.00153 -0.00659 0.00323
S1 -0.00032 0.00133 0.00133
S2 0.00186 0.00364 -0.00693
S3 -0.00383 0.00330 -0.00119
S4 -0.00324 0.01140 -0.00990
S5 -0.00017 -0.00033 0.00095
S6 0.00293 0.00823 0.00063
S7 -0.00156 -0.00227 -0.00198
S8 0.01615 0.01285 0.00121
S9 -0.09226 -0.18729 0.06159
S10 0.00066 -0.00152 0.00290
S11 -0.00048 0.00101 0.00382
S12 0.00046 0.00100 0.00375
S13 0.00397 0.00067 0.00351
S14 0.00161 -0.00142 -0.00315
S15 0.00583 0.00031 -0.00766
S16 -0.00308 0.00006 -0.00543
S17 -0.00458 -0.00369 -0.00069
S18 0.00365 0.00409 0.00001
Cu1 0.00085 -0.00618 0.00130
Cu2 -0.00025 0.00394 0.00089
Ce1 -0.00826 0.01431 0.00271
Ce2 0.00371 0.00858 0.00394
Ce3 0.00298 0.00279 -0.00562
Ce4 -0.00245 -0.00234 0.00360

S9 moved by -0.00461 -0.01427 0.00000
F1 -0.00292 0.00160 -0.00435
F2 0.00274 -0.00288 -0.00320
Si1 -0.00110 -0.00309 0.00096
Si2 -0.07852 -0.13681 0.05581
Si3 -0.00372 -0.00065 -0.00155
Si4 0.00249 0.00242 0.00264
Si5 -0.00094 0.00548 -0.00425
Si6 0.00029 -0.00242 0.00441
S1 0.00112 -0.00103 0.00031
S2 0.00224 -0.00240 -0.00460
S3 -0.00022 -0.00459 -0.01045
S4 0.00251 -0.01200 0.01180
S5 -0.00122 -0.00187 0.00127
S6 -0.00036 -0.00449 -0.00474
S7 -0.00095 -0.00131 -0.00218
S8 -0.01519 -0.01096 0.00098
S9 0.09647 0.19353 -0.06099
S10 0.00129 0.00033 0.00177
S11 -0.00141 0.00017 0.00086
S12 0.00156 0.00188 0.00205
S13 -0.00372 -0.00066 -0.00778
S14 -0.00186 0.00138 -0.00114
S15 -0.00297 0.00256 0.00717
S16 0.00014 -0.00295 0.00486
S17 -0.00282 -0.00316 0.00019
S18 0.00376 0.00278 -0.00053
Cu1 -0.00061 -0.00274 0.00034
Cu2 0.00001 0.00500 0.00074
Ce1 0.01082 -0.01093 0.00584
Ce2 -0.00393 -0.00908 -0.00545
Ce3 -0.00284 -0.00223 0.00431
Ce4 -0.00018 -0.00089 0.00494

S9 moved by 0.00000 0.00000 0.01500
F1 -0.00280 0.00368 -0.00502
F2 0.00250 -0.00234 -0.00339
Si1 -0.00027 0.00138 -0.00127
Si2 -0.02865 -0.04840 0.04923
Si3 -0.00157 -0.00112 -0.00452
Si4 0.00186 -0.00227 0.00396
Si5 0.00030 0.00416 0.00225
Si6 -0.00304 -0.00888 0.00443
S1 0.00043 0.00163 0.00235
S2 0.00060 0.00123 -0.00555
S3 -0.00331 0.00694 -0.00251
S4 0.00015 -0.00707 0.00007
S5 0.00001 -0.00091 0.00465
S6 0.00141 0.00281 -0.00397
S7 0.00074 0.00035 -0.00116
S8 0.00812 0.00621 -0.00395
S9 0.02906 0.05396 -0.09497
S10 -0.00028 -0.00133 0.00405
S11 -0.00261 0.00100 0.00037
S12 0.00143 0.00045 0.00695
S13 0.00712 0.00482 0.00652
S14 -0.00031 -0.00058 -0.00085
S15 -0.01330 -0.00541 0.00910
S16 -0.00113 -0.00620 0.00647
S17 -0.00430 -0.00345 -0.00014
S18 0.00396 0.00421 -0.00036
Cu1 0.00126 -0.00473 0.00177
Cu2 0.00020 0.00458 0.00006
Ce1 0.00795 -0.00131 0.01735
Ce2 -0.00179 0.00178 0.00068
Ce3 -0.00310 -0.00414 0.00744
Ce4 -0.00066 -0.00105 -0.00005

S9 moved by 0.00000 0.00000 -0.01500
F1 -0.00260 0.00096 -0.00322
F2 0.00290 -0.00230 -0.00488
Si1 -0.00096 -0.00065 0.00199
Si2 0.02992 0.04839 -0.05162
Si3 -0.00055 -0.00027 0.00236
Si4 -0.00055 0.00159 -0.00318
Si5 0.00096 0.00479 0.00547
Si6 0.00181 -0.00006 0.00320
S1 0.00035 -0.00136 -0.00073
S2 0.00348 0.00008 -0.00605
S3 -0.00079 -0.00833 -0.00906
S4 -0.00096 0.00680 0.00142
S5 -0.00140 -0.00129 -0.00242
S6 0.00112 0.00074 -0.00023
S7 -0.00334 -0.00400 -0.00303
S8 -0.00665 -0.00393 0.00622
S9 -0.02969 -0.05562 0.10113
S10 0.00225 0.00019 0.00061
S11 0.00067 0.00013 0.00429
S12 0.00055 0.00246 -0.00120
S13 -0.00675 -0.00471 -0.01069
S14 0.00006 0.00053 -0.00347
S15 0.01593 0.00818 -0.00953
S16 -0.00178 0.00345 -0.00710
S17 -0.00312 -0.00341 -0.00039
S18 0.00346 0.00268 -0.00013
Cu1 -0.00102 -0.00422 -0.00014
Cu2 -0.00044 0.00436 0.00159
Ce1 -0.00521 0.00460 -0.00884
Ce2 0.00138 -0.00255 -0.00290
Ce3 0.00288 0.00504 -0.00809
Ce4 -0.00193 -0.00227 0.00864

S10 moved by 0.01500 0.00000 0.00000
F1 -0.00199 0.00225 -0.00419
F2 0.00287 -0.00031 -0.00200
Si1 0.10007 -0.02955 0.08320
Si2 0.00099 0.00018 -0.00076
Si3 -0.00243 0.00047 -0.00438
Si4 0.00155 0.00052 -0.00014
Si5 0.00217 0.00355 0.00247
Si6 -0.00257 -0.00490 0.00415
S1 0.00122 0.00010 0.00130
S2 0.00194 0.00091 -0.00548
S3 -0.00537 -0.00186 -0.00645
S4 -0.00061 0.00003 0.00108
S5 -0.00150 -0.00093 0.00128
S6 0.00109 0.00182 -0.00207
S7 0.01513 -0.00685 0.00632
S8 0.00164 0.00219 -0.00091
S9 -0.00172 -0.00144 0.00153
S10 -0.14307 0.03172 -0.09112
S11 -0.00213 0.00090 0.00431
S12 0.00697 -0.00006 0.00442
S13 -0.00118 -0.00015 -0.00347
S14 0.01385 0.00151 0.01216
S15 0.00150 0.00143 -0.00024
S16 -0.00053 -0.00795 -0.00139
S17 -0.00385 -0.00430 -0.00104
S18 0.00465 0.00398 0.00076
Cu1 0.00040 -0.00439 0.00076
Cu2 -0.00010 0.00495 0.00084
Ce1 0.00183 0.00236 0.00281
Ce2 -0.00015 -0.00290 -0.00966
Ce3 -0.00053 0.00091 -0.00082
Ce4 0.00987 0.00576 0.00677

S10 moved by -0.01500 0.00000 0.00000
F1 -0.00342 0.00242 -0.00408
F2 0.00253 -0.00437 -0.00629
Si1 -0.09751 0.02792 -0.07716
Si2 0.00112 0.00121 -0.00139
Si3 0.00031 -0.00190 0.00217
Si4 -0.00026 -0.00121 0.00090
Si5 -0.00094 0.00541 0.00518
Si6 0.00131 -0.00411 0.00346
S1 -0.00044 0.00015 0.00035
S2 0.00217 0.00036 -0.00607
S3 0.00127 0.00073 -0.00525
S4 -0.00020 -0.00032 0.00056
S5 0.00012 -0.00124 0.00100
S6 0.00146 0.00175 -0.00210
S7 -0.01750 0.00305 -0.01035
S8 -0.00029 -0.00005 0.00324
S9 -0.00029 -0.00145 0.00430
S10 0.14198 -0.03082 0.08926
S11 0.00022 0.00028 0.00038
S12 -0.00509 0.00304 0.00136
S13 0.00141 0.00016 -0.00073
S14 -0.01416 -0.00146 -0.01627
S15 0.00142 0.00144 -0.00029
S16 -0.00235 0.00505 0.00094
S17 -0.00356 -0.00257 0.00054
S18 0.00277 0.00287 -0.00128
Cu1 -0.00016 -0.00455 0.00088
Cu2 -0.00011 0.00400 0.00081
Ce1 0.00083 0.00086 0.00573
Ce2 -0.00081 0.00261 0.00902
Ce3 0.00060 -0.00046 -0.00068
Ce4 -0.01244 -0.00880 0.00184

S10 moved by 0.00461 0.01427 0.00000
F1 -0.00326 0.00474 -0.00371
F2 0.00351 -0.00018 -0.00209
Si1 0.00332 0.02611 -0.00270
Si2 0.00048 0.00156 -0.00051
Si3 0.00049 -0.00174 0.00001
Si4 0.00067 -0.00128 -0.00008
Si5 0.00166 0.00235 0.00379
Si6 -0.00276 -0.01396 0.00114
S1 0.00278 0.00480 0.00241
S2 0.00230 0.00187 -0.00623
S3 -0.00368 0.00646 -0.02419
S4 -0.00049 0.00013 -0.00026
S5 -0.00250 -0.00036 -0.00034
S6 0.00104 0.00229 -0.00221
S7 -0.00721 -0.00371 -0.00442
S8 0.00116 0.00074 0.00055
S9 -0.00121 -0.00240 0.00175
S10 -0.01311 -0.07015 0.01177
S11 -0.00110 0.00065 0.00283
S12 0.00322 0.00130 0.00297
S13 0.00057 0.00185 -0.00921
S14 0.01178 -0.00323 0.00928
S15 0.00144 0.00086 -0.00068
S16 -0.00720 0.00160 0.00301
S17 -0.00457 -0.00229 0.00113
S18 0.00498 0.00683 0.00272
Cu1 0.00028 -0.00477 0.00074
Cu2 -0.00041 0.00396 0.00068
Ce1 0.00234 0.00522 0.00522
Ce2 -0.00231 0.01032 -0.00257
Ce3 0.00010 0.00095 0.00016
Ce4 0.00772 0.01947 0.00902

S10 moved by -0.00461 -0.01427 0.00000
F1 -0.00213 -0.00005 -0.00456
F2 0.00183 -0.00450 -0.00622
Si1 -0.00516 -0.02497 0.00263
Si2 0.00171 -0.00017 -0.00174
Si3 -0.00272 0.00037 -0.00227
Si4 0.00061 0.00060 0.00071
Si5 -0.00035 0.00656 0.00383
Si6 0.00144 0.00489 0.00642
S1 -0.00192 -0.00447 -0.00073
S2 0.00176 -0.00067 -0.00538
S3 -0.00033 -0.00748 0.01274
S4 -0.00028 -0.00042 0.00191
S5 0.00105 -0.00179 0.00258
S6 0.00148 0.00133 -0.00191
S7 0.00461 0.00014 0.00025
S8 0.00028 0.00143 0.00168
S9 -0.00086 -0.00052 0.00401
S10 0.01506 0.06626 -0.00678
S11 -0.00104 0.00053 0.00172
S12 -0.00114 0.00162 0.00282
S13 -0.00039 -0.00187 0.00479
S14 -0.01196 0.00317 -0.01356
S15 0.00146 0.00216 0.00020
S16 0.00422 -0.00463 -0.00341
S17 -0.00286 -0.00460 -0.00164
S18 0.00246 0.00012 -0.00316
Cu1 -0.00003 -0.00417 0.00090
Cu2 0.00016 0.00497 0.00097
Ce1 0.00014 -0.00182 0.00335
Ce2 0.00199 -0.01046 0.00136
Ce3 0.00026 -0.00073 -0.00132
Ce4 -0.00935 -0.02085 -0.00018

S10 moved by 0.00000 0.00000 0.01500
F1 -0.00189 -0.00027 -0.00428
F2 0.00340 -0.00027 -0.00172
Si1 0.09102 -0.03871 0.11747
Si2 0.00130 0.00057 -0.00270
Si3 -0.00105 0.00195 0.00242
Si4 0.00261 0.00207 0.00051
Si5 -0.00040 0.00399 0.00145
Si6 0.00055 0.00328 0.00918
S1 -0.00016 -0.00137 -0.00058
S2 0.00212 0.00056 -0.00526
S3 -0.00106 -0.01602 0.00749
S4 -0.00003 -0.00068 0.00248
S5 -0.00066 -0.00181 0.00075
S6 0.00164 0.00057 -0.00154
S7 -0.00307 -0.00116 -0.00550
S8 0.00033 0.00067 0.00244
S9 -0.00079 -0.00097 0.00467
S10 -0.09171 0.03968 -0.17985
S11 -0.00287 0.00066 0.00408
S12 0.00333 -0.00081 0.00100
S13 -0.00222 -0.00617 0.00872
S14 0.01363 0.00397 0.00467
S15 0.00119 0.00174 0.00036
S16 -0.00211 0.00228 -0.00301
S17 -0.00445 -0.00222 0.00286
S18 0.00311 0.00175 -0.00206
Cu1 0.00002 -0.00424 0.00065
Cu2 -0.00027 0.00465 0.00109
Ce1 0.00148 0.00013 -0.00057
Ce2 -0.01474 -0.00183 0.02315
Ce3 -0.00079 0.00018 -0.00202
Ce4 0.00256 0.00783 0.01366

S10 moved by 0.00000 0.00000 -0.01500
F1 -0.00349 0.00489 -0.00399
F2 0.00198 -0.00442 -0.00656
Si1 -0.08687 0.03690 -0.11321
Si2 0.00084 0.00081 0.00056
Si3 -0.00112 -0.00337 -0.00467
Si4 -0.00136 -0.00276 0.00017
Si5 0.00164 0.00497 0.00618
Si6 -0.00180 -0.01218 -0.00147
S1 0.00096 0.00164 0.00222
S2 0.00199 0.00071 -0.00630
S3 -0.00307 0.01437 -0.01871
S4 -0.00078 0.00039 -0.00083
S5 -0.00072 -0.00038 0.00151
S6 0.00089 0.00304 -0.00263
S7 0.00047 -0.00240 0.00130
S8 0.00105 0.00153 -0.00022
S9 -0.00124 -0.00193 0.00111
S10 0.08890 -0.03807 0.18062
S11 0.00095 0.00052 0.00056
S12 -0.00139 0.00376 0.00481
S13 0.00253 0.00635 -0.01325
S14 -0.01361 -0.00388 -0.00886
S15 0.00173 0.00114 -0.00090
S16 -0.00077 -0.00525 0.00247
S17 -0.00294 -0.00469 -0.00343
S18 0.00430 0.00511 0.00152
Cu1 0.00022 -0.00470 0.00099
Cu2 0.00004 0.00429 0.00055
Ce1 0.00114 0.00312 0.00914
Ce2 0.01374 0.00133 -0.02398
Ce3 0.00093 0.00031 0.00061
Ce4 -0.00514 -0.01113 -0.00529

S13 moved by 0.01500 0.00000 0.00000
F1 -0.00274 0.00299 -0.00478
F2 0.00195 -0.00154 -0.00384
Si1 -0.00046 0.00086 0.00082
Si2 0.00091 -0.00147 0.00106
Si3 -0.00275 -0.00261 0.00060
Si4 0.03814 0.03150 -0.02260
Si5 0.00295 -0.00019 0.00595
Si6 0.00003 -0.00505 0.00484
S1 0.00095 0.00010 0.00046
S2 0.00689 0.01437 -0.00817
S3 -0.00222 -0.00053 -0.00670
S4 -0.00116 -0.00039 -0.00008
S5 0.00157 -0.00636 -0.00335
S6 -0.00178 -0.00632 0.00345
S7 -0.00090 -0.00211 -0.00229
S8 0.00208 0.00051 0.00092
S9 0.00115 0.00185 0.00980
S10 -0.00034 0.00032 -0.00002
S11 0.01299 0.00858 -0.01144
S12 0.00355 0.00251 0.00314
S13 -0.08664 -0.02857 0.03564
S14 0.00015 -0.00033 -0.00250
S15 0.00732 0.00279 -0.00167
S16 -0.00115 -0.00101 -0.00035
S17 -0.00311 -0.00122 -0.00075
S18 0.00355 0.00328 -0.00075
Cu1 0.00063 -0.00409 0.00038
Cu2 -0.00036 0.00528 0.00058
Ce1 0.00775 -0.00073 -0.00162
Ce2 -0.00056 -0.00038 -0.00171
Ce3 0.01071 -0.01004 0.00149
Ce4 0.00090 -0.00199 0.00352

S13 moved by -0.01500 0.00000 0.00000
F1 -0.00268 0.00166 -0.00347
F2 0.00346 -0.00310 -0.00441
Si1 -0.00081 -0.00014 -0.00005
Si2 0.00123 0.00288 -0.00307
Si3 0.00064 0.00121 -0.00265
Si4 -0.03719 -0.03145 0.02294
Si5 -0.00182 0.00921 0.00168
Si6 -0.00120 -0.00392 0.00277
S1 -0.00010 0.00021 0.00117
S2 -0.00281 -0.01290 -0.00333
S3 -0.00194 -0.00085 -0.00479
S4 0.00033 0.00008 0.00170
S5 -0.00293 0.00416 0.00555
S6 0.00440 0.00986 -0.00762
S7 -0.00164 -0.00148 -0.00193
S8 -0.00076 0.00175 0.00125
S9 -0.00316 -0.00478 -0.00413
S10 0.00223 -0.00150 0.00478
S11 -0.01497 -0.00734 0.01588
S12 -0.00151 0.00042 0.00269
S13 0.08894 0.02722 -0.03893
S14 -0.00044 0.00023 -0.00172
S15 -0.00439 -0.00016 0.00098
S16 -0.00176 -0.00167 -0.00029
S17 -0.00425 -0.00557 0.00018
S18 0.00384 0.00352 0.00017
Cu1 -0.00039 -0.00486 0.00126
Cu2 0.00013 0.00367 0.00106
Ce1 -0.00498 0.00370 0.01010
Ce2 0.00059 -0.00047 0.00030
Ce3 -0.01234 0.01150 -0.00320
Ce4 -0.00372 -0.00108 0.00514

S13 moved by 0.00461 0.01427 0.00000
F1 -0.00294 0.00312 -0.00436
F2 0.00216 -0.00050 -0.00415
Si1 0.00129 0.00055 0.00042
Si2 0.00069 -0.00215 -0.00231
Si3 -0.00038 0.00160 -0.00229
Si4 0.04615 0.12236 -0.07017
Si5 0.00211 -0.00663 0.00817
Si6 -0.00068 -0.00707 0.00313
S1 -0.00015 0.00044 0.00163
S2 0.01322 0.02483 -0.00808
S3 -0.00166 0.00124 -0.00595
S4 -0.00098 0.00233 -0.00029
S5 -0.00507 0.00269 0.00528
S6 -0.00177 0.00889 -0.01019
S7 -0.00137 -0.00140 -0.00194
S8 -0.00257 0.00414 0.00277
S9 0.00344 -0.00102 0.00958
S10 0.00057 0.00159 -0.00441
S11 0.00465 -0.00061 -0.00569
S12 0.00187 0.00038 0.00350
S13 -0.05526 -0.18426 0.07624
S14 -0.00026 -0.00071 -0.00167
S15 0.00323 0.00154 0.00088
S16 -0.00155 -0.00233 0.00035
S17 -0.00268 0.00701 -0.00270
S18 0.00331 0.00471 0.00069
Cu1 -0.00071 -0.00552 0.00110
Cu2 -0.00015 0.00378 0.00106
Ce1 0.00442 0.00755 0.01076
Ce2 -0.00146 0.00064 -0.00208
Ce3 -0.00689 0.01109 -0.00206
Ce4 -0.00057 0.00170 0.00283

S13 moved by -0.00461 -0.01427 0.00000
F1 -0.00246 0.00153 -0.00391
F2 0.00322 -0.00414 -0.00412
Si1 -0.00257 0.00013 0.00023
Si2 0.00152 0.00353 0.00008
Si3 -0.00181 -0.00296 0.00006
Si4 -0.04192 -0.11577 0.06464
Si5 -0.00074 0.01553 -0.00049
Si6 -0.00060 -0.00189 0.00451
S1 0.00092 -0.00016 0.00002
S2 -0.00881 -0.02311 -0.00351
S3 -0.00241 -0.00244 -0.00564
S4 0.00018 -0.00263 0.00195
S5 0.00358 -0.00484 -0.00295
S6 0.00425 -0.00512 0.00588
S7 -0.00115 -0.00222 -0.00217
S8 0.00402 -0.00201 -0.00053
S9 -0.00553 -0.00185 -0.00383
S10 0.00159 -0.00275 0.00903
S11 -0.00676 0.00181 0.01021
S12 0.00019 0.00252 0.00226
S13 0.05184 0.17642 -0.07428
S14 0.00008 0.00074 -0.00268
S15 -0.00040 0.00152 -0.00136
S16 -0.00135 -0.00070 -0.00083
S17 -0.00467 -0.01399 0.00222
S18 0.00412 0.00217 -0.00120
Cu1 0.00093 -0.00342 0.00056
Cu2 -0.00010 0.00517 0.00058
Ce1 -0.00182 -0.00420 -0.00242
Ce2 0.00111 -0.00088 0.00093
Ce3 0.00742 -0.01099 0.00090
Ce4 -0.00188 -0.00500 0.00587

S13 moved by 0.00000 0.00000 0.01500
F1 -0.00220 0.00175 -0.00287
F2 0.00254 -0.00210 -0.00461
Si1 -0.00205 0.00037 -0.00171
Si2 0.00083 -0.00175 0.00326
Si3 0.00025 -0.00011 -0.00412
Si4 -0.02618 -0.06336 0.07047
Si5 0.00310 0.00279 0.00605
Si6 -0.00161 -0.00430 0.00163
S1 -0.00033 0.00113 0.00253
S2 0.00372 0.00535 -0.00936
S3 -0.00183 -0.00102 -0.00355
S4 -0.00026 0.00149 -0.00083
S5 -0.00630 0.00623 0.00504
S6 0.00269 -0.00465 -0.00229
S7 -0.00117 -0.00107 -0.00153
S8 -0.00252 0.00201 0.00304
S9 0.00539 0.00234 0.01146
S10 -0.00030 -0.00759 0.01331
S11 -0.01515 -0.00676 0.00898
S12 0.00257 0.00205 0.00422
S13 0.03642 0.06585 -0.12913
S14 0.00030 -0.00066 -0.00015
S15 -0.00104 0.00136 -0.00325
S16 -0.00173 -0.00204 0.00141
S17 -0.00299 -0.00340 -0.00222
S18 0.00392 0.00471 0.00159
Cu1 0.00029 -0.00509 0.00092
Cu2 0.00006 0.00306 0.00101
Ce1 -0.00462 0.01144 0.03154
Ce2 0.00031 0.00043 -0.00541
Ce3 0.01085 -0.00277 0.01204
Ce4 -0.00296 -0.00569 -0.00745

S13 moved by 0.00000 0.00000 -0.01500
F1 -0.00319 0.00291 -0.00540
F2 0.00286 -0.00258 -0.00367
Si1 0.00083 0.00031 0.00235
Si2 0.00133 0.00311 -0.00555
Si3 -0.00243 -0.00128 0.00185
Si4 0.02879 0.06584 -0.07086
Si5 -0.00179 0.00623 0.00158
Si6 0.00030 -0.00468 0.00600
S1 0.00112 -0.00083 -0.00085
S2 0.00030 -0.00431 -0.00223
S3 -0.00223 -0.00015 -0.00804
S4 -0.00053 -0.00177 0.00249
S5 0.00481 -0.00828 -0.00279
S6 -0.00021 0.00837 -0.00177
S7 -0.00136 -0.00255 -0.00258
S8 0.00395 0.00013 -0.00079
S9 -0.00759 -0.00530 -0.00580
S10 0.00239 0.00625 -0.00861
S11 0.01330 0.00806 -0.00451
S12 -0.00046 0.00087 0.00156
S13 -0.03813 -0.06807 0.12664
S14 -0.00048 0.00066 -0.00418
S15 0.00395 0.00170 0.00279
S16 -0.00118 -0.00100 -0.00185
S17 -0.00445 -0.00353 0.00172
S18 0.00351 0.00223 -0.00204
Cu1 -0.00004 -0.00385 0.00073
Cu2 -0.00030 0.00587 0.00063
Ce1 0.00769 -0.00904 -0.02399
Ce2 -0.00070 -0.00063 0.00425
Ce3 -0.01051 0.00300 -0.01304
Ce4 0.00048 0.00232 0.01600

S15 moved by 0.01500 0.00000 0.00000
F1 -0.00278 0.00216 -0.00452
F2 0.00742 -0.00790 0.00042
Si1 -0.00113 0.00052 0.00050
Si2 0.06128 -0.01605 -0.07518
Si3 0.00009 -0.00041 -0.00096
Si4 -0.00106 0.00042 0.00198
Si5 -0.00174 0.00645 -0.00324
Si6 -0.00015 -0.00447 0.00489
S1 0.00028 -0.00006 0.00057
S2 0.00275 0.00198 -0.00467
S3 -0.00191 -0.00012 -0.00510
S4 0.00979 -0.00938 -0.00653
S5 -0.00024 -0.00106 0.00142
S6 0.00264 0.00162 -0.00199
S7 -0.00124 -0.00202 -0.00207
S8 -0.00378 0.00224 0.00705
S9 0.00884 0.00004 -0.01180
S10 0.00090 -0.00060 0.00211
S11 0.00005 -0.00570 0.00304
S12 -0.00015 0.00012 0.00257
S13 0.00598 0.00012 -0.00462
S14 0.00014 -0.00027 -0.00186
S15 -0.11084 0.00512 0.08514
S16 -0.00208 -0.00130 -0.00115
S17 0.00988 0.00537 -0.00115
S18 0.00347 0.00356 -0.00031
Cu1 0.00081 -0.00454 0.00108
Cu2 -0.00019 0.00422 0.00092
Ce1 0.00539 0.00505 0.01283
Ce2 0.00188 0.00140 0.00051
Ce3 0.00746 0.01484 -0.00424
Ce4 -0.00179 -0.00136 0.00437

S15 moved by -0.01500 0.00000 0.00000
F1 -0.00262 0.00250 -0.00374
F2 -0.00206 0.00317 -0.00858
Si1 -0.00013 0.00020 0.00024
Si2 -0.05889 0.01680 0.07033
Si3 -0.00222 -0.00099 -0.00117
Si4 0.00233 -0.00116 -0.00122
Si5 0.00301 0.00243 0.01088
Si6 -0.00110 -0.00449 0.00275
S1 0.00051 0.00035 0.00108
S2 0.00132 -0.00073 -0.00690
S3 -0.00220 -0.00116 -0.00647
S4 -0.01056 0.00891 0.00807
S5 -0.00117 -0.00114 0.00080
S6 -0.00014 0.00197 -0.00216
S7 -0.00130 -0.00159 -0.00209
S8 0.00520 -0.00002 -0.00470
S9 -0.01092 -0.00284 0.01739
S10 0.00104 -0.00056 0.00256
S11 -0.00196 0.00690 0.00161
S12 0.00219 0.00276 0.00319
S13 -0.00578 0.00003 0.00033
S14 -0.00040 0.00021 -0.00245
S15 0.11494 -0.00126 -0.08214
S16 -0.00084 -0.00155 0.00062
S17 -0.01753 -0.01247 0.00071
S18 0.00394 0.00331 -0.00020
Cu1 -0.00057 -0.00440 0.00055
Cu2 -0.00005 0.00473 0.00071
Ce1 -0.00386 -0.00184 -0.00510
Ce2 -0.00198 -0.00189 -0.00191
Ce3 -0.00740 -0.01423 0.00284
Ce4 -0.00080 -0.00190 0.00419

S15 moved by 0.00461 0.01427 0.00000
F1 -0.00261 0.00271 -0.00382
F2 0.00020 0.00197 -0.00835
Si1 -0.00104 0.00178 -0.00008
Si2 0.00786 0.02284 0.00299
Si3 -0.00043 -0.00092 -0.00213
Si4 0.00126 -0.00104 -0.00309
Si5 0.00212 -0.00022 0.00483
Si6 -0.00081 -0.00543 0.00280
S1 0.00013 0.00060 0.00120
S2 0.00189 0.00415 -0.00465
S3 -0.00199 -0.00089 -0.00501
S4 -0.00926 0.00364 0.00590
S5 0.00062 -0.00023 0.00395
S6 0.00584 0.00515 -0.00434
S7 -0.00101 -0.00196 -0.00092
S8 -0.00185 -0.00046 0.01599
S9 0.00828 -0.00410 -0.00819
S10 0.00101 -0.00123 0.00257
S11 -0.00702 0.00377 -0.00108
S12 0.00004 0.00269 0.00732
S13 0.00328 -0.00045 -0.00311
S14 0.00031 -0.00098 -0.00158
S15 -0.03036 -0.10524 -0.00318
S16 -0.00160 -0.00208 0.00000
S17 0.00918 0.00462 -0.00184
S18 0.00372 0.00428 -0.00021
Cu1 0.00020 -0.00625 0.00069
Cu2 -0.00048 0.00383 0.00098
Ce1 -0.00070 0.01487 0.00613
Ce2 0.00193 0.00352 -0.00161
Ce3 0.01275 0.05238 -0.00538
Ce4 -0.00146 -0.00135 0.00325

S15 moved by -0.00461 -0.01427 0.00000
F1 -0.00280 0.00195 -0.00443
F2 0.00521 -0.00661 0.00013
Si1 -0.00022 -0.00105 0.00080
Si2 -0.00603 -0.02108 -0.00428
Si3 -0.00169 -0.00043 -0.00003
Si4 0.00002 0.00039 0.00375
Si5 -0.00088 0.00909 0.00292
Si6 -0.00041 -0.00355 0.00481
S1 0.00068 -0.00030 0.00046
S2 0.00216 -0.00292 -0.00694
S3 -0.00213 -0.00040 -0.00652
S4 0.00844 -0.00383 -0.00423
S5 -0.00196 -0.00190 -0.00158
S6 -0.00323 -0.00149 0.00017
S7 -0.00152 -0.00162 -0.00324
S8 0.00325 0.00274 -0.01375
S9 -0.01026 0.00118 0.01388
S10 0.00092 0.00003 0.00212
S11 0.00485 -0.00256 0.00559
S12 0.00203 0.00023 -0.00148
S13 -0.00304 0.00043 -0.00124
S14 -0.00057 0.00092 -0.00269
S15 0.03286 0.10448 0.00173
S16 -0.00130 -0.00077 -0.00054
S17 -0.01690 -0.01163 0.00138
S18 0.00367 0.00259 -0.00030
Cu1 0.00004 -0.00270 0.00095
Cu2 0.00024 0.00509 0.00067
Ce1 0.00326 -0.01152 0.00248
Ce2 -0.00203 -0.00404 0.00014
Ce3 -0.01147 -0.04887 0.00399
Ce4 -0.00119 -0.00185 0.00530

S15 moved by 0.00000 0.00000 0.01500
F1 -0.00253 0.00264 -0.00377
F2 0.00821 -0.00894 -0.00208
Si1 -0.00134 0.00100 -0.00125
Si2 -0.07252 0.03668 0.17143
Si3 -0.00297 -0.00258 -0.00244
Si4 0.00054 -0.00192 0.00404
Si5 -0.00081 0.00392 0.00965
Si6 -0.00047 -0.00524 0.00224
S1 -0.00006 0.00132 0.00206
S2 0.00099 0.00046 -0.00674
S3 -0.00182 -0.00030 -0.00511
S4 -0.00427 0.00360 -0.00122
S5 -0.00038 -0.00054 0.00238
S6 0.00389 0.00356 -0.00384
S7 -0.00095 -0.00139 -0.00016
S8 -0.00015 0.00666 0.01546
S9 -0.01188 -0.00562 0.01210
S10 0.00107 -0.00105 0.00295
S11 0.00010 -0.00318 -0.00042
S12 0.00111 0.00687 0.00969
S13 -0.00127 0.00161 -0.00520
S14 -0.00007 -0.00062 -0.00055
S15 0.08201 -0.02611 -0.22861
S16 -0.00060 -0.00202 0.00144
S17 -0.00752 -0.00459 -0.00314
S18 0.00303 0.00435 0.00033
Cu1 0.00073 -0.00554 0.00121
Cu2 0.00059 0.00437 0.00024
Ce1 0.01403 0.00489 0.02605
Ce2 0.00020 0.00203 -0.00582
Ce3 -0.00639 -0.01266 0.00705
Ce4 -0.00050 -0.00167 0.00206

S15 moved by 0.00000 0.00000 -0.01500
F1 -0.00288 0.00201 -0.00448
F2 -0.00273 0.00417 -0.00617
Si1 0.00010 -0.00029 0.00198
Si2 0.08119 -0.03883 -0.18383
Si3 0.00082 0.00119 0.00034
Si4 0.00069 0.00124 -0.00331
Si5 0.00209 0.00506 -0.00207
Si6 -0.00076 -0.00374 0.00538
S1 0.00087 -0.00102 -0.00041
S2 0.00310 0.00076 -0.00483
S3 -0.00230 -0.00098 -0.00642
S4 0.00350 -0.00390 0.00290
S5 -0.00102 -0.00165 -0.00018
S6 -0.00137 0.00003 -0.00030
S7 -0.00159 -0.00221 -0.00402
S8 0.00150 -0.00473 -0.01367
S9 0.01015 0.00282 -0.00647
S10 0.00087 -0.00014 0.00172
S11 -0.00211 0.00434 0.00507
S12 0.00095 -0.00384 -0.00380
S13 0.00146 -0.00157 0.00086
S14 -0.00020 0.00057 -0.00376
S15 -0.08536 0.03314 0.23880
S16 -0.00230 -0.00081 -0.00200
S17 0.00017 -0.00222 0.00260
S18 0.00439 0.00250 -0.00085
Cu1 -0.00051 -0.00337 0.00040
Cu2 -0.00082 0.00458 0.00140
Ce1 -0.01200 -0.00170 -0.01782
Ce2 -0.00033 -0.00262 0.00448
Ce3 0.00658 0.01273 -0.00804
Ce4 -0.00213 -0.00155 0.00652

S17 moved by 0.01500 0.00000 0.00000
F1 -0.00282 0.00242 -0.00417
F2 0.01874 0.00411 -0.00630
Si1 0.00137 -0.00015 -0.00049
Si2 -0.00382 0.00874 0.00009
Si3 0.00220 -0.00158 -0.00281
Si4 -0.00295 -0.00219 -0.00399
Si5 0.21202 0.07477 0.02037
Si6 -0.00056 -0.00435 0.00358
S1 0.00028 0.00118 0.00041
S2 0.00570 0.00619 -0.00454
S3 -0.00254 -0.00117 -0.00537
S4 0.01653 -0.00184 0.01826
S5 0.00060 -0.00889 0.00596
S6 0.00381 0.00080 -0.00183
S7 -0.00006 -0.00023 0.00588
S8 0.00458 -0.00013 0.00164
S9 -0.00100 -0.00238 0.00230
S10 0.00095 -0.00145 0.00151
S11 -0.00015 0.00158 0.00286
S12 0.00015 0.00168 0.00265
S13 0.00065 0.00080 -0.00144
S14 -0.00024 -0.00038 -0.00237
S15 0.01525 0.01091 -0.00409
S16 -0.00168 -0.00144 0.00045
S17 -0.29395 -0.07584 -0.07330
S18 0.00408 0.00380 0.00016
Cu1 -0.00129 -0.00502 0.00010
Cu2 0.01943 -0.00530 0.02918
Ce1 0.00715 -0.00157 0.01269
Ce2 -0.00088 -0.00051 -0.00063
Ce3 0.00124 -0.00020 -0.00102
Ce4 -0.00277 -0.00237 0.00427

S17 moved by -0.01500 0.00000 0.00000
F1 -0.00258 0.00223 -0.00409
F2 -0.01410 -0.00893 -0.00181
Si1 -0.00263 0.00084 0.00125
Si2 0.00608 -0.00746 -0.00230
Si3 -0.00435 0.00018 0.00066
Si4 0.00428 0.00153 0.00477
Si5 -0.22537 -0.07279 -0.01392
Si6 -0.00068 -0.00461 0.00407
S1 0.00053 -0.00089 0.00123
S2 -0.00173 -0.00521 -0.00711
S3 -0.00157 -0.00009 -0.00620
S4 -0.01777 0.00151 -0.01725
S5 -0.00204 0.00667 -0.00373
S6 -0.00128 0.00274 -0.00234
S7 -0.00252 -0.00333 -0.01000
S8 -0.00325 0.00236 0.00058
S9 -0.00099 -0.00050 0.00346
S10 0.00102 0.00027 0.00313
S11 -0.00183 -0.00046 0.00177
S12 0.00186 0.00121 0.00314
S13 -0.00043 -0.00087 -0.00284
S14 -0.00002 0.00033 -0.00192
S15 -0.01214 -0.00784 0.00351
S16 -0.00123 -0.00142 -0.00100
S17 0.30192 0.07700 0.07327
S18 0.00333 0.00306 -0.00069
Cu1 0.00157 -0.00390 0.00156
Cu2 -0.01941 0.01372 -0.02633
Ce1 -0.00446 0.00482 -0.00406
Ce2 0.00074 -0.00001 -0.00074
Ce3 -0.00110 0.00070 -0.00035
Ce4 0.00016 -0.00087 0.00429

S17 moved by 0.00461 0.01427 0.00000
F1 -0.00275 0.00209 -0.00461
F2 0.00653 -0.00420 -0.00364
Si1 0.00141 -0.00026 0.00038
Si2 -0.00095 0.00387 -0.00105
Si3 -0.00132 -0.00170 0.00037
Si4 -0.00539 -0.00476 -0.00745
Si5 0.13447 0.07365 0.01130
Si6 -0.00112 -0.00272 0.00553
S1 0.00128 0.00100 -0.00178
S2 0.01771 0.01571 -0.00164
S3 -0.00256 -0.00136 -0.00599
S4 0.00463 -0.00650 0.00333
S5 -0.00502 0.00664 -0.00217
S6 0.00134 0.00300 -0.00185
S7 -0.00174 -0.00006 0.00191
S8 0.00349 0.00064 0.00081
S9 -0.00221 -0.00165 0.00270
S10 0.00024 0.00055 0.00321
S11 -0.00028 0.00410 0.00403
S12 0.00059 0.00225 0.00210
S13 0.00230 0.01013 -0.00191
S14 -0.00025 0.00119 -0.00342
S15 0.01425 0.00986 -0.00253
S16 -0.00139 -0.00072 -0.00087
S17 -0.16425 -0.11619 0.01889
S18 0.00416 0.00305 -0.00081
Cu1 0.00002 -0.00427 0.00059
Cu2 -0.00338 0.00947 -0.01807
Ce1 0.00071 0.00649 -0.00237
Ce2 -0.00108 -0.00173 -0.00006
Ce3 0.00209 -0.00337 -0.00217
Ce4 -0.00152 -0.00419 0.00724

S17 moved by -0.00461 -0.01427 0.00000
F1 -0.00265 0.00256 -0.00364
F2 -0.00124 -0.00036 -0.00462
Si1 -0.00269 0.00099 0.00035
Si2 0.00313 -0.00248 -0.00118
Si3 -0.00086 0.00033 -0.00251
Si4 0.00670 0.00407 0.00830
Si5 -0.14007 -0.06551 -0.00403
Si6 -0.00011 -0.00626 0.00208
S1 -0.00048 -0.00073 0.00346
S2 -0.01401 -0.01489 -0.00999
S3 -0.00155 0.00009 -0.00557
S4 -0.00544 0.00616 -0.00176
S5 0.00366 -0.00885 0.00439
S6 0.00116 0.00062 -0.00235
S7 -0.00085 -0.00356 -0.00618
S8 -0.00205 0.00156 0.00142
S9 0.00016 -0.00126 0.00309
S10 0.00173 -0.00175 0.00145
S11 -0.00170 -0.00292 0.00060
S12 0.00145 0.00064 0.00369
S13 -0.00212 -0.01001 -0.00242
S14 0.00000 -0.00124 -0.00089
S15 -0.01111 -0.00684 0.00197
S16 -0.00153 -0.00215 0.00033
S17 0.16410 0.10971 -0.01817
S18 0.00325 0.00381 0.00029
Cu1 0.00022 -0.00467 0.00104
Cu2 0.00316 -0.00030 0.01956
Ce1 0.00182 -0.00289 0.01046
Ce2 0.00093 0.00124 -0.00128
Ce3 -0.00194 0.00390 0.00083
Ce4 -0.00108 0.00097 0.00130

S17 moved by 0.00000 0.00000 0.01500
F1 -0.00249 0.00249 -0.00308
F2 -0.01203 -0.00396 -0.00710
Si1 -0.00126 0.00016 -0.00248
Si2 -0.00261 0.00799 0.00195
Si3 -0.00084 -0.00004 -0.00159
Si4 0.00229 0.00078 0.00488
Si5 0.03324 0.01391 0.03269
Si6 0.00001 -0.00642 0.00074
S1 -0.00085 -0.00139 0.00471
S2 -0.00142 -0.00405 -0.01262
S3 -0.00193 -0.00036 -0.00471
S4 0.02109 -0.00375 0.01547
S5 0.00328 -0.00882 0.00470
S6 0.00045 0.00264 -0.00247
S7 0.00457 0.00125 0.00852
S8 0.00224 -0.00021 0.00351
S9 0.00057 -0.00243 0.00299
S10 0.00028 0.00113 0.00546
S11 -0.00208 -0.00214 0.00052
S12 0.00098 0.00118 0.00276
S13 -0.00038 -0.00244 -0.00411
S14 0.00037 -0.00114 -0.00038
S15 0.00052 0.00010 -0.00314
S16 -0.00141 -0.00156 0.00033
S17 -0.07893 0.03998 -0.13554
S18 0.00330 0.00418 0.00088
Cu1 -0.00106 -0.00530 -0.00013
Cu2 0.02868 -0.02265 0.05946
Ce1 0.00693 -0.00796 0.02603
Ce2 0.00071 -0.00023 -0.00296
Ce3 -0.00010 0.00065 0.00117
Ce4 -0.00210 -0.00158 0.00356

S17 moved by 0.00000 0.00000 -0.01500
F1 -0.00291 0.00218 -0.00520
F2 0.01744 -0.00060 -0.00123
Si1 -0.00009 0.00056 0.00315
Si2 0.00479 -0.00661 -0.00421
Si3 -0.00139 -0.00137 -0.00061
Si4 -0.00101 -0.00150 -0.00434
Si5 -0.03042 -0.00452 -0.02474
Si6 -0.00129 -0.00257 0.00690
S1 0.00160 0.00162 -0.00298
S2 0.00555 0.00530 0.00107
S3 -0.00213 -0.00084 -0.00689
S4 -0.02231 0.00356 -0.01407
S5 -0.00464 0.00655 -0.00245
S6 0.00208 0.00098 -0.00164
S7 -0.00696 -0.00480 -0.01247
S8 -0.00085 0.00239 -0.00133
S9 -0.00266 -0.00047 0.00275
S10 0.00187 -0.00229 -0.00086
S11 -0.00006 0.00339 0.00407
S12 0.00112 0.00174 0.00300
S13 0.00056 0.00242 -0.00018
S14 -0.00055 0.00114 -0.00401
S15 0.00236 0.00291 0.00263
S16 -0.00149 -0.00146 -0.00082
S17 0.06781 -0.04630 0.13247
S18 0.00412 0.00272 -0.00138
Cu1 0.00131 -0.00362 0.00178
Cu2 -0.02631 0.02954 -0.05444
Ce1 -0.00457 0.01224 -0.01850
Ce2 -0.00104 0.00002 0.00188
Ce3 0.00045 -0.00049 -0.00237
Ce4 -0.00038 -0.00181 0.00502

Cu1 moved by 0.01500 0.00000 0.00000
F1 -0.00577 0.00343 -0.00556
F2 0.00276 -0.00224 -0.00477
Si1 -0.00037 0.00024 0.00041
Si2 -0.00581 0.00573 -0.00603
Si3 -0.00083 -0.00069 -0.00031
Si4 -0.00388 0.00101 0.00270
Si5 0.00140 0.00196 0.00819
Si6 0.00745 -0.00603 0.00242
S1 0.00039 0.00003 -0.00043
S2 0.00296 0.00113 -0.00604
S3 -0.00283 -0.00065 -0.00571
S4 -0.00125 -0.00322 -0.00241
S5 -0.00050 -0.00116 0.00097
S6 0.01062 0.00956 -0.01648
S7 -0.00126 -0.00175 -0.00237
S8 0.00747 -0.00731 0.00792
S9 0.00109 -0.00135 0.00403
S10 0.00115 -0.00049 0.00229
S11 -0.00088 0.00026 0.00254
S12 0.00060 0.00142 0.00258
S13 0.00066 -0.00099 -0.00197
S14 -0.00041 0.00001 -0.00232
S15 0.00217 0.00121 0.00032
S16 -0.00154 -0.00169 -0.00101
S17 -0.00516 -0.00307 -0.00146
S18 0.02327 -0.00654 -0.02832
Cu1 -0.03355 0.00721 0.04394
Cu2 -0.00022 0.00427 0.00110
Ce1 0.00337 0.00274 0.00315
Ce2 -0.00033 -0.00028 0.00043
Ce3 0.00120 0.00063 -0.00139
Ce4 -0.00201 -0.00337 0.00362

Cu1 moved by -0.01500 0.00000 0.00000
F1 0.00048 0.00119 -0.00262
F2 0.00264 -0.00241 -0.00350
Si1 -0.00087 0.00048 0.00033
Si2 0.00784 -0.00433 0.00383
Si3 -0.00132 -0.00065 -0.00185
Si4 0.00509 -0.00168 -0.00202
Si5 -0.00014 0.00694 -0.00045
Si6 -0.00891 -0.00298 0.00509
S1 0.00050 0.00026 0.00198
S2 0.00113 0.00015 -0.00554
S3 -0.00126 -0.00062 -0.00587
S4 0.00036 0.00280 0.00392
S5 -0.00090 -0.00105 0.00125
S6 -0.00787 -0.00597 0.01225
S7 -0.00128 -0.00185 -0.00181
S8 -0.00602 0.00967 -0.00571
S9 -0.00310 -0.00158 0.00175
S10 0.00079 -0.00067 0.00238
S11 -0.00107 0.00089 0.00213
S12 0.00142 0.00147 0.00320
S13 -0.00041 0.00102 -0.00235
S14 0.00015 -0.00004 -0.00200
S15 0.00077 0.00165 -0.00086
S16 -0.00137 -0.00114 0.00048
S17 -0.00230 -0.00379 0.00093
S18 -0.01555 0.01291 0.02662
Cu1 0.03337 -0.01562 -0.04074
Cu2 -0.00002 0.00467 0.00055
Ce1 -0.00070 0.00055 0.00538
Ce2 0.00018 -0.00030 -0.00179
Ce3 -0.00103 -0.00011 0.00005
Ce4 -0.00057 0.00014 0.00501

Cu1 moved by 0.00461 0.01427 0.00000
F1 -0.00388 0.00325 -0.00491
F2 0.00275 -0.00205 -0.00486
Si1 -0.00079 0.00036 -0.00020
Si2 0.00361 0.01006 0.00444
Si3 -0.00059 0.00036 -0.00052
Si4 -0.00679 0.00552 -0.00131
Si5 0.00108 0.00175 0.00844
Si6 -0.00139 -0.00905 0.00264
S1 0.00201 -0.00028 -0.00095
S2 0.00326 0.00118 -0.00584
S3 -0.00203 0.00006 -0.00561
S4 0.00021 -0.00131 -0.00136
S5 -0.00063 -0.00163 0.00132
S6 0.01712 0.01484 -0.03673
S7 -0.00117 -0.00167 -0.00173
S8 -0.01260 0.04319 -0.00697
S9 -0.00150 -0.00276 0.00300
S10 0.00124 -0.00089 0.00247
S11 -0.00061 -0.00015 0.00218
S12 0.00071 0.00099 0.00269
S13 0.00063 -0.00150 -0.00270
S14 0.00058 -0.00090 -0.00090
S15 0.00162 -0.00029 -0.00106
S16 -0.00172 -0.00215 -0.00035
S17 -0.00470 -0.00297 -0.00140
S18 0.00058 0.00837 0.01619
Cu1 0.00153 -0.07532 0.02668
Cu2 -0.00034 0.00403 0.00103
Ce1 0.00017 0.00411 0.00582
Ce2 0.00097 0.00172 -0.00271
Ce3 0.00235 0.00348 -0.00117
Ce4 -0.00172 -0.00036 0.00441

Cu1 moved by -0.00461 -0.01427 0.00000
F1 -0.00153 0.00138 -0.00335
F2 0.00264 -0.00261 -0.00340
Si1 -0.00045 0.00036 0.00093
Si2 -0.00170 -0.00858 -0.00670
Si3 -0.00154 -0.00178 -0.00165
Si4 0.00806 -0.00624 0.00205
Si5 0.00019 0.00719 -0.00078
Si6 0.00024 0.00015 0.00504
S1 -0.00124 0.00060 0.00263
S2 0.00084 0.00010 -0.00571
S3 -0.00208 -0.00136 -0.00599
S4 -0.00091 0.00097 0.00307
S5 -0.00078 -0.00056 0.00093
S6 -0.01495 -0.01171 0.03431
S7 -0.00138 -0.00193 -0.00245
S8 0.01270 -0.03750 0.00887
S9 -0.00043 -0.00012 0.00279
S10 0.00071 -0.00028 0.00220
S11 -0.00134 0.00134 0.00250
S12 0.00130 0.00193 0.00310
S13 -0.00037 0.00152 -0.00158
S14 -0.00086 0.00089 -0.00342
S15 0.00133 0.00317 0.00057
S16 -0.00119 -0.00066 -0.00019
S17 -0.00273 -0.00389 0.00089
S18 0.00672 -0.00133 -0.01660
Cu1 0.00034 0.06319 -0.02669
Cu2 0.00011 0.00492 0.00060
Ce1 0.00257 -0.00089 0.00268
Ce2 -0.00115 -0.00232 0.00143
Ce3 -0.00220 -0.00302 -0.00019
Ce4 -0.00090 -0.00294 0.00411

Cu1 moved by 0.00000 0.00000 0.01500
F1 -0.00319 0.00297 -0.00497
F2 0.00278 -0.00235 -0.00477
Si1 -0.00040 0.00004 0.00048
Si2 -0.00125 0.00457 -0.00322
Si3 -0.00152 -0.00031 0.00037
Si4 0.00574 -0.00581 0.00294
Si5 0.00148 0.00366 0.00635
Si6 -0.00628 -0.00954 0.00609
S1 0.00207 0.00063 -0.00179
S2 0.00189 0.00111 -0.00637
S3 -0.00157 0.00001 -0.00608
S4 0.00081 -0.00067 -0.00085
S5 -0.00043 -0.00110 0.00033
S6 -0.01822 -0.03383 0.05868
S7 -0.00158 -0.00142 -0.00218
S8 0.00432 -0.00298 0.00146
S9 -0.00045 -0.00117 0.00383
S10 0.00102 -0.00067 0.00212
S11 -0.00107 0.00071 0.00255
S12 0.00097 0.00138 0.00213
S13 -0.00033 0.00037 -0.00208
S14 0.00016 -0.00033 -0.00196
S15 0.00172 0.00127 0.00014
S16 -0.00157 -0.00168 -0.00080
S17 -0.00447 -0.00344 -0.00122
S18 -0.02278 0.03122 0.05497
Cu1 0.04181 0.01250 -0.11556
Cu2 -0.00040 0.00433 0.00129
Ce1 0.00215 0.00229 0.00316
Ce2 0.00018 -0.00023 -0.00114
Ce3 -0.00056 -0.00107 -0.00028
Ce4 -0.00100 -0.00046 0.00639

Cu1 moved by 0.00000 0.00000 -0.01500
F1 -0.00213 0.00170 -0.00328
F2 0.00262 -0.00229 -0.00352
Si1 -0.00089 0.00065 0.00013
Si2 0.00357 -0.00314 0.00108
Si3 -0.00067 -0.00102 -0.00265
Si4 -0.00463 0.00517 -0.00228
Si5 -0.00017 0.00524 0.00138
Si6 0.00492 0.00049 0.00145
S1 -0.00122 -0.00036 0.00341
S2 0.00220 0.00010 -0.00521
S3 -0.00246 -0.00115 -0.00550
S4 -0.00156 0.00042 0.00245
S5 -0.00099 -0.00109 0.00195
S6 0.01938 0.03435 -0.05876
S7 -0.00095 -0.00219 -0.00193
S8 -0.00291 0.00487 0.00084
S9 -0.00167 -0.00180 0.00193
S10 0.00114 -0.00054 0.00246
S11 -0.00105 0.00041 0.00200
S12 0.00111 0.00151 0.00366
S13 0.00055 -0.00048 -0.00227
S14 -0.00032 0.00032 -0.00235
S15 0.00118 0.00172 -0.00067
S16 -0.00135 -0.00141 0.00035
S17 -0.00299 -0.00344 0.00069
S18 0.03275 -0.02631 -0.05893
Cu1 -0.04292 -0.01621 0.11661
Cu2 0.00015 0.00459 0.00036
Ce1 0.00026 0.00120 0.00547
Ce2 -0.00050 0.00008 -0.00012
Ce3 0.00103 0.00142 -0.00092
Ce4 -0.00146 -0.00284 0.00218

Ce1 moved by 0.01500 0.00000 0.00000
F1 -0.00257 0.00139 -0.00375
F2 0.00185 -0.00093 -0.00259
Si1 -0.00461 -0.00268 0.00083
Si2 0.05277 0.00569 -0.01031
Si3 0.00028 0.00029 -0.00115
Si4 -0.00948 -0.00586 0.01093
Si5 -0.00094 0.00682 -0.00660
Si6 0.00095 0.00082 0.00308
S1 0.00033 -0.00107 0.00060
S2 0.00304 0.00097 -0.00645
S3 -0.00064 -0.00210 -0.00588
S4 0.00501 0.00740 0.00325
S5 -0.00108 -0.00156 0.00147
S6 0.00076 0.00257 -0.00250
S7 -0.00020 -0.00166 -0.00112
S8 0.01236 -0.01364 -0.01151
S9 0.00386 -0.01306 0.00933
S10 0.00165 0.00038 0.00239
S11 0.01010 0.00612 -0.00161
S12 0.00096 0.00034 0.00230
S13 0.00640 0.00129 -0.00827
S14 0.00223 -0.00005 -0.00047
S15 0.00659 -0.00199 0.01320
S16 -0.00188 -0.00161 -0.00096
S17 0.00209 -0.00589 0.00549
S18 0.00217 0.00363 0.00061
Cu1 0.00212 -0.00629 0.00177
Cu2 -0.00080 0.00417 0.00060
Ce1 -0.10511 0.00972 0.00812
Ce2 0.00490 0.00345 0.00062
Ce3 0.00968 0.00554 -0.00222
Ce4 -0.00280 -0.00223 0.00079

Ce1 moved by -0.01500 0.00000 0.00000
F1 -0.00283 0.00326 -0.00451
F2 0.00349 -0.00373 -0.00570
Si1 0.00334 0.00342 -0.00011
Si2 -0.05038 -0.00458 0.00814
Si3 -0.00242 -0.00165 -0.00104
Si4 0.01078 0.00498 -0.01021
Si5 0.00245 0.00214 0.01445
Si6 -0.00221 -0.00977 0.00452
S1 0.00048 0.00136 0.00106
S2 0.00104 0.00031 -0.00513
S3 -0.00354 0.00075 -0.00580
S4 -0.00638 -0.00817 -0.00170
S5 -0.00036 -0.00066 0.00076
S6 0.00172 0.00104 -0.00169
S7 -0.00230 -0.00194 -0.00302
S8 -0.01015 0.01521 0.01303
S9 -0.00703 0.01068 -0.00395
S10 0.00035 -0.00155 0.00228
S11 -0.01196 -0.00465 0.00631
S12 0.00107 0.00254 0.00345
S13 -0.00629 -0.00108 0.00409
S14 -0.00245 0.00001 -0.00388
S15 -0.00253 0.00480 -0.01306
S16 -0.00103 -0.00126 0.00044
S17 -0.00967 -0.00105 -0.00599
S18 0.00525 0.00321 -0.00114
Cu1 -0.00185 -0.00265 -0.00014
Cu2 0.00052 0.00476 0.00105
Ce1 0.10724 -0.00586 0.00072
Ce2 -0.00510 -0.00400 -0.00202
Ce3 -0.00941 -0.00483 0.00105
Ce4 0.00017 -0.00106 0.00775

Ce1 moved by 0.00461 0.01427 0.00000
F1 -0.00306 0.00013 -0.00397
F2 -0.00076 -0.00347 -0.00155
Si1 -0.00457 -0.00982 0.00198
Si2 0.01540 -0.01931 -0.00543
Si3 -0.00132 0.00108 -0.00070
Si4 -0.01176 0.02366 0.01683
Si5 0.00971 0.01963 -0.00726
Si6 0.00083 0.00264 0.00432
S1 0.00094 -0.00189 0.00009
S2 0.00042 -0.00894 -0.00891
S3 -0.00211 0.00026 -0.01010
S4 0.00502 0.01277 0.00227
S5 -0.00030 -0.00349 0.00096
S6 0.00440 -0.00290 -0.00211
S7 -0.00021 -0.00012 -0.00132
S8 -0.00239 0.00986 0.00561
S9 -0.00608 0.00969 0.00209
S10 0.00190 0.00301 0.00095
S11 0.00974 0.02110 -0.00804
S12 0.00050 0.00050 0.00208
S13 -0.00011 0.00698 0.00580
S14 0.00017 0.00351 0.00213
S15 0.00622 0.01251 0.00686
S16 -0.00139 -0.00126 -0.00049
S17 -0.00504 0.00122 -0.00778
S18 0.00260 0.00119 -0.00008
Cu1 0.00181 -0.00293 0.00163
Cu2 -0.00205 0.00630 -0.00038
Ce1 -0.02382 -0.07959 -0.00692
Ce2 0.00181 -0.00544 0.00033
Ce3 0.00571 0.00152 0.00467
Ce4 -0.00222 0.00157 0.00646

Ce1 moved by -0.00461 -0.01427 0.00000
F1 -0.00234 0.00452 -0.00426
F2 0.00617 -0.00121 -0.00673
Si1 0.00336 0.01055 -0.00121
Si2 -0.01344 0.02086 0.00320
Si3 -0.00080 -0.00247 -0.00143
Si4 0.01278 -0.02397 -0.01580
Si5 -0.00843 -0.01065 0.01496
Si6 -0.00212 -0.01159 0.00326
S1 -0.00015 0.00218 0.00154
S2 0.00365 0.01008 -0.00272
S3 -0.00205 -0.00164 -0.00148
S4 -0.00670 -0.01405 -0.00049
S5 -0.00111 0.00130 0.00127
S6 -0.00182 0.00648 -0.00208
S7 -0.00234 -0.00349 -0.00288
S8 0.00381 -0.00763 -0.00339
S9 0.00406 -0.01271 0.00372
S10 0.00004 -0.00418 0.00372
S11 -0.01087 -0.01802 0.01240
S12 0.00153 0.00241 0.00369
S13 0.00022 -0.00684 -0.00986
S14 -0.00042 -0.00351 -0.00649
S15 -0.00323 -0.00960 -0.00735
S16 -0.00154 -0.00156 -0.00007
S17 -0.00244 -0.00853 0.00788
S18 0.00484 0.00564 -0.00042
Cu1 -0.00157 -0.00596 0.00001
Cu2 0.00179 0.00263 0.00203
Ce1 0.02684 0.08203 0.01446
Ce2 -0.00194 0.00487 -0.00166
Ce3 -0.00539 -0.00111 -0.00593
Ce4 -0.00039 -0.00484 0.00213

Ce1 moved by 0.00000 0.00000 0.01500
F1 -0.00246 0.00025 -0.00390
F2 0.00614 -0.00164 -0.00436
Si1 -0.00054 0.00421 0.01227
Si2 -0.00209 0.00095 -0.02843
Si3 -0.00379 -0.00115 0.00306
Si4 0.00683 0.01234 -0.01375
Si5 -0.01636 -0.00193 -0.00337
Si6 -0.00115 0.00654 0.00500
S1 0.00211 -0.00198 -0.00203
S2 0.00451 0.00096 -0.00264
S3 -0.00259 -0.00489 -0.00867
S4 0.00327 -0.00070 0.01098
S5 -0.00097 -0.00010 -0.00310
S6 0.00179 -0.00092 0.00064
S7 0.00006 -0.00384 -0.00459
S8 -0.00871 0.01151 0.01856
S9 0.00304 -0.00443 0.01595
S10 -0.00055 0.00087 -0.00248
S11 -0.00339 -0.00345 0.01188
S12 0.00207 0.00181 -0.00143
S13 -0.00600 0.00927 0.02618
S14 0.00065 0.00131 -0.01384
S15 0.01071 0.00041 0.02181
S16 -0.00154 -0.00025 -0.00254
S17 0.00477 -0.01331 0.02261
S18 0.00371 0.00027 -0.00101
Cu1 -0.00100 -0.00245 -0.00034
Cu2 0.00056 0.00407 0.00292
Ce1 0.00491 -0.01061 -0.06898
Ce2 -0.00211 -0.00258 0.00393
Ce3 -0.00395 0.00436 -0.00495
Ce4 0.00205 -0.00492 0.01463

Ce1 moved by 0.00000 0.00000 -0.01500
F1 -0.00295 0.00443 -0.00437
F2 -0.00072 -0.00302 -0.00388
Si1 -0.00073 -0.00360 -0.01169
Si2 0.00419 0.00054 0.02623
Si3 0.00168 -0.00020 -0.00522
Si4 -0.00544 -0.01301 0.01421
Si5 0.01749 0.01086 0.01094
Si6 -0.00008 -0.01562 0.00264
S1 -0.00131 0.00228 0.00368
S2 -0.00040 0.00030 -0.00889
S3 -0.00161 0.00356 -0.00311
S4 -0.00402 0.00046 -0.00934
S5 -0.00041 -0.00212 0.00536
S6 0.00071 0.00450 -0.00476
S7 -0.00261 0.00026 0.00042
S8 0.01060 -0.00973 -0.01672
S9 -0.00532 0.00153 -0.01025
S10 0.00256 -0.00205 0.00714
S11 0.00137 0.00463 -0.00714
S12 -0.00004 0.00108 0.00723
S13 0.00566 -0.00841 -0.02940
S14 -0.00090 -0.00131 0.00956
S15 -0.00721 0.00250 -0.02200
S16 -0.00137 -0.00262 0.00199
S17 -0.01201 0.00554 -0.02190
S18 0.00372 0.00659 0.00047
Cu1 0.00125 -0.00648 0.00198
Cu2 -0.00085 0.00486 -0.00129
Ce1 -0.00260 0.01439 0.07584
Ce2 0.00197 0.00203 -0.00517
Ce3 0.00411 -0.00391 0.00358
Ce4 -0.00474 0.00176 -0.00610

Ce2 moved by 0.01500 0.00000 0.00000
F1 -0.00289 0.00562 -0.00499
F2 0.00274 -0.00190 -0.00379
Si1 0.04490 0.00574 0.00907
Si2 -0.00796 -0.00668 -0.00237
Si3 -0.00809 -0.00323 -0.01287
Si4 0.00184 0.00070 -0.00014
Si5 0.00212 0.00405 0.00307
Si6 -0.00565 -0.01424 0.00031
S1 0.00068 0.00065 0.00376
S2 0.00215 0.00106 -0.00559
S3 0.00708 -0.00637 0.00072
S4 -0.00002 0.00047 0.00062
S5 -0.00065 -0.00207 0.00295
S6 0.00148 0.00079 -0.00177
S7 0.00889 0.01742 0.01058
S8 0.00814 0.00644 -0.00227
S9 0.00384 0.00093 0.00154
S10 0.00178 -0.00298 -0.01234
S11 -0.00149 0.00070 0.00314
S12 0.00753 0.00251 0.00592
S13 -0.00041 -0.00110 -0.00161
S14 0.01051 -0.01093 -0.01264
S15 0.00329 0.00297 0.00009
S16 0.00610 0.00888 0.00626
S17 -0.00441 -0.00415 0.00063
S18 0.00479 0.00511 0.00002
Cu1 -0.00024 -0.00313 0.00116
Cu2 0.00107 0.00636 0.00163
Ce1 0.00643 0.00200 0.00217
Ce2 -0.09942 -0.01861 -0.00392
Ce3 -0.00225 0.00183 0.00255
Ce4 0.00813 0.00115 0.00815

Ce2 moved by -0.01500 0.00000 0.00000
F1 -0.00253 -0.00095 -0.00327
F2 0.00266 -0.00274 -0.00446
Si1 -0.04638 -0.00533 -0.00860
Si2 0.01007 0.00812 0.00014
Si3 0.00600 0.00170 0.01081
Si4 -0.00063 -0.00140 0.00092
Si5 -0.00087 0.00489 0.00456
Si6 0.00444 0.00516 0.00729
S1 0.00008 -0.00037 -0.00209
S2 0.00195 0.00023 -0.00598
S3 -0.01041 0.00471 -0.01197
S4 -0.00077 -0.00075 0.00102
S5 -0.00071 -0.00009 -0.00068
S6 0.00107 0.00280 -0.00241
S7 -0.01183 -0.02183 -0.01525
S8 -0.00693 -0.00445 0.00482
S9 -0.00573 -0.00381 0.00445
S10 0.00114 0.00178 0.01628
S11 -0.00039 0.00045 0.00152
S12 -0.00567 0.00050 -0.00030
S13 0.00071 0.00116 -0.00265
S14 -0.01249 0.01156 0.00872
S15 -0.00036 -0.00011 -0.00062
S16 -0.00896 -0.01163 -0.00686
S17 -0.00302 -0.00272 -0.00112
S18 0.00264 0.00178 -0.00052
Cu1 0.00048 -0.00582 0.00048
Cu2 -0.00135 0.00257 0.00005
Ce1 -0.00385 0.00121 0.00645
Ce2 0.10005 0.01901 0.00313
Ce3 0.00231 -0.00136 -0.00410
Ce4 -0.01072 -0.00427 0.00028

Ce2 moved by 0.00461 0.01427 0.00000
F1 -0.00129 -0.00065 -0.00463
F2 0.00329 -0.00321 -0.00451
Si1 0.02175 -0.02027 -0.00098
Si2 -0.01001 -0.01039 -0.00847
Si3 -0.01171 0.01600 -0.02488
Si4 0.00014 -0.00002 0.00016
Si5 0.00186 0.00814 0.00297
Si6 -0.00441 0.00489 0.00408
S1 0.00388 -0.00624 0.00218
S2 0.00162 -0.00112 -0.00530
S3 -0.00812 0.00603 -0.00711
S4 -0.00002 0.00054 0.00133
S5 -0.00158 -0.00441 0.00659
S6 0.00107 0.00077 -0.00154
S7 0.01456 0.02861 0.01512
S8 0.00700 0.01396 -0.00139
S9 0.00259 0.00756 0.00447
S10 -0.00131 0.00993 -0.00357
S11 -0.00049 0.00122 0.00270
S12 0.00366 0.00404 0.00804
S13 -0.00003 0.00038 -0.00150
S14 -0.00668 0.01087 -0.00273
S15 0.00371 0.00508 0.00194
S16 0.01516 0.04940 0.01393
S17 -0.00431 -0.00520 -0.00010
S18 0.00373 0.00058 -0.00071
Cu1 0.00015 -0.00222 0.00078
Cu2 0.00047 0.00835 0.00227
Ce1 0.00621 -0.00458 0.00155
Ce2 -0.04863 -0.11749 0.00055
Ce3 0.00093 0.00062 -0.00283
Ce4 0.00684 -0.00117 0.00160

Ce2 moved by -0.00461 -0.01427 0.00000
F1 -0.00406 0.00520 -0.00365
F2 0.00211 -0.00145 -0.00374
Si1 -0.02340 0.02114 0.00164
Si2 0.01220 0.01182 0.00624
Si3 0.00930 -0.01724 0.02219
Si4 0.00112 -0.00072 0.00057
Si5 -0.00063 0.00082 0.00466
Si6 0.00321 -0.01363 0.00362
S1 -0.00301 0.00644 -0.00048
S2 0.00248 0.00242 -0.00626
S3 0.00429 -0.00734 -0.00445
S4 -0.00078 -0.00084 0.00033
S5 0.00021 0.00221 -0.00424
S6 0.00146 0.00282 -0.00262
S7 -0.01838 -0.03360 -0.02028
S8 -0.00605 -0.01226 0.00431
S9 -0.00462 -0.01043 0.00158
S10 0.00359 -0.01111 0.00812
S11 -0.00145 -0.00003 0.00196
S12 -0.00164 -0.00100 -0.00232
S13 0.00030 -0.00032 -0.00278
S14 0.00657 -0.01095 -0.00165
S15 -0.00081 -0.00220 -0.00248
S16 -0.01694 -0.04930 -0.01414
S17 -0.00308 -0.00167 -0.00039
S18 0.00363 0.00631 0.00018
Cu1 0.00010 -0.00670 0.00088
Cu2 -0.00075 0.00057 -0.00059
Ce1 -0.00359 0.00781 0.00695
Ce2 0.04867 0.11565 -0.00135
Ce3 -0.00080 -0.00018 0.00137
Ce4 -0.00926 -0.00225 0.00682

Ce2 moved by 0.00000 0.00000 0.01500
F1 -0.00245 0.00336 -0.00295
F2 0.00394 -0.00287 -0.00677
Si1 0.00264 -0.00178 -0.02298
Si2 0.00019 -0.00764 0.01585
Si3 -0.00924 -0.01553 -0.00642
Si4 0.00236 0.00034 0.00383
Si5 -0.00072 0.00463 0.00982
Si6 -0.00087 -0.00673 -0.00052
S1 -0.00024 0.00273 0.00410
S2 0.00208 0.00155 -0.00816
S3 0.00219 -0.00543 0.00510
S4 -0.00227 0.00333 -0.00294
S5 0.00107 0.00056 0.00076
S6 0.00034 0.00257 -0.00359
S7 0.00991 0.01349 0.01501
S8 -0.00292 -0.00541 0.00834
S9 0.00020 0.00344 0.00497
S10 -0.00821 0.00046 0.02579
S11 -0.00072 -0.00028 0.00117
S12 0.00317 0.00598 0.01011
S13 -0.00082 -0.00121 -0.00698
S14 -0.00260 0.00220 0.01038
S15 0.00280 -0.00009 -0.00557
S16 0.00195 0.00259 0.00702
S17 -0.00374 -0.00284 -0.00269
S18 0.00412 0.00493 0.00150
Cu1 0.00134 -0.00716 0.00030
Cu2 0.00049 0.00488 0.00116
Ce1 0.00262 0.00211 0.00893
Ce2 -0.00336 0.00151 -0.07631
Ce3 -0.00352 0.00387 0.01156
Ce4 0.00029 -0.00757 0.00017

Ce2 moved by 0.00000 0.00000 -0.01500
F1 -0.00296 0.00128 -0.00528
F2 0.00146 -0.00177 -0.00148
Si1 -0.00382 0.00258 0.02387
Si2 0.00188 0.00887 -0.01766
Si3 0.00728 0.01422 0.00464
Si4 -0.00111 -0.00106 -0.00298
Si5 0.00195 0.00431 -0.00217
Si6 -0.00030 -0.00223 0.00817
S1 0.00102 -0.00247 -0.00251
S2 0.00205 -0.00019 -0.00339
S3 -0.00623 0.00393 -0.01662
S4 0.00142 -0.00357 0.00454
S5 -0.00246 -0.00283 0.00141
S6 0.00220 0.00102 -0.00065
S7 -0.01280 -0.01738 -0.01926
S8 0.00393 0.00727 -0.00556
S9 -0.00187 -0.00605 0.00166
S10 0.01076 -0.00155 -0.02163
S11 -0.00104 0.00143 0.00358
S12 -0.00152 -0.00270 -0.00518
S13 0.00113 0.00130 0.00271
S14 0.00218 -0.00234 -0.01473
S15 0.00014 0.00282 0.00494
S16 -0.00490 -0.00535 -0.00780
S17 -0.00366 -0.00399 0.00215
S18 0.00329 0.00191 -0.00204
Cu1 -0.00109 -0.00182 0.00131
Cu2 -0.00074 0.00407 0.00050
Ce1 0.00013 0.00103 -0.00034
Ce2 0.00337 -0.00208 0.07437
Ce3 0.00344 -0.00308 -0.01307
Ce4 -0.00310 0.00443 0.00852
```

### The stretched cell

Its vectors, as rows in Å, are:

```
 7.1183  -0.0010  -0.0011
 2.9579   9.2227  -0.0008
 0.0017   0.0004  11.0078
```

It returned this stress in GPa, positive in tension:

```
0.4224  0.0031  0.0000
0.0031  0.4282  0.0000
0.0000  0.0000  0.4245
```

So its pressure is -0.4247 GPa from the relaxed cell's -0.0003, at a volume +1.20% from it. The largest force left on an atom is 6.1 meV/Å. Its displaced cells returned these forces in eV/Å, with the shifts in Å:

```
at rest
F1 -0.00286 0.00228 -0.00399
F2 0.00285 -0.00228 -0.00400
Si1 -0.00061 0.00040 0.00066
Si2 0.00083 0.00069 -0.00124
Si3 -0.00083 -0.00068 -0.00123
Si4 0.00061 -0.00039 0.00065
Si5 0.00053 0.00456 0.00400
Si6 -0.00052 -0.00456 0.00400
S1 0.00023 0.00009 0.00074
S2 0.00134 -0.00029 -0.00501
S3 -0.00136 0.00028 -0.00501
S4 -0.00023 -0.00009 0.00074
S5 -0.00073 -0.00100 0.00137
S6 0.00133 0.00181 -0.00200
S7 -0.00133 -0.00181 -0.00201
S8 0.00073 0.00100 0.00137
S9 -0.00053 -0.00128 0.00309
S10 0.00083 -0.00042 0.00241
S11 -0.00086 0.00043 0.00240
S12 0.00054 0.00129 0.00309
S13 0.00026 0.00014 -0.00221
S14 -0.00027 -0.00015 -0.00220
S15 0.00152 0.00157 -0.00003
S16 -0.00152 -0.00154 -0.00005
S17 -0.00372 -0.00351 -0.00033
S18 0.00372 0.00351 -0.00033
Cu1 0.00010 -0.00443 0.00077
Cu2 -0.00010 0.00443 0.00078
Ce1 0.00030 0.00173 0.00340
Ce2 0.00012 0.00034 -0.00159
Ce3 -0.00009 -0.00038 -0.00158
Ce4 -0.00031 -0.00172 0.00341

F1 moved by 0.01500 0.00000 0.00000
F1 -0.25789 0.11556 -0.19144
F2 0.00277 -0.00224 -0.00381
Si1 0.00193 0.00023 -0.00151
Si2 0.00076 0.00063 -0.00180
Si3 0.00142 -0.00214 0.00078
Si4 0.00003 0.00006 0.00024
Si5 0.00069 0.00439 0.00347
Si6 0.23456 -0.10147 0.17955
S1 -0.00219 0.00024 0.00174
S2 0.00169 -0.00020 -0.00452
S3 -0.00268 -0.00814 0.00013
S4 0.00002 -0.00014 0.00059
S5 -0.00069 -0.00061 0.00152
S6 0.00248 0.00097 -0.00151
S7 -0.00129 -0.00137 -0.00209
S8 0.00139 0.00127 0.00146
S9 -0.00014 -0.00120 0.00297
S10 0.00150 -0.00132 0.00326
S11 -0.00090 0.00095 0.00199
S12 0.00007 0.00142 0.00327
S13 0.00018 -0.00009 -0.00171
S14 -0.00101 -0.00040 -0.00207
S15 0.00145 0.00170 0.00013
S16 0.00281 -0.00552 -0.00506
S17 -0.00382 -0.00352 -0.00011
S18 0.02066 0.00276 0.01370
Cu1 -0.00279 -0.00452 0.00053
Cu2 -0.00003 0.00449 0.00071
Ce1 0.00045 0.00131 0.00360
Ce2 -0.00018 0.00180 -0.00133
Ce3 -0.00010 0.00017 -0.00273
Ce4 -0.00117 -0.00507 0.00009

F1 moved by -0.01500 0.00000 0.00000
F1 0.26436 -0.11906 0.19857
F2 0.00296 -0.00233 -0.00420
Si1 -0.00310 0.00058 0.00277
Si2 0.00090 0.00075 -0.00071
Si3 -0.00302 0.00072 -0.00323
Si4 0.00115 -0.00081 0.00104
Si5 0.00036 0.00474 0.00450
Si6 -0.24740 0.10057 -0.18644
S1 0.00277 -0.00004 -0.00012
S2 0.00101 -0.00039 -0.00546
S3 0.00015 0.00860 -0.01012
S4 -0.00051 -0.00003 0.00092
S5 -0.00077 -0.00137 0.00120
S6 0.00021 0.00265 -0.00248
S7 -0.00139 -0.00226 -0.00194
S8 0.00009 0.00076 0.00128
S9 -0.00093 -0.00137 0.00319
S10 0.00017 0.00043 0.00156
S11 -0.00081 -0.00008 0.00279
S12 0.00102 0.00116 0.00290
S13 0.00034 0.00036 -0.00270
S14 0.00047 0.00011 -0.00232
S15 0.00159 0.00143 -0.00020
S16 -0.00589 0.00237 0.00490
S17 -0.00359 -0.00347 -0.00056
S18 -0.01388 0.00422 -0.01469
Cu1 0.00288 -0.00439 0.00093
Cu2 -0.00015 0.00438 0.00082
Ce1 0.00018 0.00208 0.00322
Ce2 0.00039 -0.00111 -0.00180
Ce3 -0.00007 -0.00090 -0.00037
Ce4 0.00050 0.00170 0.00677

F1 moved by 0.00458 0.01428 0.00000
F1 0.02823 -0.05900 0.02654
F2 0.00287 -0.00244 -0.00378
Si1 -0.00628 -0.00309 0.00552
Si2 0.00113 0.00052 -0.00228
Si3 -0.00214 -0.00045 -0.00335
Si4 -0.00020 0.00009 0.00157
Si5 0.00024 0.00519 0.00331
Si6 -0.02511 0.03726 -0.02657
S1 -0.00037 -0.00323 0.00289
S2 0.00127 -0.00055 -0.00512
S3 -0.01539 0.02561 -0.01576
S4 -0.00016 0.00008 0.00103
S5 -0.00069 -0.00103 0.00182
S6 0.00152 0.00186 -0.00209
S7 -0.00013 -0.00163 -0.00259
S8 0.00086 0.00116 0.00191
S9 -0.00075 -0.00043 0.00428
S10 0.00098 0.00191 0.00023
S11 0.00063 0.00182 0.00075
S12 0.00067 0.00179 0.00320
S13 0.00078 0.00062 -0.00253
S14 0.00015 0.00134 -0.00234
S15 0.00134 0.00201 0.00031
S16 -0.00510 0.00329 0.00430
S17 -0.00367 -0.00379 -0.00010
S18 0.01540 -0.00069 0.00567
Cu1 0.00010 -0.00385 0.00132
Cu2 0.00002 0.00472 0.00079
Ce1 -0.00048 -0.00008 0.00169
Ce2 0.00325 -0.00327 -0.00070
Ce3 0.00026 -0.00122 -0.00151
Ce4 0.00074 -0.00453 0.00163

F1 moved by -0.00458 -0.01428 0.00000
F1 -0.03557 0.06498 -0.03635
F2 0.00285 -0.00213 -0.00422
Si1 0.00504 0.00388 -0.00417
Si2 0.00053 0.00087 -0.00022
Si3 0.00054 -0.00097 0.00088
Si4 0.00144 -0.00089 -0.00029
Si5 0.00082 0.00393 0.00468
Si6 0.02594 -0.04831 0.03635
S1 0.00088 0.00344 -0.00132
S2 0.00143 -0.00003 -0.00489
S3 0.01234 -0.02452 0.00561
S4 -0.00031 -0.00026 0.00044
S5 -0.00078 -0.00095 0.00094
S6 0.00115 0.00177 -0.00191
S7 -0.00253 -0.00200 -0.00144
S8 0.00062 0.00085 0.00084
S9 -0.00031 -0.00212 0.00190
S10 0.00067 -0.00275 0.00458
S11 -0.00237 -0.00100 0.00411
S12 0.00040 0.00079 0.00298
S13 -0.00028 -0.00034 -0.00186
S14 -0.00069 -0.00162 -0.00207
S15 0.00171 0.00112 -0.00036
S16 0.00214 -0.00635 -0.00444
S17 -0.00374 -0.00323 -0.00054
S18 -0.00807 0.00775 -0.00624
Cu1 0.00008 -0.00502 0.00021
Cu2 -0.00021 0.00415 0.00075
Ce1 0.00107 0.00355 0.00510
Ce2 -0.00297 0.00394 -0.00248
Ce3 -0.00046 0.00045 -0.00168
Ce4 -0.00136 0.00103 0.00516

F1 moved by 0.00000 0.00000 0.01500
F1 -0.19167 0.09499 -0.20447
F2 0.00267 -0.00245 -0.00293
Si1 -0.00078 0.00137 0.00070
Si2 0.00157 -0.00064 -0.00076
Si3 0.00440 -0.00619 -0.00268
Si4 -0.00005 -0.00155 -0.00188
Si5 0.00031 0.00568 0.00095
Si6 0.17780 -0.09218 0.19133
S1 0.00818 0.00121 0.01680
S2 0.00278 0.00066 -0.00238
S3 0.00348 -0.00439 -0.00641
S4 -0.00087 0.00084 0.00105
S5 -0.00156 -0.00056 0.00222
S6 0.00230 0.00087 -0.00107
S7 -0.00156 -0.00236 -0.00210
S8 0.00126 0.00141 0.00114
S9 -0.00012 -0.00119 0.00223
S10 0.00079 0.00005 0.00226
S11 -0.00260 -0.00069 0.00448
S12 0.00019 0.00243 0.00380
S13 -0.00035 0.00011 -0.00102
S14 -0.00054 -0.00005 -0.00269
S15 0.00115 0.00203 0.00034
S16 -0.00562 0.00398 0.00159
S17 -0.00371 -0.00398 0.00071
S18 0.00559 0.00226 -0.00372
Cu1 -0.00121 -0.00472 0.00008
Cu2 0.00059 0.00500 0.00011
Ce1 0.00066 0.00169 0.00346
Ce2 -0.00075 0.00017 -0.00043
Ce3 -0.00039 0.00008 -0.00410
Ce4 -0.00195 -0.00386 0.00339

F1 moved by 0.00000 0.00000 -0.01500
F1 0.19833 -0.09616 0.20298
F2 0.00305 -0.00211 -0.00506
Si1 -0.00038 -0.00056 0.00055
Si2 0.00014 0.00200 -0.00169
Si3 -0.00614 0.00489 0.00016
Si4 0.00129 0.00079 0.00315
Si5 0.00074 0.00343 0.00703
Si6 -0.19114 0.08901 -0.18946
S1 -0.00796 -0.00103 -0.01598
S2 -0.00009 -0.00125 -0.00764
S3 -0.00615 0.00475 -0.00343
S4 0.00036 -0.00098 0.00045
S5 0.00012 -0.00144 0.00053
S6 0.00037 0.00275 -0.00292
S7 -0.00111 -0.00128 -0.00191
S8 0.00021 0.00059 0.00157
S9 -0.00096 -0.00138 0.00393
S10 0.00086 -0.00094 0.00258
S11 0.00087 0.00152 0.00032
S12 0.00090 0.00013 0.00240
S13 0.00086 0.00016 -0.00338
S14 -0.00001 -0.00025 -0.00172
S15 0.00189 0.00111 -0.00041
S16 0.00265 -0.00711 -0.00166
S17 -0.00371 -0.00301 -0.00138
S18 0.00197 0.00475 0.00324
Cu1 0.00135 -0.00415 0.00145
Cu2 -0.00079 0.00386 0.00143
Ce1 -0.00006 0.00173 0.00337
Ce2 0.00096 0.00051 -0.00272
Ce3 0.00019 -0.00081 0.00094
Ce4 0.00138 0.00047 0.00335

Si1 moved by 0.01500 0.00000 0.00000
F1 -0.00035 -0.00445 -0.00420
F2 0.00231 -0.00296 -0.00333
Si1 -0.32000 0.05245 -0.03052
Si2 0.00468 0.00086 -0.00144
Si3 -0.00219 -0.00113 0.00330
Si4 -0.00125 -0.00242 0.00109
Si5 -0.00318 0.00547 0.00366
Si6 0.00194 0.02260 0.01564
S1 0.00453 -0.00108 -0.00236
S2 0.00165 -0.00062 -0.00506
S3 0.03706 0.01325 -0.04696
S4 0.00072 -0.00079 0.00325
S5 -0.00010 0.00259 0.00182
S6 0.00104 0.00235 -0.00206
S7 0.11747 -0.07943 -0.04063
S8 -0.00009 0.00014 0.00188
S9 -0.00181 -0.00030 0.00352
S10 0.09475 -0.02747 0.08551
S11 -0.00004 0.00012 0.00049
S12 0.00031 -0.00069 0.00200
S13 0.00052 0.00198 -0.00367
S14 0.03751 0.03311 0.02578
S15 0.00096 0.00130 -0.00073
S16 -0.00329 -0.00040 0.00003
S17 -0.00148 -0.00202 -0.00048
S18 -0.00003 -0.00196 -0.00198
Cu1 0.00038 -0.00469 0.00097
Cu2 -0.00483 -0.00211 -0.00466
Ce1 -0.00320 -0.00064 0.00362
Ce2 0.04548 0.00938 0.00168
Ce3 0.00118 -0.00131 -0.00316
Ce4 -0.01065 -0.01113 -0.00295

Si1 moved by -0.01500 0.00000 0.00000
F1 -0.00536 0.00905 -0.00379
F2 0.00342 -0.00160 -0.00466
Si1 0.31755 -0.04748 0.03693
Si2 -0.00299 0.00052 -0.00107
Si3 0.00053 -0.00025 -0.00574
Si4 0.00251 0.00165 0.00018
Si5 0.00417 0.00362 0.00432
Si6 -0.00311 -0.03165 -0.00759
S1 -0.00401 0.00130 0.00382
S2 0.00106 0.00005 -0.00495
S3 -0.04097 -0.01413 0.03892
S4 -0.00116 0.00060 -0.00177
S5 -0.00135 -0.00458 0.00093
S6 0.00162 0.00127 -0.00193
S7 -0.11401 0.07034 0.03392
S8 0.00153 0.00185 0.00085
S9 0.00074 -0.00227 0.00265
S10 -0.09671 0.02894 -0.08559
S11 -0.00170 0.00074 0.00432
S12 0.00076 0.00325 0.00416
S13 -0.00003 -0.00172 -0.00070
S14 -0.03829 -0.03300 -0.02989
S15 0.00208 0.00183 0.00067
S16 0.00026 -0.00269 -0.00014
S17 -0.00590 -0.00495 -0.00013
S18 0.00742 0.00890 0.00128
Cu1 -0.00019 -0.00416 0.00057
Cu2 0.00467 0.01093 0.00617
Ce1 0.00384 0.00412 0.00313
Ce2 -0.04507 -0.00859 -0.00471
Ce3 -0.00136 0.00054 0.00003
Ce4 0.01008 0.00757 0.00987

Si1 moved by 0.00458 0.01428 0.00000
F1 -0.00225 -0.00323 -0.00315
F2 0.00311 -0.00213 -0.00268
Si1 -0.05150 -0.24916 -0.03725
Si2 0.00301 -0.00235 -0.00288
Si3 -0.00395 0.00593 -0.00099
Si4 -0.00190 0.00118 0.00212
Si5 -0.00099 0.00706 0.00147
Si6 0.00831 0.02516 0.00514
S1 0.00248 -0.00614 -0.00162
S2 0.00104 -0.00284 -0.00574
S3 0.02343 0.03326 -0.03910
S4 0.00012 -0.00037 0.00250
S5 0.00073 -0.00117 0.00219
S6 0.00158 0.00131 -0.00196
S7 -0.03011 0.05096 0.01726
S8 -0.00156 0.00436 0.00174
S9 -0.00100 0.00244 0.00417
S10 0.00233 0.02672 -0.00814
S11 0.00013 -0.00090 -0.00045
S12 -0.00143 -0.00157 0.00465
S13 0.00079 0.00068 -0.00254
S14 0.04188 0.11930 0.06998
S15 0.00148 0.00285 0.00040
S16 -0.00124 -0.00223 0.00149
S17 -0.00358 -0.00349 -0.00071
S18 0.00066 -0.00234 -0.00199
Cu1 0.00011 -0.00447 0.00053
Cu2 -0.00023 0.00797 0.00414
Ce1 -0.00331 -0.00766 0.00718
Ce2 0.01918 -0.01980 -0.00283
Ce3 0.00125 -0.00057 -0.00284
Ce4 -0.00856 0.02124 -0.01007

Si1 moved by -0.00458 -0.01428 0.00000
F1 -0.00345 0.00776 -0.00486
F2 0.00261 -0.00243 -0.00531
Si1 0.04830 0.24446 0.02941
Si2 -0.00135 0.00370 0.00039
Si3 0.00236 -0.00730 -0.00146
Si4 0.00312 -0.00196 -0.00081
Si5 0.00204 0.00208 0.00652
Si6 -0.00955 -0.03423 0.00317
S1 -0.00205 0.00631 0.00308
S2 0.00166 0.00226 -0.00429
S3 -0.02812 -0.03419 0.03150
S4 -0.00057 0.00020 -0.00103
S5 -0.00220 -0.00083 0.00057
S6 0.00107 0.00231 -0.00204
S7 0.02799 -0.05420 -0.02133
S8 0.00298 -0.00229 0.00098
S9 -0.00002 -0.00500 0.00197
S10 0.00010 -0.02808 0.01392
S11 -0.00184 0.00173 0.00524
S12 0.00243 0.00412 0.00156
S13 -0.00028 -0.00040 -0.00187
S14 -0.03953 -0.11266 -0.06865
S15 0.00157 0.00029 -0.00046
S16 -0.00181 -0.00083 -0.00157
S17 -0.00384 -0.00354 0.00005
S18 0.00673 0.00927 0.00129
Cu1 0.00010 -0.00439 0.00100
Cu2 0.00009 0.00095 -0.00257
Ce1 0.00390 0.01109 -0.00028
Ce2 -0.01882 0.02033 -0.00042
Ce3 -0.00144 -0.00020 -0.00035
Ce4 0.00781 -0.02431 0.01672

Si1 moved by 0.00000 0.00000 0.01500
F1 -0.00500 0.00804 -0.00393
F2 0.00327 -0.00337 -0.00651
Si1 -0.03130 -0.02524 -0.26258
Si2 0.00056 0.00192 0.00345
Si3 0.00127 -0.00415 -0.00328
Si4 0.00017 -0.00178 0.00277
Si5 0.00176 0.00607 0.00886
Si6 0.00412 -0.03152 -0.00837
S1 -0.00097 0.00391 0.00452
S2 0.00112 -0.00020 -0.00571
S3 -0.04191 -0.02088 0.06112
S4 -0.00155 0.00079 -0.00118
S5 0.00007 0.00060 0.00141
S6 0.00115 0.00252 -0.00274
S7 -0.03023 0.02958 0.03458
S8 0.00095 -0.00080 0.00054
S9 0.00060 -0.00224 0.00147
S10 0.07549 -0.02896 0.11316
S11 -0.00034 0.00066 0.00233
S12 -0.00202 0.00458 0.00667
S13 0.00065 0.00016 -0.00419
S14 0.02338 0.06357 0.06988
S15 0.00165 0.00118 -0.00160
S16 -0.00324 0.00246 0.00364
S17 -0.00448 -0.00319 -0.00304
S18 0.00801 0.01080 0.00395
Cu1 0.00010 -0.00493 0.00101
Cu2 -0.00233 0.00680 0.00329
Ce1 0.00074 0.00299 0.01441
Ce2 0.00910 -0.00385 -0.02459
Ce3 0.00051 -0.00042 0.00173
Ce4 -0.01129 -0.01510 -0.01106

Si1 moved by 0.00000 0.00000 -0.01500
F1 -0.00072 -0.00348 -0.00408
F2 0.00247 -0.00119 -0.00148
Si1 0.03639 0.02300 0.26332
Si2 0.00116 -0.00053 -0.00592
Si3 -0.00295 0.00280 0.00082
Si4 0.00108 0.00101 -0.00148
Si5 -0.00076 0.00304 -0.00089
Si6 -0.00512 0.02241 0.01644
S1 0.00143 -0.00375 -0.00304
S2 0.00158 -0.00039 -0.00431
S3 0.03652 0.01936 -0.06887
S4 0.00109 -0.00096 0.00268
S5 -0.00152 -0.00260 0.00132
S6 0.00151 0.00111 -0.00127
S7 0.02766 -0.03333 -0.03809
S8 0.00048 0.00276 0.00217
S9 -0.00166 -0.00032 0.00471
S10 -0.07879 0.03045 -0.11187
S11 -0.00137 0.00019 0.00246
S12 0.00305 -0.00201 -0.00047
S13 -0.00014 0.00010 -0.00020
S14 -0.02262 -0.06081 -0.07316
S15 0.00139 0.00195 0.00154
S16 0.00024 -0.00556 -0.00375
S17 -0.00292 -0.00382 0.00237
S18 -0.00063 -0.00376 -0.00463
Cu1 0.00009 -0.00394 0.00052
Cu2 0.00214 0.00207 -0.00171
Ce1 -0.00016 0.00047 -0.00757
Ce2 -0.00895 0.00448 0.02136
Ce3 -0.00071 -0.00035 -0.00489
Ce4 0.01072 0.01160 0.01797

Si2 moved by 0.01500 0.00000 0.00000
F1 -0.00294 0.00263 -0.00329
F2 0.00507 -0.00440 -0.00927
Si1 0.00323 0.00146 0.00035
Si2 -0.28625 -0.02406 0.03079
Si3 -0.00326 -0.00190 -0.00171
Si4 -0.00074 -0.00327 -0.00148
Si5 0.00793 0.00318 0.03535
Si6 -0.00320 -0.00757 0.00217
S1 0.00073 0.00105 0.00072
S2 0.00091 0.00557 -0.00955
S3 -0.00140 0.00014 -0.00488
S4 0.05247 -0.05365 -0.00794
S5 -0.00075 -0.00052 0.00150
S6 0.00495 0.00230 -0.00410
S7 -0.00284 -0.00182 -0.00409
S8 0.08265 0.03935 0.06573
S9 0.05950 0.06210 -0.02753
S10 0.00075 -0.00106 0.00265
S11 -0.00222 0.00247 0.00248
S12 0.00043 0.00399 0.00354
S13 0.00012 -0.00012 -0.00246
S14 -0.00194 0.00112 -0.00352
S15 0.05987 -0.00952 -0.07244
S16 -0.00047 -0.00121 0.00169
S17 -0.00873 -0.00412 -0.00404
S18 0.00694 0.00224 -0.00072
Cu1 -0.00716 0.00053 -0.00185
Cu2 0.00007 0.00478 0.00131
Ce1 0.05089 0.00019 -0.00002
Ce2 -0.00863 -0.00844 -0.00194
Ce3 -0.00710 -0.00903 0.00663
Ce4 0.00110 -0.00240 0.00598

Si2 moved by -0.01500 0.00000 0.00000
F1 -0.00279 0.00191 -0.00472
F2 0.00063 -0.00014 0.00127
Si1 -0.00443 -0.00066 0.00098
Si2 0.28810 0.02806 -0.03106
Si3 0.00161 0.00052 -0.00076
Si4 0.00197 0.00248 0.00277
Si5 -0.00677 0.00588 -0.02743
Si6 0.00221 -0.00153 0.00584
S1 -0.00029 -0.00087 0.00078
S2 0.00176 -0.00616 -0.00047
S3 -0.00134 0.00041 -0.00514
S4 -0.05075 0.05010 0.00993
S5 -0.00070 -0.00147 0.00125
S6 -0.00226 0.00138 0.00010
S7 0.00017 -0.00180 0.00006
S8 -0.08379 -0.03949 -0.06674
S9 -0.05993 -0.06236 0.03256
S10 0.00090 0.00023 0.00218
S11 0.00055 -0.00164 0.00232
S12 0.00065 -0.00141 0.00265
S13 0.00039 0.00040 -0.00195
S14 0.00141 -0.00142 -0.00088
S15 -0.05702 0.01315 0.07460
S16 -0.00259 -0.00188 -0.00177
S17 0.00134 -0.00285 0.00341
S18 0.00044 0.00483 0.00010
Cu1 0.00735 -0.00940 0.00338
Cu2 -0.00026 0.00408 0.00024
Ce1 -0.05064 0.00343 0.00681
Ce2 0.00891 0.00915 -0.00122
Ce3 0.00687 0.00815 -0.00985
Ce4 -0.00171 -0.00107 0.00081

Si2 moved by 0.00458 0.01428 0.00000
F1 -0.00295 0.00223 -0.00504
F2 0.00219 -0.00224 -0.00032
Si1 0.00072 -0.00239 0.00171
Si2 -0.11478 -0.26623 -0.01235
Si3 -0.00277 -0.00005 -0.00274
Si4 -0.00018 0.00550 0.00330
Si5 -0.00160 0.01352 -0.01572
Si6 -0.00226 -0.00569 0.00672
S1 0.00109 0.00002 0.00061
S2 0.00196 -0.00395 -0.00466
S3 -0.00118 0.00329 -0.00608
S4 -0.03203 0.05091 0.00030
S5 -0.00146 -0.00191 0.00160
S6 0.00129 -0.00266 -0.00269
S7 -0.00060 -0.00086 -0.00282
S8 0.06131 0.05400 0.05900
S9 0.07439 0.13800 -0.05555
S10 0.00038 0.00037 0.00235
S11 -0.00012 -0.00038 -0.00020
S12 0.00122 0.00180 0.00360
S13 -0.00185 -0.00212 -0.00453
S14 -0.00266 0.00304 -0.00301
S15 0.00474 0.02513 0.01246
S16 -0.00092 -0.00179 0.00224
S17 0.00220 -0.00289 0.00548
S18 0.00385 0.00233 -0.00108
Cu1 0.00267 0.00484 0.00352
Cu2 -0.00002 0.00560 0.00049
Ce1 0.02042 -0.02048 0.00272
Ce2 -0.00951 -0.01103 -0.00893
Ce3 -0.00450 0.01444 0.01500
Ce4 0.00098 -0.00038 0.00467

Si2 moved by -0.00458 -0.01428 0.00000
F1 -0.00278 0.00232 -0.00296
F2 0.00354 -0.00233 -0.00765
Si1 -0.00193 0.00313 -0.00042
Si2 0.11044 0.26097 0.01835
Si3 0.00105 -0.00131 0.00026
Si4 0.00148 -0.00626 -0.00200
Si5 0.00263 -0.00445 0.02352
Si6 0.00127 -0.00344 0.00128
S1 -0.00061 0.00017 0.00090
S2 0.00072 0.00330 -0.00532
S3 -0.00157 -0.00266 -0.00390
S4 0.03335 -0.05239 0.00157
S5 0.00000 -0.00008 0.00111
S6 0.00134 0.00626 -0.00131
S7 -0.00204 -0.00276 -0.00121
S8 -0.06217 -0.05241 -0.05906
S9 -0.06962 -0.13186 0.05669
S10 0.00131 -0.00125 0.00245
S11 -0.00161 0.00128 0.00495
S12 -0.00009 0.00079 0.00259
S13 0.00230 0.00240 0.00009
S14 0.00215 -0.00334 -0.00133
S15 -0.00113 -0.02240 -0.01377
S16 -0.00210 -0.00130 -0.00232
S17 -0.00958 -0.00403 -0.00618
S18 0.00356 0.00461 0.00036
Cu1 -0.00245 -0.01362 -0.00194
Cu2 -0.00016 0.00327 0.00106
Ce1 -0.01961 0.02379 0.00412
Ce2 0.00969 0.01159 0.00579
Ce3 0.00424 -0.01500 -0.01779
Ce4 -0.00163 -0.00298 0.00215

Si2 moved by 0.00000 0.00000 0.01500
F1 -0.00342 0.00138 -0.00354
F2 0.00084 0.00059 -0.00538
Si1 -0.00079 -0.00126 0.00533
Si2 0.03685 -0.02672 -0.33733
Si3 -0.00037 0.00074 0.00150
Si4 -0.00389 0.00083 -0.00142
Si5 0.01053 -0.00603 0.00145
Si6 -0.00115 -0.00168 0.00459
S1 0.00118 -0.00114 -0.00118
S2 0.00269 0.00038 -0.00378
S3 -0.00268 0.00055 -0.00656
S4 -0.00565 -0.00205 0.02394
S5 -0.00138 -0.00111 -0.00111
S6 0.00222 0.00114 0.00057
S7 -0.00080 -0.00258 -0.00314
S8 0.06268 0.04162 0.09666
S9 -0.02659 -0.04995 0.05481
S10 0.00113 0.00012 0.00071
S11 0.00234 -0.00191 0.00589
S12 0.00061 0.00083 -0.00029
S13 0.00211 -0.00174 0.00212
S14 -0.00183 0.00155 -0.00510
S15 -0.07105 0.03029 0.17946
S16 -0.00161 -0.00050 -0.00142
S17 -0.00248 -0.00354 0.00263
S18 0.00527 0.00143 -0.00085
Cu1 -0.00506 0.00301 -0.00145
Cu2 -0.00065 0.00409 0.00223
Ce1 -0.00969 0.00015 -0.02379
Ce2 -0.00095 -0.00652 0.01437
Ce3 0.01189 0.02011 -0.00719
Ce4 -0.00031 -0.00212 0.00729

Si2 moved by 0.00000 0.00000 -0.01500
F1 -0.00232 0.00318 -0.00447
F2 0.00485 -0.00512 -0.00255
Si1 -0.00042 0.00206 -0.00406
Si2 -0.02491 0.02565 0.32826
Si3 -0.00134 -0.00211 -0.00394
Si4 0.00514 -0.00157 0.00267
Si5 -0.00943 0.01505 0.00628
Si6 0.00015 -0.00748 0.00338
S1 -0.00067 0.00133 0.00269
S2 0.00001 -0.00101 -0.00618
S3 -0.00007 -0.00002 -0.00343
S4 0.00465 0.00242 -0.02235
S5 -0.00007 -0.00088 0.00379
S6 0.00040 0.00251 -0.00457
S7 -0.00187 -0.00106 -0.00089
S8 -0.06559 -0.04219 -0.09744
S9 0.02622 0.04850 -0.04852
S10 0.00056 -0.00103 0.00408
S11 -0.00404 0.00277 -0.00108
S12 0.00053 0.00177 0.00647
S13 -0.00165 0.00200 -0.00655
S14 0.00130 -0.00186 0.00070
S15 0.06773 -0.02377 -0.16935
S16 -0.00141 -0.00257 0.00130
S17 -0.00484 -0.00338 -0.00329
S18 0.00214 0.00554 0.00014
Cu1 0.00529 -0.01187 0.00301
Cu2 0.00046 0.00477 -0.00069
Ce1 0.01042 0.00316 0.03056
Ce2 0.00116 0.00722 -0.01762
Ce3 -0.01205 -0.02078 0.00414
Ce4 -0.00034 -0.00120 -0.00045

Si5 moved by 0.01500 0.00000 0.00000
F1 -0.00270 0.00192 -0.00421
F2 0.23783 -0.10235 -0.18110
Si1 -0.00430 -0.00001 0.00192
Si2 0.00832 -0.00391 0.00870
Si3 -0.00358 -0.00168 -0.00055
Si4 0.00325 0.00816 -0.00395
Si5 -0.50671 0.02492 0.13134
Si6 -0.00022 -0.00281 0.00536
S1 0.00067 -0.00047 -0.00006
S2 0.02326 -0.00284 -0.00074
S3 0.00054 0.00179 -0.00772
S4 0.02035 -0.00499 0.01656
S5 -0.00095 0.00110 -0.00037
S6 -0.00087 -0.00084 -0.00226
S7 -0.00240 -0.00209 -0.00428
S8 0.00109 -0.00056 0.00234
S9 -0.00028 0.00036 0.00269
S10 0.00236 0.00013 0.00143
S11 -0.00279 -0.00118 0.00130
S12 0.00148 0.00004 0.00534
S13 0.00287 0.00090 0.00021
S14 0.00034 -0.00044 -0.00139
S15 -0.00118 0.00366 -0.00145
S16 -0.00105 -0.00189 -0.00023
S17 0.21615 0.07354 0.03689
S18 0.00374 0.00294 -0.00097
Cu1 0.00100 -0.00423 0.00170
Cu2 0.00745 0.00069 0.00698
Ce1 -0.00122 0.01203 -0.01331
Ce2 0.00169 0.00119 -0.00271
Ce3 -0.00521 -0.00235 -0.00144
Ce4 0.00110 -0.00074 0.00404

Si5 moved by -0.01500 0.00000 0.00000
F1 -0.00302 0.00264 -0.00378
F2 -0.24403 0.10599 0.18799
Si1 0.00305 0.00081 -0.00059
Si2 -0.00641 0.00522 -0.01126
Si3 0.00185 0.00030 -0.00186
Si4 -0.00179 -0.00896 0.00532
Si5 0.50503 -0.03194 -0.14045
Si6 -0.00081 -0.00632 0.00263
S1 -0.00019 0.00065 0.00154
S2 -0.02064 0.00331 -0.00942
S3 -0.00323 -0.00121 -0.00226
S4 -0.02071 0.00479 -0.01459
S5 -0.00050 -0.00305 0.00306
S6 0.00351 0.00458 -0.00174
S7 -0.00027 -0.00156 0.00023
S8 0.00030 0.00255 0.00038
S9 -0.00081 -0.00286 0.00346
S10 -0.00068 -0.00102 0.00335
S11 0.00108 0.00202 0.00345
S12 -0.00036 0.00253 0.00086
S13 -0.00240 -0.00066 -0.00462
S14 -0.00088 0.00013 -0.00302
S15 0.00424 -0.00054 0.00138
S16 -0.00199 -0.00118 0.00012
S17 -0.20937 -0.07369 -0.03550
S18 0.00368 0.00404 0.00027
Cu1 -0.00078 -0.00460 -0.00016
Cu2 -0.00755 0.00816 -0.00540
Ce1 0.00178 -0.00852 0.02001
Ce2 -0.00141 -0.00051 -0.00043
Ce3 0.00497 0.00153 -0.00168
Ce4 -0.00167 -0.00264 0.00277

Si5 moved by 0.00458 0.01428 0.00000
F1 -0.00298 0.00286 -0.00299
F2 -0.01857 0.03851 0.02492
Si1 -0.00086 0.00246 0.00248
Si2 0.00185 0.00859 -0.00824
Si3 -0.00457 -0.00119 -0.00376
Si4 0.02717 0.02345 0.02486
Si5 -0.13133 -0.26864 -0.00389
Si6 0.00126 -0.00658 0.00086
S1 -0.00050 0.00142 0.00145
S2 0.00654 0.10987 -0.03529
S3 -0.00119 0.00056 -0.00499
S4 -0.00297 0.01739 -0.00759
S5 -0.00022 0.00169 0.00113
S6 -0.00599 0.00210 -0.00516
S7 -0.00201 -0.00280 -0.00382
S8 0.00234 -0.00120 0.00306
S9 -0.00076 -0.00179 0.00272
S10 0.00052 -0.00216 0.00157
S11 -0.00193 -0.01000 -0.00540
S12 0.00351 -0.00202 0.00805
S13 -0.00340 -0.00943 -0.00301
S14 -0.00061 -0.00252 -0.00218
S15 0.00245 -0.00331 -0.00105
S16 -0.00121 -0.00254 0.00057
S17 0.13453 0.06812 0.02178
S18 0.00388 0.00498 0.00113
Cu1 -0.00220 -0.00642 0.00035
Cu2 0.00102 -0.00101 0.00774
Ce1 0.00240 0.02008 -0.00782
Ce2 0.00024 0.00438 -0.00184
Ce3 -0.01110 0.01160 0.00028
Ce4 0.00468 0.00354 -0.00587

Si5 moved by -0.00458 -0.01428 0.00000
F1 -0.00276 0.00170 -0.00501
F2 0.02648 -0.04514 -0.03493
Si1 -0.00038 -0.00171 -0.00116
Si2 -0.00006 -0.00741 0.00573
Si3 0.00283 -0.00018 0.00135
Si4 -0.02605 -0.02460 -0.02364
Si5 0.12361 0.28996 0.01039
Si6 -0.00228 -0.00253 0.00713
S1 0.00099 -0.00127 0.00000
S2 -0.00396 -0.12095 0.02728
S3 -0.00150 0.00003 -0.00503
S4 0.00253 -0.01779 0.00983
S5 -0.00125 -0.00359 0.00153
S6 0.00870 0.00160 0.00116
S7 -0.00066 -0.00083 -0.00021
S8 -0.00095 0.00322 -0.00037
S9 -0.00033 -0.00074 0.00345
S10 0.00115 0.00129 0.00321
S11 0.00021 0.01098 0.01023
S12 -0.00239 0.00461 -0.00186
S13 0.00381 0.00961 -0.00141
S14 0.00007 0.00224 -0.00222
S15 0.00059 0.00652 0.00101
S16 -0.00182 -0.00053 -0.00068
S17 -0.13524 -0.07415 -0.02148
S18 0.00352 0.00199 -0.00182
Cu1 0.00241 -0.00242 0.00120
Cu2 -0.00112 0.00990 -0.00627
Ce1 -0.00177 -0.01666 0.01452
Ce2 0.00001 -0.00374 -0.00127
Ce3 0.01090 -0.01245 -0.00335
Ce4 -0.00529 -0.00695 0.01274

Si5 moved by 0.00000 0.00000 0.01500
F1 -0.00337 0.00171 -0.00704
F2 -0.18623 0.09245 0.18949
Si1 -0.00094 -0.00216 0.00555
Si2 0.03214 -0.02988 -0.00374
Si3 0.00103 -0.00417 -0.00067
Si4 -0.01100 0.00230 -0.01167
Si5 0.14438 -0.05105 -0.38414
Si6 -0.00191 -0.00080 0.01260
S1 0.00048 0.00010 0.00008
S2 0.00713 -0.02037 0.02507
S3 -0.00015 0.00116 -0.00842
S4 0.01450 -0.00791 0.14109
S5 -0.00050 -0.00023 0.00052
S6 0.00148 -0.00109 0.00045
S7 -0.00031 -0.00229 -0.00216
S8 -0.00755 0.00435 -0.00204
S9 -0.00248 0.00805 0.00155
S10 -0.00042 -0.00015 0.00005
S11 -0.00111 0.00368 0.00773
S12 0.00164 0.00148 0.00384
S13 0.00210 0.00355 -0.00012
S14 -0.00127 0.00087 -0.00433
S15 -0.00546 0.00490 0.00594
S16 -0.00250 -0.00015 -0.00159
S17 0.01741 0.00062 0.03002
S18 0.00394 0.00164 -0.00335
Cu1 0.00458 -0.00096 0.00336
Cu2 0.00143 0.00505 0.00315
Ce1 -0.01032 -0.00620 -0.00433
Ce2 -0.00049 -0.00031 0.00414
Ce3 0.00336 -0.00181 -0.00567
Ce4 0.00042 -0.00237 0.00472

Si5 moved by 0.00000 0.00000 -0.01500
F1 -0.00235 0.00284 -0.00096
F2 0.17964 -0.09108 -0.19139
Si1 -0.00029 0.00293 -0.00421
Si2 -0.03065 0.03145 0.00110
Si3 -0.00263 0.00274 -0.00187
Si4 0.01224 -0.00307 0.01313
Si5 -0.12701 0.05114 0.39796
Si6 0.00084 -0.00825 -0.00454
S1 -0.00005 0.00012 0.00139
S2 -0.00444 0.02040 -0.03555
S3 -0.00254 -0.00059 -0.00162
S4 -0.01736 0.01055 -0.15048
S5 -0.00094 -0.00178 0.00227
S6 0.00118 0.00473 -0.00449
S7 -0.00235 -0.00133 -0.00186
S8 0.00898 -0.00236 0.00479
S9 0.00143 -0.01065 0.00463
S10 0.00206 -0.00074 0.00474
S11 -0.00059 -0.00280 -0.00295
S12 -0.00055 0.00110 0.00239
S13 -0.00163 -0.00332 -0.00433
S14 0.00074 -0.00116 -0.00008
S15 0.00856 -0.00184 -0.00606
S16 -0.00057 -0.00290 0.00151
S17 -0.02629 -0.00810 -0.03113
S18 0.00349 0.00536 0.00267
Cu1 -0.00439 -0.00791 -0.00181
Cu2 -0.00161 0.00384 -0.00171
Ce1 0.01096 0.00968 0.01123
Ce2 0.00073 0.00098 -0.00731
Ce3 -0.00360 0.00108 0.00256
Ce4 -0.00104 -0.00106 0.00203

S1 moved by 0.01500 0.00000 0.00000
F1 -0.00535 0.00242 0.00403
F2 0.00313 -0.00230 -0.00339
Si1 0.00367 0.00144 -0.00058
Si2 0.00134 0.00141 -0.00031
Si3 0.05169 -0.05326 0.00363
Si4 0.00156 -0.00032 0.00197
Si5 0.00095 0.00363 0.00428
Si6 0.02002 -0.01407 -0.01213
S1 -0.12029 0.06961 0.03609
S2 0.00003 0.00015 -0.00323
S3 -0.00368 -0.00319 -0.00889
S4 -0.00047 -0.00003 0.00028
S5 0.01376 -0.00964 -0.00870
S6 0.00142 0.00252 -0.00416
S7 0.00304 0.00504 0.00036
S8 0.00050 0.00045 0.00063
S9 -0.00043 -0.00210 0.00305
S10 0.00173 0.00180 0.00198
S11 -0.00107 0.00039 0.00198
S12 -0.00103 -0.00137 0.00262
S13 0.00073 -0.00057 -0.00301
S14 -0.00110 -0.00045 -0.00228
S15 0.00142 0.00135 -0.00047
S16 0.00863 -0.01400 0.00389
S17 -0.00378 -0.00254 -0.00159
S18 0.01941 0.00291 -0.02105
Cu1 0.00008 -0.00274 0.00250
Cu2 -0.00144 0.00514 0.00002
Ce1 0.00021 0.00229 0.00507
Ce2 0.00036 0.00387 -0.00226
Ce3 0.00028 -0.00012 0.00036
Ce4 0.00470 0.00228 -0.00067

S1 moved by -0.01500 0.00000 0.00000
F1 -0.00039 0.00212 -0.01209
F2 0.00259 -0.00225 -0.00464
Si1 -0.00487 -0.00059 0.00184
Si2 0.00033 -0.00003 -0.00217
Si3 -0.05156 0.04853 -0.00666
Si4 -0.00033 -0.00043 -0.00066
Si5 0.00010 0.00547 0.00376
Si6 -0.02105 0.00488 0.01963
S1 0.11924 -0.06499 -0.03377
S2 0.00267 -0.00075 -0.00674
S3 0.00104 0.00364 -0.00118
S4 0.00000 -0.00014 0.00119
S5 -0.01497 0.00753 0.01114
S6 0.00122 0.00112 0.00014
S7 -0.00561 -0.00852 -0.00432
S8 0.00096 0.00154 0.00210
S9 -0.00063 -0.00047 0.00310
S10 -0.00008 -0.00271 0.00285
S11 -0.00063 0.00047 0.00281
S12 0.00211 0.00386 0.00359
S13 -0.00023 0.00084 -0.00140
S14 0.00057 0.00013 -0.00210
S15 0.00163 0.00178 0.00041
S16 -0.01160 0.01076 -0.00386
S17 -0.00362 -0.00445 0.00090
S18 -0.01227 0.00401 0.02078
Cu1 0.00010 -0.00614 -0.00096
Cu2 0.00124 0.00371 0.00148
Ce1 0.00040 0.00115 0.00174
Ce2 -0.00012 -0.00318 -0.00094
Ce3 -0.00047 -0.00064 -0.00346
Ce4 -0.00579 -0.00626 0.00752

S1 moved by 0.00458 0.01428 0.00000
F1 -0.00349 -0.00108 -0.00051
F2 0.00288 -0.00209 -0.00469
Si1 -0.00043 -0.00514 0.00394
Si2 0.00191 0.00055 -0.00214
Si3 -0.03358 0.05074 0.00224
Si4 0.00025 -0.00043 0.00021
Si5 0.00010 0.00578 0.00408
Si6 0.00112 0.01168 0.00747
S1 0.02712 -0.10077 -0.02637
S2 0.00214 -0.00037 -0.00039
S3 -0.00416 0.01046 0.00349
S4 -0.00025 -0.00010 0.00085
S5 -0.00128 -0.00482 0.00102
S6 0.00124 0.00131 -0.00131
S7 0.00755 0.00843 0.00113
S8 0.00083 0.00062 0.00134
S9 -0.00143 -0.00005 0.00451
S10 0.00109 0.00488 0.00089
S11 -0.00076 0.00066 0.00277
S12 -0.00382 0.01363 0.00965
S13 0.00039 0.00022 -0.00153
S14 -0.00075 0.00238 -0.00374
S15 0.00129 0.00200 0.00089
S16 -0.00692 0.00120 -0.00241
S17 -0.00275 -0.00264 -0.00218
S18 0.00698 -0.00255 -0.00343
Cu1 -0.00001 -0.00421 0.00175
Cu2 -0.00390 0.00442 0.00143
Ce1 -0.00072 0.00024 0.00212
Ce2 0.00063 -0.00523 0.00066
Ce3 0.00064 0.00016 -0.00418
Ce4 0.00808 0.01014 0.00247

S1 moved by -0.00458 -0.01428 0.00000
F1 -0.00225 0.00559 -0.00757
F2 0.00284 -0.00246 -0.00333
Si1 -0.00077 0.00596 -0.00260
Si2 -0.00023 0.00084 -0.00036
Si3 0.03365 -0.05317 -0.00519
Si4 0.00101 -0.00033 0.00109
Si5 0.00092 0.00330 0.00393
Si6 -0.00212 -0.02070 -0.00034
S1 -0.02782 0.10259 0.02942
S2 0.00052 -0.00022 -0.00970
S3 0.00141 -0.00973 -0.01331
S4 -0.00021 -0.00007 0.00063
S5 -0.00025 0.00294 0.00180
S6 0.00141 0.00232 -0.00272
S7 -0.00996 -0.01180 -0.00504
S8 0.00063 0.00138 0.00139
S9 0.00036 -0.00251 0.00168
S10 0.00055 -0.00575 0.00393
S11 -0.00094 0.00018 0.00202
S12 0.00494 -0.01131 -0.00364
S13 0.00011 0.00007 -0.00287
S14 0.00022 -0.00269 -0.00065
S15 0.00176 0.00113 -0.00095
S16 0.00386 -0.00418 0.00232
S17 -0.00467 -0.00437 0.00151
S18 0.00053 0.00945 0.00259
Cu1 0.00020 -0.00462 -0.00018
Cu2 0.00378 0.00443 0.00007
Ce1 0.00131 0.00322 0.00465
Ce2 -0.00039 0.00587 -0.00386
Ce3 -0.00086 -0.00094 0.00102
Ce4 -0.00954 -0.01445 0.00431

S1 moved by 0.00000 0.00000 0.01500
F1 -0.00188 0.00423 0.01275
F2 0.00303 -0.00266 -0.00369
Si1 -0.00374 -0.00113 0.00444
Si2 0.00082 0.00053 -0.00318
Si3 0.00801 -0.00269 0.02185
Si4 -0.00187 -0.00143 -0.00134
Si5 -0.00029 0.00561 0.00328
Si6 -0.01715 0.01100 0.15499
S1 0.03649 -0.04211 -0.23201
S2 0.00568 0.00397 0.00751
S3 -0.00244 0.00733 -0.00252
S4 0.00020 -0.00034 0.00160
S5 -0.01857 0.00699 0.00588
S6 0.00209 0.00113 -0.00027
S7 -0.00129 -0.00247 -0.00395
S8 0.00069 0.00198 0.00297
S9 -0.00089 -0.00064 0.00457
S10 0.00129 0.00097 0.00104
S11 -0.00107 0.00155 0.00390
S12 -0.00198 0.01401 0.00235
S13 -0.00011 0.00100 -0.00053
S14 0.00059 0.00074 -0.00384
S15 0.00125 0.00201 0.00114
S16 0.00563 -0.00888 -0.00210
S17 -0.00411 -0.00598 0.00327
S18 -0.01341 0.00668 0.01408
Cu1 -0.00105 -0.00595 -0.00189
Cu2 0.00346 0.00585 -0.00101
Ce1 0.00018 0.00107 0.00075
Ce2 0.00307 0.00056 0.00186
Ce3 0.00021 -0.00094 -0.00524
Ce4 -0.00285 -0.00198 0.01333

S1 moved by 0.00000 0.00000 -0.01500
F1 -0.00374 0.00038 -0.02005
F2 0.00269 -0.00191 -0.00431
Si1 0.00247 0.00184 -0.00304
Si2 0.00084 0.00084 0.00067
Si3 -0.00982 0.00167 -0.02445
Si4 0.00312 0.00065 0.00259
Si5 0.00135 0.00355 0.00465
Si6 0.01397 -0.01736 -0.13651
S1 -0.03338 0.03897 0.22237
S2 -0.00311 -0.00469 -0.01790
S3 -0.00030 -0.00651 -0.00737
S4 -0.00065 0.00017 -0.00012
S5 0.01729 -0.00900 -0.00308
S6 0.00055 0.00249 -0.00373
S7 -0.00139 -0.00116 -0.00010
S8 0.00077 0.00003 -0.00020
S9 -0.00015 -0.00190 0.00163
S10 0.00035 -0.00173 0.00376
S11 -0.00061 -0.00073 0.00090
S12 0.00300 -0.01143 0.00395
S13 0.00061 -0.00072 -0.00386
S14 -0.00111 -0.00099 -0.00059
S15 0.00181 0.00113 -0.00117
S16 -0.00869 0.00582 0.00199
S17 -0.00327 -0.00100 -0.00399
S18 0.02036 0.00035 -0.01441
Cu1 0.00123 -0.00293 0.00339
Cu2 -0.00369 0.00299 0.00257
Ce1 0.00039 0.00239 0.00600
Ce2 -0.00278 0.00006 -0.00507
Ce3 -0.00042 0.00015 0.00197
Ce4 0.00229 -0.00141 -0.00649

S2 moved by 0.01500 0.00000 0.00000
F1 -0.00252 0.00208 -0.00255
F2 0.00150 -0.01644 -0.00877
Si1 -0.00030 -0.00002 0.00043
Si2 0.00039 0.00149 0.00010
Si3 -0.00087 -0.00048 0.00007
Si4 0.03923 0.01334 0.03884
Si5 0.02260 0.00258 0.00978
Si6 0.00136 -0.00501 0.00280
S1 -0.00113 0.00137 0.00511
S2 -0.09418 -0.01222 -0.05663
S3 -0.00166 0.00048 -0.00466
S4 -0.00258 -0.00229 0.00182
S5 0.00538 -0.00040 0.00091
S6 0.01734 0.00492 0.00702
S7 -0.00130 -0.00164 -0.00182
S8 0.00052 0.00093 0.00099
S9 -0.00046 -0.00154 0.00179
S10 0.00073 -0.00016 0.00247
S11 -0.00420 0.00016 0.00166
S12 0.00113 -0.00064 0.00425
S13 0.00481 0.00972 -0.00053
S14 -0.00036 0.00021 -0.00230
S15 0.00207 0.00117 -0.00103
S16 -0.00140 -0.00153 -0.00021
S17 0.00016 0.01225 -0.00347
S18 0.00315 0.00316 -0.00031
Cu1 0.00093 -0.00344 0.00053
Cu2 -0.00079 0.00468 0.00030
Ce1 0.00134 -0.00042 0.00588
Ce2 0.00017 -0.00006 -0.00167
Ce3 0.00853 -0.00965 -0.00543
Ce4 0.00041 -0.00260 0.00467

S2 moved by -0.01500 0.00000 0.00000
F1 -0.00321 0.00248 -0.00543
F2 0.00435 0.01175 0.00086
Si1 -0.00091 0.00081 0.00090
Si2 0.00123 -0.00008 -0.00259
Si3 -0.00080 -0.00090 -0.00255
Si4 -0.03881 -0.01576 -0.03956
Si5 -0.02130 0.00564 -0.00178
Si6 -0.00240 -0.00413 0.00518
S1 0.00151 -0.00118 -0.00366
S2 0.09715 0.01471 0.04886
S3 -0.00105 0.00009 -0.00536
S4 0.00215 0.00206 -0.00032
S5 -0.00685 -0.00161 0.00195
S6 -0.01488 -0.00126 -0.01128
S7 -0.00137 -0.00198 -0.00219
S8 0.00094 0.00107 0.00177
S9 -0.00059 -0.00104 0.00439
S10 0.00092 -0.00068 0.00236
S11 0.00248 0.00079 0.00316
S12 -0.00005 0.00317 0.00196
S13 -0.00435 -0.00951 -0.00387
S14 -0.00018 -0.00050 -0.00210
S15 0.00097 0.00193 0.00097
S16 -0.00165 -0.00154 0.00012
S17 -0.00751 -0.01907 0.00282
S18 0.00426 0.00386 -0.00034
Cu1 -0.00076 -0.00545 0.00102
Cu2 0.00060 0.00418 0.00124
Ce1 -0.00074 0.00390 0.00092
Ce2 0.00009 0.00077 -0.00156
Ce3 -0.00819 0.00836 0.00198
Ce4 -0.00101 -0.00089 0.00216

S2 moved by 0.00458 0.01428 0.00000
F1 -0.00266 0.00192 -0.00264
F2 -0.00573 0.02135 -0.00106
Si1 -0.00084 -0.00219 0.00072
Si2 0.00630 -0.00452 -0.00010
Si3 -0.00094 0.00238 -0.00105
Si4 0.02447 0.03288 0.03055
Si5 0.00435 0.12538 -0.01461
Si6 0.00148 -0.00489 0.00281
S1 0.00026 0.00023 0.00620
S2 -0.03959 -0.23877 -0.03817
S3 -0.00128 0.00132 -0.00559
S4 -0.00427 0.01051 -0.00563
S5 0.00235 -0.00247 0.00149
S6 0.00478 -0.00137 -0.00016
S7 -0.00131 -0.00089 -0.00165
S8 -0.00057 0.00181 0.00073
S9 -0.00093 0.00199 0.00334
S10 0.00098 0.00076 0.00238
S11 -0.00269 0.00921 0.01713
S12 -0.00395 0.00608 -0.00356
S13 0.01399 0.02186 0.00254
S14 -0.00007 0.00160 -0.00169
S15 0.00279 0.00465 -0.00033
S16 -0.00117 -0.00198 -0.00029
S17 0.00354 0.01558 -0.00543
S18 0.00297 0.00287 -0.00044
Cu1 0.00090 -0.00366 0.00120
Cu2 -0.00032 0.00520 -0.00003
Ce1 0.00077 -0.00920 0.00465
Ce2 0.00063 -0.00166 -0.00100
Ce3 -0.00241 0.00515 0.00158
Ce4 -0.00184 -0.00113 0.00816

S2 moved by -0.00458 -0.01428 0.00000
F1 -0.00305 0.00263 -0.00534
F2 0.01107 -0.02530 -0.00681
Si1 -0.00039 0.00295 0.00062
Si2 -0.00456 0.00581 -0.00232
Si3 -0.00070 -0.00375 -0.00134
Si4 -0.02543 -0.03505 -0.03181
Si5 -0.00322 -0.10638 0.02072
Si6 -0.00252 -0.00425 0.00518
S1 0.00021 -0.00011 -0.00471
S2 0.04451 0.22882 0.03269
S3 -0.00144 -0.00078 -0.00442
S4 0.00367 -0.01043 0.00693
S5 -0.00378 0.00049 0.00126
S6 -0.00197 0.00497 -0.00382
S7 -0.00136 -0.00271 -0.00236
S8 0.00196 0.00019 0.00203
S9 -0.00012 -0.00449 0.00286
S10 0.00059 -0.00163 0.00246
S11 0.00121 -0.00811 -0.01235
S12 0.00504 -0.00353 0.00979
S13 -0.01374 -0.02201 -0.00702
S14 -0.00049 -0.00188 -0.00271
S15 0.00025 -0.00159 0.00024
S16 -0.00189 -0.00107 0.00021
S17 -0.01055 -0.02203 0.00473
S18 0.00444 0.00413 -0.00022
Cu1 -0.00069 -0.00519 0.00035
Cu2 0.00013 0.00369 0.00152
Ce1 -0.00017 0.01241 0.00222
Ce2 -0.00027 0.00229 -0.00231
Ce3 0.00210 -0.00582 -0.00494
Ce4 0.00114 -0.00227 -0.00129

S2 moved by 0.00000 0.00000 0.01500
F1 -0.00238 0.00202 -0.00133
F2 -0.00230 0.01061 -0.00551
Si1 -0.00068 -0.00034 -0.00005
Si2 -0.00370 0.00249 -0.00005
Si3 -0.00095 0.00051 -0.00279
Si4 0.04221 0.02186 0.06464
Si5 0.00472 -0.02984 0.03474
Si6 0.00224 -0.00547 0.00059
S1 0.00205 0.00447 0.01361
S2 -0.04986 -0.01920 -0.13164
S3 -0.00170 0.00101 -0.00408
S4 0.00359 -0.01007 0.00313
S5 -0.00118 -0.00242 0.00332
S6 0.01043 0.00383 -0.00029
S7 -0.00150 -0.00149 -0.00175
S8 0.00106 0.00105 0.00200
S9 -0.00029 -0.00262 0.00327
S10 0.00113 -0.00087 0.00287
S11 0.00003 0.01968 0.01453
S12 0.00287 -0.00409 0.00624
S13 -0.00219 -0.00173 -0.00581
S14 0.00050 -0.00021 -0.00024
S15 0.00257 0.00241 -0.00100
S16 -0.00199 -0.00212 0.00058
S17 -0.00194 0.00148 -0.00706
S18 0.00323 0.00380 0.00074
Cu1 -0.00017 -0.00440 0.00015
Cu2 -0.00013 0.00432 0.00050
Ce1 -0.00036 -0.00132 0.00681
Ce2 0.00030 0.00072 -0.00387
Ce3 -0.00610 0.00284 0.00881
Ce4 0.00048 0.00308 -0.00099

S2 moved by 0.00000 0.00000 -0.01500
F1 -0.00332 0.00253 -0.00661
F2 0.00794 -0.01509 -0.00255
Si1 -0.00055 0.00113 0.00135
Si2 0.00539 -0.00110 -0.00247
Si3 -0.00069 -0.00188 0.00032
Si4 -0.04371 -0.02473 -0.06532
Si5 -0.00395 0.03856 -0.02586
Si6 -0.00323 -0.00367 0.00740
S1 -0.00147 -0.00416 -0.01179
S2 0.05575 0.02148 0.12244
S3 -0.00102 -0.00044 -0.00592
S4 -0.00413 0.01003 -0.00169
S5 -0.00027 0.00042 -0.00057
S6 -0.00785 -0.00020 -0.00372
S7 -0.00116 -0.00214 -0.00227
S8 0.00039 0.00096 0.00073
S9 -0.00081 0.00006 0.00291
S10 0.00055 -0.00001 0.00194
S11 -0.00174 -0.01920 -0.00999
S12 -0.00175 0.00660 0.00000
S13 0.00263 0.00197 0.00137
S14 -0.00102 -0.00009 -0.00414
S15 0.00045 0.00072 0.00094
S16 -0.00107 -0.00096 -0.00069
S17 -0.00551 -0.00871 0.00637
S18 0.00419 0.00320 -0.00141
Cu1 0.00037 -0.00446 0.00141
Cu2 -0.00006 0.00454 0.00106
Ce1 0.00096 0.00477 -0.00005
Ce2 -0.00006 -0.00005 0.00072
Ce3 0.00591 -0.00360 -0.01174
Ce4 -0.00115 -0.00648 0.00788

S5 moved by 0.01500 0.00000 0.00000
F1 -0.00282 0.00231 -0.00484
F2 0.00353 -0.00236 -0.00453
Si1 0.00000 0.00174 0.00148
Si2 0.00079 -0.00007 -0.00192
Si3 0.08110 0.03629 -0.06326
Si4 -0.00020 -0.00251 0.00045
Si5 0.00029 0.00514 0.00423
Si6 -0.00016 -0.00294 0.01226
S1 0.01448 -0.00500 -0.01704
S2 0.00748 0.00093 -0.00555
S3 -0.00156 -0.00096 -0.00536
S4 -0.00044 0.00010 0.00077
S5 -0.14281 -0.01673 0.07454
S6 0.00174 0.00207 -0.00550
S7 -0.00192 -0.00130 -0.00216
S8 0.00126 0.00103 0.00171
S9 -0.00092 -0.00063 0.00372
S10 0.00006 -0.00200 0.00240
S11 0.00007 0.00060 0.00271
S12 0.01181 0.01384 -0.00426
S13 0.00248 -0.00488 -0.00765
S14 0.00128 -0.00416 0.00089
S15 0.00194 0.00266 0.00032
S16 -0.00596 -0.00255 0.00058
S17 -0.00253 -0.00827 0.00339
S18 0.00743 0.00509 -0.00185
Cu1 0.00028 -0.00439 0.00103
Cu2 0.00723 -0.01027 -0.00261
Ce1 -0.00012 0.00237 0.00315
Ce2 0.00014 -0.00067 0.00014
Ce3 0.00694 0.00300 0.00082
Ce4 0.00913 -0.00752 0.01198

S5 moved by -0.01500 0.00000 0.00000
F1 -0.00291 0.00224 -0.00316
F2 0.00222 -0.00219 -0.00349
Si1 -0.00126 -0.00093 -0.00014
Si2 0.00086 0.00144 -0.00060
Si3 -0.08532 -0.03997 0.06499
Si4 0.00142 0.00175 0.00089
Si5 0.00073 0.00392 0.00378
Si6 -0.00094 -0.00615 -0.00429
S1 -0.01423 0.00532 0.01883
S2 -0.00475 -0.00153 -0.00463
S3 -0.00115 0.00153 -0.00467
S4 -0.00001 -0.00027 0.00070
S5 0.14342 0.01771 -0.07656
S6 0.00086 0.00153 0.00148
S7 -0.00070 -0.00236 -0.00186
S8 0.00021 0.00098 0.00105
S9 -0.00012 -0.00190 0.00246
S10 0.00158 0.00115 0.00242
S11 -0.00175 0.00022 0.00211
S12 -0.01074 -0.01147 0.01048
S13 -0.00196 0.00506 0.00318
S14 -0.00175 0.00381 -0.00523
S15 0.00111 0.00050 -0.00036
S16 0.00292 -0.00044 -0.00075
S17 -0.00481 0.00121 -0.00401
S18 -0.00004 0.00195 0.00125
Cu1 -0.00009 -0.00448 0.00050
Cu2 -0.00726 0.01927 0.00419
Ce1 0.00073 0.00114 0.00361
Ce2 0.00011 0.00134 -0.00336
Ce3 -0.00721 -0.00393 -0.00418
Ce4 -0.00918 0.00358 -0.00462

S5 moved by 0.00458 0.01428 0.00000
F1 -0.00249 0.00214 -0.00384
F2 0.00332 -0.00223 -0.00455
Si1 0.00299 -0.00045 0.00242
Si2 0.00130 -0.00061 -0.00155
Si3 0.06101 0.05194 -0.05934
Si4 -0.00044 0.00258 0.00226
Si5 0.00240 0.00674 0.00478
Si6 -0.00188 -0.00582 0.00333
S1 -0.00351 -0.00275 0.00287
S2 0.00382 -0.00158 -0.00651
S3 -0.00148 0.00075 -0.00515
S4 -0.00083 -0.00025 -0.00015
S5 -0.05873 -0.13666 0.06312
S6 0.00144 0.00125 -0.00507
S7 -0.00535 0.00722 0.00247
S8 0.00091 0.00133 0.00145
S9 -0.00086 -0.00024 0.00341
S10 0.00063 -0.00015 0.00170
S11 0.00042 -0.00017 0.00291
S12 0.01829 0.01169 -0.00403
S13 -0.00373 0.00341 0.00256
S14 -0.00038 0.00195 -0.00208
S15 0.00172 0.00263 0.00053
S16 -0.00167 -0.00360 -0.00539
S17 -0.01034 0.00478 -0.00625
S18 0.00378 0.00385 0.00040
Cu1 0.00012 -0.00491 0.00082
Cu2 -0.00572 0.04019 0.00320
Ce1 -0.00023 -0.00043 0.00436
Ce2 -0.00082 -0.00308 0.00052
Ce3 0.00613 0.01106 0.00389
Ce4 -0.00980 0.00942 -0.00307

S5 moved by -0.00458 -0.01428 0.00000
F1 -0.00324 0.00243 -0.00417
F2 0.00244 -0.00232 -0.00346
Si1 -0.00421 0.00127 -0.00110
Si2 0.00040 0.00198 -0.00093
Si3 -0.06486 -0.05367 0.05962
Si4 0.00167 -0.00329 -0.00098
Si5 -0.00141 0.00234 0.00320
Si6 0.00084 -0.00332 0.00468
S1 0.00406 0.00290 -0.00143
S2 -0.00107 0.00099 -0.00351
S3 -0.00121 -0.00017 -0.00485
S4 0.00035 0.00008 0.00165
S5 0.06147 0.13197 -0.06299
S6 0.00123 0.00238 0.00102
S7 0.00266 -0.01075 -0.00635
S8 0.00054 0.00066 0.00128
S9 -0.00021 -0.00233 0.00275
S10 0.00103 -0.00073 0.00311
S11 -0.00213 0.00104 0.00188
S12 -0.01770 -0.00944 0.01036
S13 0.00428 -0.00309 -0.00698
S14 -0.00017 -0.00221 -0.00233
S15 0.00132 0.00050 -0.00060
S16 -0.00137 0.00059 0.00536
S17 0.00283 -0.01166 0.00546
S18 0.00366 0.00314 -0.00108
Cu1 0.00007 -0.00396 0.00072
Cu2 0.00433 -0.02825 -0.00135
Ce1 0.00083 0.00384 0.00243
Ce2 0.00107 0.00378 -0.00369
Ce3 -0.00659 -0.01205 -0.00747
Ce4 0.00911 -0.01264 0.00979

S5 moved by 0.00000 0.00000 0.01500
F1 -0.00271 0.00268 -0.00315
F2 0.00277 -0.00280 -0.00421
Si1 -0.00019 0.00110 0.00071
Si2 0.00097 0.00092 -0.00369
Si3 -0.06930 -0.04280 0.09752
Si4 0.00013 -0.00064 -0.00015
Si5 -0.00118 0.00489 0.00312
Si6 -0.00150 -0.00604 0.00058
S1 -0.00976 0.00288 0.00523
S2 0.00084 -0.00004 -0.00308
S3 -0.00096 0.00087 -0.00439
S4 0.00050 -0.00031 0.00236
S5 0.07700 0.04300 -0.15655
S6 -0.00095 -0.00036 0.00568
S7 -0.00102 0.00193 0.00139
S8 0.00041 0.00101 0.00331
S9 -0.00101 -0.00116 0.00659
S10 0.00095 -0.00204 0.00198
S11 0.00106 0.00041 0.00374
S12 0.00101 0.00125 -0.00217
S13 -0.00402 0.00557 0.00157
S14 -0.00007 -0.00203 -0.00029
S15 0.00183 0.00419 0.00120
S16 -0.00772 -0.01566 0.01469
S17 0.00078 -0.00834 0.00322
S18 0.00329 0.00407 0.00205
Cu1 0.00002 -0.00424 -0.00009
Cu2 -0.00678 0.01427 0.00157
Ce1 0.00065 0.00138 -0.00066
Ce2 0.00199 0.00555 -0.00190
Ce3 0.00225 -0.00002 0.00358
Ce4 0.01071 -0.00949 0.02026

S5 moved by 0.00000 0.00000 -0.01500
F1 -0.00303 0.00188 -0.00485
F2 0.00295 -0.00175 -0.00379
Si1 -0.00109 -0.00031 0.00058
Si2 0.00072 0.00047 0.00123
Si3 0.06320 0.03877 -0.09661
Si4 0.00118 -0.00015 0.00146
Si5 0.00222 0.00421 0.00487
Si6 0.00049 -0.00308 0.00742
S1 0.01009 -0.00267 -0.00380
S2 0.00186 -0.00055 -0.00696
S3 -0.00175 -0.00031 -0.00563
S4 -0.00099 0.00013 -0.00088
S5 -0.07399 -0.04102 0.15641
S6 0.00365 0.00406 -0.00989
S7 -0.00162 -0.00564 -0.00547
S8 0.00104 0.00100 -0.00060
S9 -0.00007 -0.00141 -0.00043
S10 0.00073 0.00117 0.00283
S11 -0.00282 0.00046 0.00104
S12 0.00011 0.00139 0.00829
S13 0.00457 -0.00536 -0.00600
S14 -0.00046 0.00174 -0.00415
S15 0.00120 -0.00109 -0.00127
S16 0.00458 0.01224 -0.01436
S17 -0.00824 0.00138 -0.00392
S18 0.00413 0.00291 -0.00273
Cu1 0.00018 -0.00462 0.00164
Cu2 0.00659 -0.00561 -0.00020
Ce1 -0.00003 0.00205 0.00748
Ce2 -0.00170 -0.00483 -0.00120
Ce3 -0.00279 -0.00117 -0.00723
Ce4 -0.01092 0.00571 -0.01323

S6 moved by 0.01500 0.00000 0.00000
F1 -0.00174 0.00212 -0.00304
F2 0.00291 -0.00104 -0.00377
Si1 -0.00089 0.00076 0.00047
Si2 0.00445 -0.00047 -0.00030
Si3 -0.00234 0.00055 -0.00178
Si4 0.11942 -0.07095 0.03104
Si5 -0.00164 -0.00247 0.00416
Si6 -0.00156 -0.00492 0.00298
S1 0.00032 -0.00003 0.00153
S2 0.01757 -0.00193 0.00425
S3 -0.00133 0.00030 -0.00484
S4 0.00412 0.00777 0.00069
S5 -0.00028 -0.00102 -0.00092
S6 -0.17609 0.05638 -0.00987
S7 -0.00113 -0.00185 -0.00188
S8 0.00013 -0.00305 0.00108
S9 -0.00065 0.00054 0.00322
S10 0.00065 -0.00058 0.00276
S11 0.01532 -0.01113 0.00424
S12 0.00163 0.00063 0.00124
S13 -0.00294 -0.00205 -0.00080
S14 0.00007 -0.00037 -0.00230
S15 0.00293 0.00577 0.00258
S16 -0.00148 -0.00130 -0.00038
S17 -0.00141 -0.00386 -0.00097
S18 0.00476 0.00263 -0.00597
Cu1 0.00954 0.00921 -0.01622
Cu2 -0.00009 0.00454 0.00107
Ce1 -0.00013 0.00521 0.00392
Ce2 0.00029 0.00012 -0.00248
Ce3 0.00898 0.01150 -0.01190
Ce4 0.00063 -0.00101 0.00223

S6 moved by -0.01500 0.00000 0.00000
F1 -0.00401 0.00245 -0.00497
F2 0.00281 -0.00352 -0.00423
Si1 -0.00032 0.00003 0.00082
Si2 -0.00275 0.00187 -0.00212
Si3 0.00066 -0.00192 -0.00071
Si4 -0.11207 0.06443 -0.02692
Si5 0.00273 0.01155 0.00387
Si6 0.00060 -0.00419 0.00501
S1 0.00013 0.00022 -0.00002
S2 -0.01465 0.00133 -0.01403
S3 -0.00140 0.00026 -0.00517
S4 -0.00454 -0.00784 0.00078
S5 -0.00115 -0.00097 0.00367
S6 0.17279 -0.04616 0.00230
S7 -0.00153 -0.00179 -0.00213
S8 0.00133 0.00499 0.00167
S9 -0.00041 -0.00309 0.00292
S10 0.00103 -0.00028 0.00204
S11 -0.01688 0.01175 0.00050
S12 -0.00054 0.00194 0.00498
S13 0.00345 0.00230 -0.00362
S14 -0.00059 0.00007 -0.00209
S15 0.00008 -0.00270 -0.00267
S16 -0.00155 -0.00178 0.00029
S17 -0.00601 -0.00309 0.00032
S18 0.00257 0.00430 0.00533
Cu1 -0.00965 -0.01803 0.01772
Cu2 -0.00009 0.00432 0.00046
Ce1 0.00076 -0.00177 0.00291
Ce2 -0.00006 0.00055 -0.00066
Ce3 -0.00949 -0.01286 0.00925
Ce4 -0.00126 -0.00239 0.00457

S6 moved by 0.00458 0.01428 0.00000
F1 -0.00332 0.00253 -0.00460
F2 0.00330 -0.00185 -0.00339
Si1 -0.00019 -0.00016 0.00126
Si2 0.00241 -0.00428 -0.00159
Si3 -0.00132 0.00064 -0.00068
Si4 -0.03488 0.05452 -0.02033
Si5 -0.00275 0.00353 0.00124
Si6 -0.00105 -0.00557 0.00414
S1 0.00094 -0.00067 0.00035
S2 0.00914 -0.00488 -0.00031
S3 -0.00118 0.00112 -0.00526
S4 0.00763 0.01044 0.00136
S5 -0.00032 -0.00163 -0.00146
S6 -0.00304 -0.11967 0.08835
S7 -0.00130 -0.00169 -0.00208
S8 0.00103 0.00863 -0.00237
S9 0.00089 0.00480 0.00406
S10 0.00081 -0.00003 0.00141
S11 -0.00071 -0.00339 0.00238
S12 0.00100 0.00053 0.00057
S13 -0.00839 0.00940 -0.00808
S14 -0.00046 0.00025 -0.00286
S15 0.00180 0.00622 0.00243
S16 -0.00172 -0.00158 -0.00052
S17 -0.00370 -0.00231 0.00007
S18 0.00578 0.00450 -0.00518
Cu1 0.01021 0.01177 -0.03576
Cu2 -0.00007 0.00458 0.00049
Ce1 0.00087 -0.00232 0.00091
Ce2 -0.00071 -0.00047 -0.00112
Ce3 0.01925 0.02687 -0.01839
Ce4 0.00008 0.00020 0.00502

S6 moved by -0.00458 -0.01428 0.00000
F1 -0.00242 0.00202 -0.00341
F2 0.00244 -0.00270 -0.00459
Si1 -0.00103 0.00095 0.00003
Si2 -0.00067 0.00564 -0.00084
Si3 -0.00038 -0.00203 -0.00180
Si4 0.03691 -0.05504 0.02190
Si5 0.00376 0.00565 0.00670
Si6 0.00009 -0.00354 0.00386
S1 -0.00046 0.00085 0.00117
S2 -0.00659 0.00428 -0.00973
S3 -0.00153 -0.00057 -0.00474
S4 -0.00791 -0.01042 0.00015
S5 -0.00110 -0.00031 0.00416
S6 0.00598 0.12386 -0.09175
S7 -0.00136 -0.00195 -0.00194
S8 0.00038 -0.00657 0.00503
S9 -0.00202 -0.00748 0.00206
S10 0.00086 -0.00084 0.00340
S11 -0.00109 0.00434 0.00235
S12 0.00010 0.00206 0.00567
S13 0.00905 -0.00936 0.00385
S14 -0.00008 -0.00054 -0.00154
S15 0.00123 -0.00312 -0.00255
S16 -0.00131 -0.00147 0.00040
S17 -0.00374 -0.00467 -0.00074
S18 0.00162 0.00244 0.00447
Cu1 -0.00978 -0.02016 0.03537
Cu2 -0.00012 0.00429 0.00105
Ce1 -0.00029 0.00567 0.00595
Ce2 0.00096 0.00112 -0.00201
Ce3 -0.02079 -0.02883 0.01631
Ce4 -0.00069 -0.00360 0.00178

S6 moved by 0.00000 0.00000 0.01500
F1 -0.00239 0.00203 -0.00308
F2 0.00294 -0.00170 -0.00410
Si1 -0.00067 0.00046 -0.00009
Si2 -0.00123 0.00065 0.00136
Si3 0.00125 -0.00050 -0.00234
Si4 0.03788 -0.03261 0.03664
Si5 0.00027 0.00130 0.00647
Si6 0.00175 -0.00339 0.00383
S1 -0.00191 0.00152 0.00247
S2 0.01058 -0.00129 -0.00326
S3 -0.00154 -0.00003 -0.00474
S4 -0.00258 -0.00257 -0.00118
S5 -0.00426 -0.00310 0.00928
S6 -0.00546 0.09709 -0.12704
S7 -0.00146 -0.00171 -0.00187
S8 0.00086 -0.00364 0.00477
S9 0.00015 0.00112 0.00119
S10 0.00083 -0.00058 0.00299
S11 -0.00900 0.00560 -0.00110
S12 0.00058 0.00116 0.00405
S13 0.00608 -0.01070 -0.00216
S14 -0.00011 -0.00030 -0.00168
S15 0.00160 -0.00088 -0.00190
S16 -0.00156 -0.00259 0.00166
S17 -0.00344 -0.00334 -0.00077
S18 -0.00403 0.00189 0.01012
Cu1 -0.01204 -0.03416 0.05056
Cu2 0.00021 0.00402 0.00058
Ce1 -0.00027 0.00190 0.00637
Ce2 0.00044 0.00074 -0.00297
Ce3 -0.01224 -0.01402 0.01508
Ce4 -0.00121 -0.00237 0.00087

S6 moved by 0.00000 0.00000 -0.01500
F1 -0.00336 0.00254 -0.00493
F2 0.00278 -0.00285 -0.00390
Si1 -0.00055 0.00033 0.00137
Si2 0.00298 0.00075 -0.00379
Si3 -0.00290 -0.00085 -0.00009
Si4 -0.03657 0.03179 -0.03602
Si5 0.00078 0.00779 0.00152
Si6 -0.00275 -0.00575 0.00412
S1 0.00240 -0.00134 -0.00097
S2 -0.00772 0.00071 -0.00669
S3 -0.00117 0.00059 -0.00525
S4 0.00209 0.00241 0.00269
S5 0.00272 0.00106 -0.00631
S6 0.00666 -0.09593 0.12722
S7 -0.00120 -0.00194 -0.00215
S8 0.00056 0.00572 -0.00211
S9 -0.00125 -0.00372 0.00497
S10 0.00084 -0.00030 0.00181
S11 0.00732 -0.00475 0.00586
S12 0.00053 0.00142 0.00212
S13 -0.00551 0.01078 -0.00228
S14 -0.00043 0.00000 -0.00272
S15 0.00143 0.00397 0.00180
S16 -0.00148 -0.00050 -0.00173
S17 -0.00398 -0.00364 0.00008
S18 0.01162 0.00506 -0.01105
Cu1 0.01347 0.02817 -0.05247
Cu2 -0.00040 0.00484 0.00097
Ce1 0.00085 0.00152 0.00049
Ce2 -0.00019 -0.00006 -0.00016
Ce3 0.01187 0.01317 -0.01826
Ce4 0.00057 -0.00100 0.00594

S9 moved by 0.01500 0.00000 0.00000
F1 -0.00247 0.00191 -0.00358
F2 0.00239 -0.00197 -0.00365
Si1 -0.00188 0.00029 0.00180
Si2 0.06027 0.05581 -0.02702
Si3 -0.00096 0.00003 -0.00128
Si4 0.00037 -0.00234 0.00319
Si5 0.00081 0.00426 0.00207
Si6 0.00039 -0.00176 0.00289
S1 0.00033 -0.00087 0.00040
S2 0.00142 -0.00077 -0.00476
S3 -0.00078 -0.00460 -0.00733
S4 -0.00181 -0.00415 0.00323
S5 -0.00115 -0.00120 0.00089
S6 0.00119 0.00340 -0.00130
S7 -0.00024 -0.00169 -0.00204
S8 0.01205 0.01614 0.00086
S9 -0.10534 -0.06645 0.03341
S10 0.00024 -0.00039 0.00257
S11 0.00493 0.00089 0.00011
S12 0.00095 0.00060 0.00273
S13 0.00224 0.00419 0.00396
S14 0.00234 -0.00007 -0.00390
S15 0.01164 0.00805 -0.01094
S16 -0.00249 -0.00234 0.00013
S17 -0.00370 -0.00477 0.00131
S18 0.00285 0.00332 -0.00021
Cu1 0.00218 -0.00561 0.00138
Cu2 -0.00044 0.00424 0.00079
Ce1 0.00417 -0.00470 0.00716
Ce2 0.00428 0.00227 -0.00188
Ce3 0.00651 0.00056 -0.00331
Ce4 -0.00031 -0.00228 0.00239

S9 moved by -0.01500 0.00000 0.00000
F1 -0.00327 0.00266 -0.00442
F2 0.00334 -0.00260 -0.00436
Si1 0.00066 0.00051 -0.00049
Si2 -0.05916 -0.05700 0.02584
Si3 -0.00073 -0.00138 -0.00118
Si4 0.00083 0.00157 -0.00192
Si5 0.00026 0.00488 0.00598
Si6 -0.00142 -0.00737 0.00507
S1 0.00016 0.00104 0.00109
S2 0.00128 0.00017 -0.00526
S3 -0.00195 0.00514 -0.00268
S4 0.00130 0.00407 -0.00182
S5 -0.00031 -0.00079 0.00184
S6 0.00144 0.00027 -0.00269
S7 -0.00242 -0.00194 -0.00198
S8 -0.01054 -0.01442 0.00177
S9 0.10375 0.06709 -0.02915
S10 0.00142 -0.00048 0.00224
S11 -0.00667 0.00008 0.00473
S12 0.00015 0.00197 0.00343
S13 -0.00173 -0.00388 -0.00828
S14 -0.00283 -0.00022 -0.00053
S15 -0.00846 -0.00497 0.01105
S16 -0.00055 -0.00076 -0.00019
S17 -0.00371 -0.00225 -0.00195
S18 0.00455 0.00365 -0.00047
Cu1 -0.00202 -0.00324 0.00015
Cu2 0.00025 0.00463 0.00075
Ce1 -0.00260 0.00756 0.00007
Ce2 -0.00405 -0.00166 -0.00142
Ce3 -0.00668 -0.00121 0.00035
Ce4 -0.00030 -0.00111 0.00444

S9 moved by 0.00458 0.01428 0.00000
F1 -0.00267 0.00298 -0.00379
F2 0.00284 -0.00172 -0.00498
Si1 -0.00005 0.00377 0.00010
Si2 0.07544 0.12952 -0.05369
Si3 0.00171 -0.00079 -0.00082
Si4 -0.00133 -0.00323 -0.00170
Si5 0.00215 0.00342 0.01225
Si6 -0.00143 -0.00665 0.00349
S1 -0.00052 0.00128 0.00124
S2 0.00113 0.00286 -0.00621
S3 -0.00297 0.00418 -0.00068
S4 -0.00315 0.01176 -0.01046
S5 -0.00025 -0.00020 0.00135
S6 0.00303 0.00795 0.00053
S7 -0.00161 -0.00233 -0.00190
S8 0.01603 0.01221 0.00126
S9 -0.09297 -0.18531 0.06489
S10 0.00066 -0.00135 0.00286
S11 -0.00047 0.00082 0.00384
S12 0.00001 0.00095 0.00378
S13 0.00400 0.00077 0.00327
S14 0.00150 -0.00148 -0.00332
S15 0.00603 0.00040 -0.00730
S16 -0.00306 -0.00038 -0.00447
S17 -0.00460 -0.00380 -0.00076
S18 0.00370 0.00420 -0.00002
Cu1 0.00074 -0.00616 0.00123
Cu2 -0.00019 0.00391 0.00085
Ce1 -0.00895 0.01462 0.00165
Ce2 0.00331 0.00870 0.00181
Ce3 0.00324 0.00161 -0.00703
Ce4 -0.00130 -0.00254 0.00275

S9 moved by -0.00458 -0.01428 0.00000
F1 -0.00307 0.00159 -0.00422
F2 0.00289 -0.00284 -0.00302
Si1 -0.00115 -0.00300 0.00121
Si2 -0.07968 -0.13679 0.05638
Si3 -0.00337 -0.00057 -0.00167
Si4 0.00257 0.00245 0.00299
Si5 -0.00111 0.00565 -0.00436
Si6 0.00040 -0.00251 0.00450
S1 0.00099 -0.00110 0.00024
S2 0.00155 -0.00349 -0.00378
S3 0.00031 -0.00363 -0.00941
S4 0.00276 -0.01225 0.01221
S5 -0.00120 -0.00178 0.00139
S6 -0.00034 -0.00418 -0.00450
S7 -0.00103 -0.00128 -0.00212
S8 -0.01499 -0.01051 0.00141
S9 0.09818 0.19180 -0.06395
S10 0.00099 0.00049 0.00196
S11 -0.00117 0.00002 0.00096
S12 0.00108 0.00161 0.00242
S13 -0.00348 -0.00053 -0.00765
S14 -0.00204 0.00118 -0.00107
S15 -0.00304 0.00274 0.00728
S16 -0.00001 -0.00270 0.00434
S17 -0.00278 -0.00319 0.00011
S18 0.00370 0.00280 -0.00064
Cu1 -0.00055 -0.00267 0.00031
Cu2 0.00000 0.00495 0.00069
Ce1 0.00949 -0.01105 0.00515
Ce2 -0.00314 -0.00806 -0.00510
Ce3 -0.00345 -0.00232 0.00393
Ce4 0.00069 -0.00087 0.00405

S9 moved by 0.00000 0.00000 0.01500
F1 -0.00297 0.00355 -0.00483
F2 0.00267 -0.00233 -0.00330
Si1 -0.00017 0.00142 -0.00097
Si2 -0.02963 -0.04924 0.05030
Si3 -0.00128 -0.00108 -0.00461
Si4 0.00172 -0.00234 0.00424
Si5 0.00015 0.00429 0.00249
Si6 -0.00275 -0.00903 0.00471
S1 0.00020 0.00158 0.00221
S2 0.00004 0.00039 -0.00485
S3 -0.00250 0.00760 -0.00190
S4 0.00025 -0.00721 -0.00013
S5 -0.00010 -0.00085 0.00488
S6 0.00148 0.00279 -0.00390
S7 0.00052 0.00025 -0.00105
S8 0.00813 0.00622 -0.00384
S9 0.03137 0.05686 -0.08996
S10 -0.00040 -0.00115 0.00415
S11 -0.00235 0.00087 0.00046
S12 0.00089 0.00047 0.00698
S13 0.00692 0.00498 0.00591
S14 -0.00063 -0.00076 -0.00078
S15 -0.01343 -0.00529 0.00929
S16 -0.00109 -0.00578 0.00613
S17 -0.00421 -0.00360 -0.00016
S18 0.00400 0.00427 -0.00052
Cu1 0.00124 -0.00472 0.00175
Cu2 0.00016 0.00453 -0.00003
Ce1 0.00663 -0.00118 0.01635
Ce2 -0.00247 0.00106 -0.00353
Ce3 -0.00264 -0.00555 0.00525
Ce4 0.00025 -0.00101 -0.00068

S9 moved by 0.00000 0.00000 -0.01500
F1 -0.00275 0.00099 -0.00315
F2 0.00305 -0.00222 -0.00471
Si1 -0.00104 -0.00062 0.00226
Si2 0.03044 0.04919 -0.05302
Si3 -0.00040 -0.00028 0.00215
Si4 -0.00044 0.00160 -0.00292
Si5 0.00090 0.00482 0.00557
Si6 0.00175 -0.00007 0.00326
S1 0.00027 -0.00142 -0.00074
S2 0.00264 -0.00093 -0.00520
S3 -0.00021 -0.00715 -0.00812
S4 -0.00074 0.00705 0.00146
S5 -0.00134 -0.00114 -0.00217
S6 0.00117 0.00079 -0.00012
S7 -0.00323 -0.00392 -0.00298
S8 -0.00661 -0.00414 0.00660
S9 -0.03117 -0.05819 0.09639
S10 0.00210 0.00030 0.00064
S11 0.00062 -0.00003 0.00431
S12 0.00020 0.00212 -0.00084
S13 -0.00630 -0.00464 -0.01020
S14 0.00012 0.00047 -0.00363
S15 0.01617 0.00833 -0.00925
S16 -0.00193 0.00280 -0.00631
S17 -0.00320 -0.00339 -0.00053
S18 0.00341 0.00272 -0.00015
Cu1 -0.00104 -0.00415 -0.00021
Cu2 -0.00036 0.00433 0.00158
Ce1 -0.00583 0.00459 -0.00959
Ce2 0.00248 -0.00059 -0.00024
Ce3 0.00215 0.00518 -0.00764
Ce4 -0.00088 -0.00241 0.00753

S10 moved by 0.01500 0.00000 0.00000
F1 -0.00220 0.00224 -0.00404
F2 0.00282 -0.00070 -0.00228
Si1 0.09696 -0.03033 0.08034
Si2 0.00074 0.00022 -0.00096
Si3 -0.00219 0.00053 -0.00443
Si4 0.00145 0.00039 0.00014
Si5 0.00204 0.00374 0.00278
Si6 -0.00246 -0.00508 0.00427
S1 0.00111 0.00006 0.00118
S2 0.00125 -0.00001 -0.00471
S3 -0.00469 -0.00074 -0.00594
S4 -0.00045 0.00009 0.00093
S5 -0.00146 -0.00096 0.00150
S6 0.00116 0.00183 -0.00200
S7 0.01483 -0.00687 0.00620
S8 0.00162 0.00204 -0.00053
S9 -0.00111 -0.00126 0.00186
S10 -0.13922 0.03262 -0.08834
S11 -0.00180 0.00074 0.00429
S12 0.00629 -0.00018 0.00459
S13 -0.00082 -0.00002 -0.00338
S14 0.01395 0.00124 0.01237
S15 0.00160 0.00148 -0.00001
S16 -0.00054 -0.00795 -0.00133
S17 -0.00391 -0.00425 -0.00104
S18 0.00459 0.00411 0.00072
Cu1 0.00035 -0.00437 0.00067
Cu2 -0.00011 0.00501 0.00083
Ce1 0.00084 0.00239 0.00199
Ce2 -0.00083 -0.00232 -0.00985
Ce3 -0.00078 0.00045 -0.00184
Ce4 0.01100 0.00585 0.00608

S10 moved by -0.01500 0.00000 0.00000
F1 -0.00354 0.00234 -0.00396
F2 0.00291 -0.00388 -0.00574
Si1 -0.09451 0.02875 -0.07386
Si2 0.00090 0.00117 -0.00154
Si3 0.00058 -0.00194 0.00196
Si4 -0.00020 -0.00114 0.00118
Si5 -0.00099 0.00538 0.00523
Si6 0.00140 -0.00410 0.00372
S1 -0.00070 0.00008 0.00030
S2 0.00144 -0.00058 -0.00531
S3 0.00198 0.00142 -0.00420
S4 0.00000 -0.00025 0.00055
S5 0.00003 -0.00100 0.00127
S6 0.00152 0.00179 -0.00201
S7 -0.01735 0.00303 -0.01014
S8 -0.00017 -0.00008 0.00334
S9 0.00009 -0.00129 0.00436
S10 0.13789 -0.03131 0.08692
S11 0.00011 0.00010 0.00052
S12 -0.00532 0.00282 0.00160
S13 0.00132 0.00028 -0.00096
S14 -0.01455 -0.00148 -0.01658
S15 0.00147 0.00166 -0.00004
S16 -0.00248 0.00495 0.00128
S17 -0.00352 -0.00278 0.00040
S18 0.00284 0.00290 -0.00137
Cu1 -0.00016 -0.00449 0.00087
Cu2 -0.00006 0.00385 0.00073
Ce1 -0.00026 0.00108 0.00477
Ce2 0.00037 0.00305 0.00732
Ce3 0.00055 -0.00127 -0.00137
Ce4 -0.01155 -0.00908 0.00079

S10 moved by 0.00458 0.01428 0.00000
F1 -0.00350 0.00486 -0.00355
F2 0.00332 -0.00053 -0.00244
Si1 0.00155 0.02761 -0.00438
Si2 0.00021 0.00157 -0.00062
Si3 0.00067 -0.00177 0.00000
Si4 0.00057 -0.00137 0.00027
Si5 0.00155 0.00238 0.00390
Si6 -0.00266 -0.01476 0.00096
S1 0.00270 0.00475 0.00219
S2 0.00158 0.00091 -0.00534
S3 -0.00267 0.00879 -0.02371
S4 -0.00035 0.00021 -0.00026
S5 -0.00248 -0.00022 -0.00015
S6 0.00112 0.00227 -0.00214
S7 -0.00734 -0.00368 -0.00447
S8 0.00120 0.00066 0.00078
S9 -0.00069 -0.00223 0.00199
S10 -0.01121 -0.07154 0.01423
S11 -0.00084 0.00050 0.00288
S12 0.00273 0.00112 0.00311
S13 0.00076 0.00178 -0.00851
S14 0.01151 -0.00377 0.00914
S15 0.00152 0.00092 -0.00047
S16 -0.00742 0.00158 0.00323
S17 -0.00448 -0.00243 0.00089
S18 0.00502 0.00717 0.00286
Cu1 0.00028 -0.00475 0.00064
Cu2 -0.00035 0.00378 0.00061
Ce1 0.00129 0.00502 0.00425
Ce2 -0.00220 0.01122 -0.00347
Ce3 -0.00012 0.00044 -0.00073
Ce4 0.00873 0.01949 0.00834

S10 moved by -0.00458 -0.01428 0.00000
F1 -0.00223 -0.00028 -0.00444
F2 0.00236 -0.00403 -0.00558
Si1 -0.00325 -0.02636 0.00508
Si2 0.00146 -0.00019 -0.00186
Si3 -0.00237 0.00042 -0.00248
Si4 0.00066 0.00060 0.00103
Si5 -0.00049 0.00668 0.00407
Si6 0.00160 0.00554 0.00695
S1 -0.00215 -0.00451 -0.00070
S2 0.00112 -0.00148 -0.00470
S3 0.00000 -0.00809 0.01385
S4 -0.00012 -0.00038 0.00173
S5 0.00100 -0.00177 0.00287
S6 0.00153 0.00135 -0.00187
S7 0.00461 0.00011 0.00040
S8 0.00026 0.00136 0.00194
S9 -0.00038 -0.00034 0.00417
S10 0.01259 0.06797 -0.00916
S11 -0.00086 0.00034 0.00190
S12 -0.00163 0.00146 0.00308
S13 -0.00027 -0.00151 0.00404
S14 -0.01204 0.00341 -0.01348
S15 0.00152 0.00221 0.00041
S16 0.00431 -0.00465 -0.00325
S17 -0.00293 -0.00457 -0.00156
S18 0.00240 -0.00011 -0.00346
Cu1 -0.00008 -0.00412 0.00089
Cu2 0.00016 0.00506 0.00093
Ce1 -0.00067 -0.00156 0.00257
Ce2 0.00246 -0.01046 0.00028
Ce3 -0.00006 -0.00119 -0.00238
Ce4 -0.00852 -0.02092 -0.00122

S10 moved by 0.00000 0.00000 0.01500
F1 -0.00200 -0.00030 -0.00416
F2 0.00326 -0.00066 -0.00193
Si1 0.08757 -0.03992 0.11488
Si2 0.00108 0.00057 -0.00293
Si3 -0.00093 0.00202 0.00222
Si4 0.00252 0.00199 0.00056
Si5 -0.00044 0.00401 0.00164
Si6 0.00056 0.00333 0.00937
S1 -0.00020 -0.00138 -0.00059
S2 0.00140 -0.00038 -0.00454
S3 -0.00062 -0.01560 0.00741
S4 0.00017 -0.00061 0.00227
S5 -0.00074 -0.00172 0.00094
S6 0.00168 0.00067 -0.00142
S7 -0.00323 -0.00123 -0.00552
S8 0.00044 0.00055 0.00270
S9 -0.00038 -0.00086 0.00483
S10 -0.08917 0.04140 -0.17373
S11 -0.00273 0.00052 0.00407
S12 0.00283 -0.00094 0.00117
S13 -0.00200 -0.00540 0.00754
S14 0.01384 0.00379 0.00473
S15 0.00124 0.00193 0.00066
S16 -0.00224 0.00211 -0.00278
S17 -0.00430 -0.00246 0.00242
S18 0.00305 0.00171 -0.00213
Cu1 0.00001 -0.00420 0.00060
Cu2 -0.00020 0.00452 0.00106
Ce1 0.00045 0.00045 -0.00117
Ce2 -0.01387 -0.00140 0.02153
Ce3 -0.00087 -0.00050 -0.00277
Ce4 0.00383 0.00796 0.01310

S10 moved by 0.00000 0.00000 -0.01500
F1 -0.00370 0.00482 -0.00384
F2 0.00245 -0.00393 -0.00609
Si1 -0.08358 0.03813 -0.11015
Si2 0.00061 0.00081 0.00045
Si3 -0.00077 -0.00341 -0.00475
Si4 -0.00130 -0.00275 0.00068
Si5 0.00148 0.00511 0.00634
Si6 -0.00159 -0.01239 -0.00131
S1 0.00067 0.00154 0.00208
S2 0.00129 -0.00021 -0.00547
S3 -0.00212 0.01577 -0.01711
S4 -0.00066 0.00044 -0.00078
S5 -0.00071 -0.00026 0.00180
S6 0.00097 0.00298 -0.00259
S7 0.00050 -0.00238 0.00145
S8 0.00102 0.00146 0.00000
S9 -0.00071 -0.00171 0.00133
S10 0.08619 -0.03940 0.17480
S11 0.00103 0.00035 0.00070
S12 -0.00180 0.00357 0.00504
S13 0.00256 0.00580 -0.01215
S14 -0.01410 -0.00397 -0.00901
S15 0.00180 0.00120 -0.00073
S16 -0.00076 -0.00523 0.00266
S17 -0.00309 -0.00458 -0.00314
S18 0.00435 0.00526 0.00143
Cu1 0.00018 -0.00466 0.00095
Cu2 0.00002 0.00433 0.00048
Ce1 0.00015 0.00297 0.00798
Ce2 0.01332 0.00198 -0.02420
Ce3 0.00070 -0.00025 -0.00033
Ce4 -0.00442 -0.01139 -0.00646

S13 moved by 0.01500 0.00000 0.00000
F1 -0.00295 0.00287 -0.00459
F2 0.00212 -0.00160 -0.00373
Si1 -0.00035 0.00087 0.00105
Si2 0.00071 -0.00144 0.00067
Si3 -0.00251 -0.00268 0.00034
Si4 0.03837 0.03054 -0.02256
Si5 0.00313 -0.00005 0.00586
Si6 0.00010 -0.00511 0.00498
S1 0.00072 0.00007 0.00039
S2 0.00589 0.01282 -0.00741
S3 -0.00144 0.00054 -0.00576
S4 -0.00107 -0.00032 -0.00010
S5 0.00149 -0.00587 -0.00291
S6 -0.00182 -0.00634 0.00381
S7 -0.00100 -0.00213 -0.00217
S8 0.00222 0.00039 0.00118
S9 0.00145 0.00200 0.00966
S10 -0.00022 0.00046 0.00013
S11 0.01334 0.00824 -0.01172
S12 0.00314 0.00232 0.00350
S13 -0.08659 -0.02775 0.03555
S14 -0.00005 -0.00043 -0.00263
S15 0.00714 0.00320 -0.00117
S16 -0.00117 -0.00117 -0.00007
S17 -0.00311 -0.00124 -0.00064
S18 0.00354 0.00335 -0.00076
Cu1 0.00069 -0.00394 0.00021
Cu2 -0.00037 0.00523 0.00052
Ce1 0.00649 -0.00047 -0.00249
Ce2 -0.00052 0.00045 -0.00251
Ce3 0.01082 -0.01061 0.00067
Ce4 0.00179 -0.00220 0.00274

S13 moved by -0.01500 0.00000 0.00000
F1 -0.00279 0.00169 -0.00340
F2 0.00360 -0.00294 -0.00427
Si1 -0.00090 -0.00008 0.00023
Si2 0.00100 0.00282 -0.00309
Si3 0.00082 0.00131 -0.00280
Si4 -0.03741 -0.03052 0.02338
Si5 -0.00215 0.00921 0.00215
Si6 -0.00111 -0.00401 0.00299
S1 -0.00023 0.00010 0.00110
S2 -0.00326 -0.01329 -0.00258
S3 -0.00127 0.00001 -0.00422
S4 0.00059 0.00015 0.00159
S5 -0.00293 0.00395 0.00566
S6 0.00457 0.00993 -0.00778
S7 -0.00166 -0.00152 -0.00185
S8 -0.00081 0.00161 0.00154
S9 -0.00254 -0.00459 -0.00357
S10 0.00195 -0.00134 0.00469
S11 -0.01519 -0.00732 0.01622
S12 -0.00201 0.00027 0.00274
S13 0.08913 0.02656 -0.03893
S14 -0.00048 0.00014 -0.00176
S15 -0.00410 -0.00017 0.00101
S16 -0.00187 -0.00190 -0.00003
S17 -0.00426 -0.00572 -0.00005
S18 0.00386 0.00361 0.00006
Cu1 -0.00049 -0.00493 0.00134
Cu2 0.00019 0.00363 0.00102
Ce1 -0.00589 0.00372 0.00921
Ce2 0.00076 0.00020 -0.00060
Ce3 -0.01269 0.01055 -0.00411
Ce4 -0.00244 -0.00116 0.00415

S13 moved by 0.00458 0.01428 0.00000
F1 -0.00311 0.00302 -0.00420
F2 0.00239 -0.00051 -0.00400
Si1 0.00123 0.00051 0.00081
Si2 0.00057 -0.00215 -0.00243
Si3 -0.00015 0.00153 -0.00236
Si4 0.04518 0.11833 -0.06869
Si5 0.00210 -0.00663 0.00784
Si6 -0.00059 -0.00703 0.00331
S1 -0.00028 0.00037 0.00146
S2 0.01207 0.02293 -0.00752
S3 -0.00104 0.00199 -0.00519
S4 -0.00079 0.00246 -0.00034
S5 -0.00481 0.00228 0.00528
S6 -0.00174 0.00946 -0.01056
S7 -0.00144 -0.00145 -0.00191
S8 -0.00259 0.00410 0.00308
S9 0.00389 -0.00084 0.00967
S10 0.00037 0.00154 -0.00361
S11 0.00480 -0.00119 -0.00560
S12 0.00141 0.00024 0.00378
S13 -0.05429 -0.17802 0.07534
S14 -0.00047 -0.00087 -0.00177
S15 0.00312 0.00161 0.00110
S16 -0.00159 -0.00233 0.00053
S17 -0.00243 0.00648 -0.00265
S18 0.00340 0.00473 0.00051
Cu1 -0.00093 -0.00569 0.00121
Cu2 -0.00008 0.00378 0.00102
Ce1 0.00350 0.00812 0.01000
Ce2 -0.00116 0.00110 -0.00304
Ce3 -0.00680 0.01073 -0.00297
Ce4 0.00024 0.00143 0.00193

S13 moved by -0.00458 -0.01428 0.00000
F1 -0.00262 0.00154 -0.00379
F2 0.00332 -0.00403 -0.00399
Si1 -0.00245 0.00027 0.00051
Si2 0.00114 0.00352 -0.00003
Si3 -0.00154 -0.00286 -0.00008
Si4 -0.04100 -0.11209 0.06391
Si5 -0.00098 0.01570 0.00018
Si6 -0.00042 -0.00210 0.00466
S1 0.00076 -0.00019 0.00003
S2 -0.00904 -0.02301 -0.00251
S3 -0.00168 -0.00144 -0.00482
S4 0.00028 -0.00265 0.00182
S5 0.00330 -0.00427 -0.00250
S6 0.00436 -0.00568 0.00636
S7 -0.00123 -0.00218 -0.00210
S8 0.00407 -0.00212 -0.00039
S9 -0.00500 -0.00169 -0.00353
S10 0.00132 -0.00238 0.00846
S11 -0.00648 0.00207 0.01034
S12 -0.00031 0.00233 0.00238
S13 0.05120 0.17081 -0.07347
S14 -0.00006 0.00058 -0.00264
S15 -0.00016 0.00154 -0.00119
S16 -0.00144 -0.00074 -0.00065
S17 -0.00492 -0.01354 0.00198
S18 0.00402 0.00224 -0.00121
Cu1 0.00109 -0.00316 0.00035
Cu2 -0.00012 0.00509 0.00052
Ce1 -0.00274 -0.00478 -0.00342
Ce2 0.00139 -0.00046 -0.00005
Ce3 0.00681 -0.01158 -0.00010
Ce4 -0.00085 -0.00475 0.00503

S13 moved by 0.00000 0.00000 0.01500
F1 -0.00237 0.00177 -0.00283
F2 0.00274 -0.00211 -0.00450
Si1 -0.00208 0.00051 -0.00133
Si2 0.00058 -0.00168 0.00308
Si3 0.00049 -0.00022 -0.00413
Si4 -0.02655 -0.06260 0.07164
Si5 0.00294 0.00297 0.00610
Si6 -0.00133 -0.00433 0.00187
S1 -0.00057 0.00106 0.00241
S2 0.00300 0.00412 -0.00859
S3 -0.00126 -0.00028 -0.00304
S4 -0.00016 0.00151 -0.00089
S5 -0.00617 0.00581 0.00515
S6 0.00272 -0.00485 -0.00192
S7 -0.00123 -0.00115 -0.00149
S8 -0.00234 0.00185 0.00329
S9 0.00552 0.00247 0.01109
S10 -0.00041 -0.00671 0.01231
S11 -0.01518 -0.00673 0.00922
S12 0.00225 0.00193 0.00452
S13 0.03653 0.06513 -0.12789
S14 0.00016 -0.00075 -0.00025
S15 -0.00099 0.00138 -0.00300
S16 -0.00174 -0.00204 0.00160
S17 -0.00306 -0.00331 -0.00222
S18 0.00387 0.00459 0.00130
Cu1 0.00031 -0.00505 0.00071
Cu2 0.00014 0.00306 0.00096
Ce1 -0.00554 0.01169 0.03023
Ce2 0.00058 0.00091 -0.00633
Ce3 0.01104 -0.00341 0.01121
Ce4 -0.00191 -0.00555 -0.00824

S13 moved by 0.00000 0.00000 -0.01500
F1 -0.00335 0.00279 -0.00516
F2 0.00298 -0.00246 -0.00351
Si1 0.00090 0.00026 0.00265
Si2 0.00108 0.00303 -0.00559
Si3 -0.00216 -0.00115 0.00166
Si4 0.02916 0.06503 -0.07142
Si5 -0.00188 0.00620 0.00188
Si6 0.00029 -0.00481 0.00611
S1 0.00105 -0.00087 -0.00091
S2 -0.00034 -0.00483 -0.00143
S3 -0.00146 0.00085 -0.00696
S4 -0.00034 -0.00168 0.00238
S5 0.00465 -0.00769 -0.00242
S6 -0.00011 0.00857 -0.00203
S7 -0.00144 -0.00246 -0.00252
S8 0.00380 0.00015 -0.00057
S9 -0.00671 -0.00509 -0.00502
S10 0.00202 0.00570 -0.00737
S11 0.01376 0.00772 -0.00453
S12 -0.00112 0.00066 0.00166
S13 -0.03795 -0.06709 0.12534
S14 -0.00069 0.00044 -0.00414
S15 0.00404 0.00177 0.00293
S16 -0.00131 -0.00104 -0.00169
S17 -0.00437 -0.00372 0.00154
S18 0.00355 0.00242 -0.00195
Cu1 -0.00012 -0.00380 0.00083
Cu2 -0.00033 0.00578 0.00058
Ce1 0.00673 -0.00925 -0.02435
Ce2 -0.00037 -0.00025 0.00318
Ce3 -0.01125 0.00268 -0.01416
Ce4 0.00128 0.00214 0.01503

S15 moved by 0.01500 0.00000 0.00000
F1 -0.00293 0.00210 -0.00436
F2 0.00718 -0.00750 0.00019
Si1 -0.00117 0.00053 0.00080
Si2 0.05940 -0.01530 -0.07188
Si3 0.00022 -0.00042 -0.00113
Si4 -0.00115 0.00047 0.00242
Si5 -0.00217 0.00636 -0.00302
Si6 -0.00006 -0.00439 0.00496
S1 0.00012 -0.00013 0.00049
S2 0.00189 0.00085 -0.00396
S3 -0.00122 0.00062 -0.00455
S4 0.00989 -0.00908 -0.00645
S5 -0.00033 -0.00091 0.00168
S6 0.00273 0.00166 -0.00191
S7 -0.00129 -0.00205 -0.00197
S8 -0.00370 0.00227 0.00757
S9 0.00946 0.00030 -0.01181
S10 0.00089 -0.00044 0.00213
S11 0.00015 -0.00604 0.00313
S12 -0.00041 0.00000 0.00266
S13 0.00585 0.00012 -0.00472
S14 0.00008 -0.00035 -0.00200
S15 -0.10751 0.00635 0.08135
S16 -0.00207 -0.00151 -0.00081
S17 0.00856 0.00449 -0.00110
S18 0.00347 0.00363 -0.00035
Cu1 0.00084 -0.00450 0.00107
Cu2 -0.00009 0.00416 0.00093
Ce1 0.00463 0.00519 0.01251
Ce2 0.00197 0.00212 -0.00036
Ce3 0.00748 0.01294 -0.00493
Ce4 -0.00070 -0.00155 0.00348

S15 moved by -0.01500 0.00000 0.00000
F1 -0.00279 0.00245 -0.00363
F2 -0.00151 0.00287 -0.00809
Si1 -0.00005 0.00026 0.00051
Si2 -0.05750 0.01604 0.06683
Si3 -0.00190 -0.00096 -0.00132
Si4 0.00240 -0.00127 -0.00109
Si5 0.00323 0.00268 0.01101
Si6 -0.00097 -0.00474 0.00303
S1 0.00035 0.00031 0.00101
S2 0.00078 -0.00144 -0.00606
S3 -0.00149 -0.00007 -0.00546
S4 -0.01035 0.00873 0.00785
S5 -0.00114 -0.00108 0.00104
S6 -0.00010 0.00196 -0.00207
S7 -0.00137 -0.00159 -0.00204
S8 0.00517 -0.00025 -0.00474
S9 -0.01065 -0.00278 0.01780
S10 0.00078 -0.00043 0.00268
S11 -0.00181 0.00694 0.00165
S12 0.00154 0.00258 0.00350
S13 -0.00538 0.00027 0.00032
S14 -0.00062 0.00005 -0.00242
S15 0.11181 -0.00229 -0.07799
S16 -0.00096 -0.00156 0.00071
S17 -0.01620 -0.01170 0.00049
S18 0.00396 0.00336 -0.00033
Cu1 -0.00064 -0.00435 0.00047
Cu2 -0.00010 0.00470 0.00062
Ce1 -0.00514 -0.00184 -0.00655
Ce2 -0.00172 -0.00144 -0.00279
Ce3 -0.00774 -0.01357 0.00178
Ce4 0.00009 -0.00185 0.00334

S15 moved by 0.00458 0.01428 0.00000
F1 -0.00276 0.00263 -0.00368
F2 0.00045 0.00217 -0.00799
Si1 -0.00104 0.00181 0.00033
Si2 0.00775 0.02331 0.00372
Si3 -0.00018 -0.00095 -0.00220
Si4 0.00116 -0.00117 -0.00263
Si5 0.00169 -0.00048 0.00511
Si6 -0.00071 -0.00541 0.00297
S1 -0.00001 0.00053 0.00109
S2 0.00114 0.00336 -0.00388
S3 -0.00131 -0.00007 -0.00431
S4 -0.00893 0.00371 0.00557
S5 0.00044 -0.00021 0.00402
S6 0.00584 0.00517 -0.00432
S7 -0.00109 -0.00202 -0.00100
S8 -0.00161 -0.00035 0.01652
S9 0.00875 -0.00398 -0.00796
S10 0.00075 -0.00105 0.00268
S11 -0.00672 0.00352 -0.00091
S12 -0.00051 0.00230 0.00707
S13 0.00359 -0.00036 -0.00317
S14 0.00019 -0.00112 -0.00165
S15 -0.02811 -0.10171 -0.00422
S16 -0.00167 -0.00211 0.00022
S17 0.00774 0.00390 -0.00180
S18 0.00373 0.00433 -0.00030
Cu1 0.00016 -0.00628 0.00070
Cu2 -0.00033 0.00378 0.00101
Ce1 -0.00156 0.01498 0.00573
Ce2 0.00220 0.00396 -0.00277
Ce3 0.01146 0.04925 -0.00631
Ce4 -0.00048 -0.00141 0.00237

S15 moved by -0.00458 -0.01428 0.00000
F1 -0.00297 0.00193 -0.00432
F2 0.00531 -0.00672 0.00003
Si1 -0.00019 -0.00100 0.00099
Si2 -0.00641 -0.02158 -0.00530
Si3 -0.00147 -0.00042 -0.00029
Si4 0.00005 0.00040 0.00394
Si5 -0.00065 0.00951 0.00299
Si6 -0.00032 -0.00371 0.00501
S1 0.00047 -0.00034 0.00040
S2 0.00153 -0.00392 -0.00615
S3 -0.00140 0.00064 -0.00570
S4 0.00848 -0.00380 -0.00409
S5 -0.00187 -0.00175 -0.00120
S6 -0.00310 -0.00149 0.00026
S7 -0.00157 -0.00161 -0.00301
S8 0.00309 0.00243 -0.01380
S9 -0.00978 0.00140 0.01406
S10 0.00089 0.00020 0.00215
S11 0.00496 -0.00269 0.00563
S12 0.00157 0.00028 -0.00083
S13 -0.00304 0.00064 -0.00127
S14 -0.00072 0.00082 -0.00274
S15 0.03073 0.10115 0.00321
S16 -0.00138 -0.00098 -0.00028
S17 -0.01542 -0.01104 0.00121
S18 0.00367 0.00270 -0.00034
Cu1 0.00004 -0.00259 0.00084
Cu2 0.00014 0.00507 0.00054
Ce1 0.00209 -0.01145 0.00115
Ce2 -0.00193 -0.00324 -0.00049
Ce3 -0.01069 -0.04682 0.00304
Ce4 -0.00011 -0.00203 0.00442

S15 moved by 0.00000 0.00000 0.01500
F1 -0.00270 0.00257 -0.00363
F2 0.00788 -0.00851 -0.00238
Si1 -0.00130 0.00106 -0.00089
Si2 -0.06956 0.03632 0.16811
Si3 -0.00257 -0.00254 -0.00258
Si4 0.00051 -0.00196 0.00439
Si5 -0.00087 0.00393 0.00998
Si6 -0.00035 -0.00527 0.00245
S1 -0.00022 0.00121 0.00192
S2 0.00034 -0.00028 -0.00598
S3 -0.00119 0.00052 -0.00437
S4 -0.00408 0.00363 -0.00127
S5 -0.00040 -0.00049 0.00260
S6 0.00395 0.00359 -0.00386
S7 -0.00100 -0.00145 -0.00033
S8 0.00006 0.00671 0.01568
S9 -0.01137 -0.00536 0.01229
S10 0.00083 -0.00088 0.00310
S11 0.00048 -0.00342 -0.00030
S12 0.00038 0.00602 0.00936
S13 -0.00086 0.00171 -0.00519
S14 -0.00025 -0.00077 -0.00057
S15 0.07818 -0.02590 -0.22422
S16 -0.00075 -0.00204 0.00156
S17 -0.00711 -0.00447 -0.00315
S18 0.00306 0.00440 0.00026
Cu1 0.00073 -0.00558 0.00120
Cu2 0.00048 0.00437 0.00020
Ce1 0.01360 0.00501 0.02525
Ce2 0.00049 0.00253 -0.00680
Ce3 -0.00680 -0.01292 0.00597
Ce4 0.00042 -0.00174 0.00123

S15 moved by 0.00000 0.00000 -0.01500
F1 -0.00304 0.00199 -0.00437
F2 -0.00208 0.00384 -0.00562
Si1 0.00009 -0.00028 0.00223
Si2 0.07754 -0.03849 -0.18068
Si3 0.00089 0.00116 0.00015
Si4 0.00067 0.00119 -0.00302
Si5 0.00194 0.00519 -0.00203
Si6 -0.00068 -0.00385 0.00554
S1 0.00068 -0.00103 -0.00043
S2 0.00234 -0.00034 -0.00404
S3 -0.00151 0.00006 -0.00563
S4 0.00366 -0.00381 0.00277
S5 -0.00106 -0.00148 0.00012
S6 -0.00129 0.00003 -0.00015
S7 -0.00167 -0.00219 -0.00370
S8 0.00136 -0.00500 -0.01337
S9 0.01062 0.00291 -0.00624
S10 0.00081 0.00004 0.00171
S11 -0.00213 0.00422 0.00513
S12 0.00068 -0.00335 -0.00307
S13 0.00134 -0.00140 0.00075
S14 -0.00030 0.00048 -0.00385
S15 -0.08120 0.03310 0.23471
S16 -0.00229 -0.00103 -0.00164
S17 -0.00023 -0.00250 0.00247
S18 0.00435 0.00260 -0.00091
Cu1 -0.00056 -0.00325 0.00031
Cu2 -0.00067 0.00450 0.00133
Ce1 -0.01362 -0.00162 -0.01872
Ce2 -0.00024 -0.00185 0.00360
Ce3 0.00656 0.01185 -0.00891
Ce4 -0.00099 -0.00170 0.00559

S17 moved by 0.01500 0.00000 0.00000
F1 -0.00297 0.00235 -0.00400
F2 0.01974 0.00442 -0.00575
Si1 0.00160 -0.00019 -0.00011
Si2 -0.00413 0.00843 -0.00009
Si3 0.00240 -0.00157 -0.00279
Si4 -0.00307 -0.00235 -0.00365
Si5 0.20623 0.07460 0.02501
Si6 -0.00048 -0.00439 0.00378
S1 0.00017 0.00113 0.00033
S2 0.00512 0.00572 -0.00326
S3 -0.00191 -0.00029 -0.00452
S4 0.01540 -0.00181 0.01735
S5 0.00040 -0.00827 0.00587
S6 0.00363 0.00109 -0.00174
S7 -0.00026 0.00002 0.00582
S8 0.00443 -0.00013 0.00177
S9 -0.00053 -0.00223 0.00258
S10 0.00064 -0.00121 0.00179
S11 0.00002 0.00152 0.00302
S12 -0.00030 0.00155 0.00281
S13 0.00083 0.00122 -0.00156
S14 -0.00044 -0.00043 -0.00237
S15 0.01400 0.00983 -0.00350
S16 -0.00177 -0.00142 0.00060
S17 -0.28280 -0.07726 -0.07346
S18 0.00409 0.00383 0.00005
Cu1 -0.00135 -0.00497 0.00002
Cu2 0.01661 -0.00426 0.02470
Ce1 0.00613 -0.00167 0.01152
Ce2 -0.00065 -0.00019 -0.00168
Ce3 0.00101 -0.00073 -0.00182
Ce4 -0.00177 -0.00234 0.00333

S17 moved by -0.01500 0.00000 0.00000
F1 -0.00276 0.00221 -0.00399
F2 -0.01479 -0.00915 -0.00211
Si1 -0.00282 0.00095 0.00144
Si2 0.00595 -0.00716 -0.00244
Si3 -0.00410 0.00020 0.00034
Si4 0.00438 0.00164 0.00498
Si5 -0.21928 -0.07240 -0.01870
Si6 -0.00054 -0.00474 0.00421
S1 0.00033 -0.00095 0.00116
S2 -0.00254 -0.00658 -0.00685
S3 -0.00081 0.00087 -0.00549
S4 -0.01630 0.00159 -0.01644
S5 -0.00188 0.00627 -0.00316
S6 -0.00098 0.00250 -0.00227
S7 -0.00244 -0.00362 -0.00981
S8 -0.00304 0.00216 0.00093
S9 -0.00056 -0.00032 0.00357
S10 0.00106 0.00032 0.00299
S11 -0.00176 -0.00068 0.00172
S12 0.00141 0.00102 0.00338
S13 -0.00036 -0.00104 -0.00284
S14 -0.00009 0.00013 -0.00202
S15 -0.01079 -0.00653 0.00338
S16 -0.00126 -0.00165 -0.00071
S17 0.29031 0.07816 0.07391
S18 0.00332 0.00313 -0.00075
Cu1 0.00158 -0.00387 0.00154
Cu2 -0.01662 0.01267 -0.02215
Ce1 -0.00543 0.00503 -0.00464
Ce2 0.00087 0.00084 -0.00141
Ce3 -0.00120 0.00001 -0.00124
Ce4 0.00114 -0.00101 0.00350

S17 moved by 0.00458 0.01428 0.00000
F1 -0.00292 0.00204 -0.00447
F2 0.00739 -0.00417 -0.00337
Si1 0.00144 -0.00019 0.00074
Si2 -0.00131 0.00382 -0.00099
Si3 -0.00107 -0.00168 0.00025
Si4 -0.00566 -0.00514 -0.00753
Si5 0.13209 0.07518 0.01452
Si6 -0.00102 -0.00284 0.00571
S1 0.00110 0.00096 -0.00180
S2 0.01724 0.01541 0.00032
S3 -0.00186 -0.00044 -0.00516
S4 0.00409 -0.00646 0.00280
S5 -0.00486 0.00644 -0.00186
S6 0.00166 0.00289 -0.00179
S7 -0.00183 0.00003 0.00185
S8 0.00336 0.00053 0.00097
S9 -0.00172 -0.00148 0.00285
S10 0.00007 0.00065 0.00323
S11 0.00000 0.00420 0.00427
S12 0.00010 0.00210 0.00229
S13 0.00254 0.00982 -0.00183
S14 -0.00044 0.00107 -0.00329
S15 0.01312 0.00913 -0.00201
S16 -0.00148 -0.00073 -0.00069
S17 -0.16154 -0.11691 0.01472
S18 0.00414 0.00312 -0.00088
Cu1 0.00002 -0.00418 0.00055
Cu2 -0.00290 0.01039 -0.01847
Ce1 -0.00020 0.00587 -0.00291
Ce2 -0.00075 -0.00127 -0.00104
Ce3 0.00178 -0.00400 -0.00311
Ce4 -0.00056 -0.00419 0.00613

S17 moved by -0.00458 -0.01428 0.00000
F1 -0.00281 0.00252 -0.00353
F2 -0.00177 -0.00029 -0.00464
Si1 -0.00268 0.00100 0.00063
Si2 0.00299 -0.00243 -0.00156
Si3 -0.00061 0.00032 -0.00271
Si4 0.00694 0.00437 0.00899
Si5 -0.13787 -0.06701 -0.00710
Si6 -0.00002 -0.00628 0.00229
S1 -0.00067 -0.00081 0.00328
S2 -0.01494 -0.01643 -0.01046
S3 -0.00086 0.00100 -0.00488
S4 -0.00453 0.00624 -0.00141
S5 0.00344 -0.00843 0.00462
S6 0.00097 0.00075 -0.00225
S7 -0.00089 -0.00367 -0.00596
S8 -0.00188 0.00146 0.00179
S9 0.00065 -0.00108 0.00333
S10 0.00158 -0.00147 0.00159
S11 -0.00169 -0.00339 0.00051
S12 0.00097 0.00045 0.00391
S13 -0.00211 -0.00949 -0.00260
S14 -0.00008 -0.00135 -0.00112
S15 -0.00987 -0.00586 0.00196
S16 -0.00156 -0.00236 0.00062
S17 0.16132 0.11041 -0.01402
S18 0.00326 0.00391 0.00025
Cu1 0.00018 -0.00468 0.00099
Cu2 0.00279 -0.00132 0.01997
Ce1 0.00073 -0.00203 0.00922
Ce2 0.00102 0.00200 -0.00218
Ce3 -0.00201 0.00324 -0.00009
Ce4 -0.00002 0.00071 0.00064

S17 moved by 0.00000 0.00000 0.01500
F1 -0.00263 0.00242 -0.00295
F2 -0.01133 -0.00392 -0.00750
Si1 -0.00081 0.00007 -0.00201
Si2 -0.00290 0.00802 0.00170
Si3 -0.00044 -0.00008 -0.00171
Si4 0.00223 0.00080 0.00491
Si5 0.03742 0.01586 0.03478
Si6 0.00009 -0.00632 0.00099
S1 -0.00104 -0.00147 0.00444
S2 -0.00176 -0.00459 -0.01171
S3 -0.00137 0.00041 -0.00395
S4 0.02048 -0.00359 0.01488
S5 0.00299 -0.00838 0.00494
S6 0.00068 0.00245 -0.00243
S7 0.00438 0.00148 0.00864
S8 0.00228 -0.00028 0.00373
S9 0.00109 -0.00226 0.00325
S10 0.00010 0.00112 0.00521
S11 -0.00188 -0.00254 0.00064
S12 0.00041 0.00102 0.00290
S13 -0.00005 -0.00219 -0.00406
S14 0.00016 -0.00120 -0.00060
S15 0.00072 0.00024 -0.00285
S16 -0.00151 -0.00156 0.00053
S17 -0.07912 0.03554 -0.13049
S18 0.00331 0.00424 0.00082
Cu1 -0.00111 -0.00527 -0.00019
Cu2 0.02437 -0.02177 0.05483
Ce1 0.00588 -0.00691 0.02449
Ce2 0.00086 0.00012 -0.00403
Ce3 -0.00037 0.00020 0.00015
Ce4 -0.00114 -0.00164 0.00272

S17 moved by 0.00000 0.00000 -0.01500
F1 -0.00309 0.00214 -0.00505
F2 0.01709 -0.00054 -0.00055
Si1 -0.00047 0.00075 0.00337
Si2 0.00456 -0.00665 -0.00420
Si3 -0.00126 -0.00131 -0.00070
Si4 -0.00102 -0.00161 -0.00369
Si5 -0.03503 -0.00638 -0.02638
Si6 -0.00112 -0.00282 0.00700
S1 0.00147 0.00159 -0.00288
S2 0.00452 0.00408 0.00174
S3 -0.00133 0.00015 -0.00608
S4 -0.02138 0.00352 -0.01366
S5 -0.00439 0.00629 -0.00220
S6 0.00198 0.00118 -0.00157
S7 -0.00693 -0.00504 -0.01251
S8 -0.00085 0.00229 -0.00105
S9 -0.00216 -0.00029 0.00290
S10 0.00154 -0.00194 -0.00036
S11 0.00021 0.00345 0.00419
S12 0.00067 0.00156 0.00327
S13 0.00055 0.00247 -0.00030
S14 -0.00069 0.00089 -0.00384
S15 0.00231 0.00287 0.00277
S16 -0.00154 -0.00150 -0.00063
S17 0.06840 -0.04191 0.12723
S18 0.00410 0.00277 -0.00149
Cu1 0.00132 -0.00357 0.00174
Cu2 -0.02220 0.02859 -0.05002
Ce1 -0.00542 0.01122 -0.01868
Ce2 -0.00057 0.00058 0.00090
Ce3 0.00016 -0.00102 -0.00335
Ce4 0.00056 -0.00180 0.00412

Cu1 moved by 0.01500 0.00000 0.00000
F1 -0.00564 0.00318 -0.00524
F2 0.00292 -0.00217 -0.00469
Si1 -0.00032 0.00032 0.00068
Si2 -0.00647 0.00570 -0.00644
Si3 -0.00067 -0.00065 -0.00068
Si4 -0.00416 0.00098 0.00287
Si5 0.00143 0.00182 0.00854
Si6 0.00687 -0.00586 0.00243
S1 0.00025 -0.00002 -0.00044
S2 0.00219 0.00028 -0.00529
S3 -0.00204 0.00027 -0.00499
S4 -0.00161 -0.00376 -0.00291
S5 -0.00054 -0.00103 0.00130
S6 0.01102 0.00922 -0.01477
S7 -0.00133 -0.00178 -0.00232
S8 0.00799 -0.00649 0.00806
S9 0.00157 -0.00129 0.00423
S10 0.00108 -0.00030 0.00233
S11 -0.00087 0.00014 0.00252
S12 0.00019 0.00130 0.00283
S13 0.00084 -0.00111 -0.00200
S14 -0.00055 -0.00003 -0.00245
S15 0.00227 0.00139 0.00062
S16 -0.00152 -0.00179 -0.00061
S17 -0.00520 -0.00313 -0.00155
S18 0.02042 -0.00503 -0.02408
Cu1 -0.03047 0.00590 0.03871
Cu2 -0.00019 0.00423 0.00107
Ce1 0.00249 0.00301 0.00218
Ce2 -0.00031 0.00035 -0.00031
Ce3 0.00121 -0.00005 -0.00223
Ce4 -0.00087 -0.00360 0.00268

Cu1 moved by -0.01500 0.00000 0.00000
F1 0.00002 0.00135 -0.00269
F2 0.00280 -0.00239 -0.00332
Si1 -0.00088 0.00049 0.00070
Si2 0.00801 -0.00432 0.00391
Si3 -0.00098 -0.00069 -0.00180
Si4 0.00533 -0.00173 -0.00157
Si5 -0.00034 0.00722 -0.00042
Si6 -0.00813 -0.00329 0.00549
S1 0.00026 0.00018 0.00182
S2 0.00049 -0.00084 -0.00477
S3 -0.00065 0.00030 -0.00507
S4 0.00110 0.00345 0.00422
S5 -0.00091 -0.00096 0.00149
S6 -0.00817 -0.00563 0.01072
S7 -0.00134 -0.00183 -0.00171
S8 -0.00651 0.00868 -0.00529
S9 -0.00259 -0.00128 0.00196
S10 0.00054 -0.00050 0.00251
S11 -0.00078 0.00063 0.00231
S12 0.00085 0.00125 0.00336
S13 -0.00033 0.00138 -0.00243
S14 0.00001 -0.00025 -0.00198
S15 0.00081 0.00174 -0.00065
S16 -0.00154 -0.00129 0.00057
S17 -0.00226 -0.00392 0.00092
S18 -0.01280 0.01164 0.02247
Cu1 0.03041 -0.01431 -0.03582
Cu2 -0.00001 0.00462 0.00048
Ce1 -0.00188 0.00055 0.00454
Ce2 0.00058 0.00037 -0.00301
Ce3 -0.00144 -0.00075 -0.00104
Ce4 0.00034 0.00011 0.00414

Cu1 moved by 0.00458 0.01428 0.00000
F1 -0.00380 0.00316 -0.00466
F2 0.00294 -0.00198 -0.00475
Si1 -0.00076 0.00041 0.00019
Si2 0.00325 0.00997 0.00421
Si3 -0.00045 0.00037 -0.00075
Si4 -0.00704 0.00551 -0.00092
Si5 0.00098 0.00167 0.00868
Si6 -0.00174 -0.00923 0.00297
S1 0.00183 -0.00025 -0.00101
S2 0.00255 0.00033 -0.00505
S3 -0.00132 0.00095 -0.00490
S4 0.00009 -0.00143 -0.00167
S5 -0.00063 -0.00148 0.00153
S6 0.01703 0.01560 -0.03466
S7 -0.00123 -0.00171 -0.00172
S8 -0.01177 0.03902 -0.00622
S9 -0.00100 -0.00265 0.00316
S10 0.00097 -0.00073 0.00259
S11 -0.00030 -0.00046 0.00235
S12 0.00026 0.00084 0.00292
S13 0.00092 -0.00166 -0.00272
S14 0.00039 -0.00100 -0.00099
S15 0.00169 -0.00030 -0.00092
S16 -0.00177 -0.00216 -0.00016
S17 -0.00468 -0.00296 -0.00152
S18 0.00069 0.00948 0.01653
Cu1 0.00120 -0.07242 0.02367
Cu2 -0.00030 0.00400 0.00100
Ce1 -0.00065 0.00428 0.00508
Ce2 0.00119 0.00208 -0.00368
Ce3 0.00213 0.00306 -0.00209
Ce4 -0.00067 -0.00031 0.00357

Cu1 moved by -0.00458 -0.01428 0.00000
F1 -0.00194 0.00138 -0.00334
F2 0.00278 -0.00258 -0.00324
Si1 -0.00044 0.00037 0.00112
Si2 -0.00177 -0.00852 -0.00680
Si3 -0.00122 -0.00176 -0.00173
Si4 0.00829 -0.00631 0.00221
Si5 0.00008 0.00744 -0.00068
Si6 0.00080 0.00018 0.00505
S1 -0.00139 0.00046 0.00255
S2 0.00013 -0.00092 -0.00494
S3 -0.00138 -0.00041 -0.00514
S4 -0.00046 0.00122 0.00324
S5 -0.00084 -0.00049 0.00120
S6 -0.01477 -0.01256 0.03246
S7 -0.00144 -0.00193 -0.00231
S8 0.01197 -0.03380 0.00862
S9 -0.00003 0.00010 0.00301
S10 0.00071 -0.00014 0.00221
S11 -0.00141 0.00134 0.00245
S12 0.00085 0.00176 0.00327
S13 -0.00039 0.00193 -0.00167
S14 -0.00095 0.00074 -0.00344
S15 0.00137 0.00345 0.00089
S16 -0.00125 -0.00088 0.00006
S17 -0.00275 -0.00402 0.00085
S18 0.00666 -0.00234 -0.01719
Cu1 0.00055 0.06077 -0.02376
Cu2 0.00012 0.00487 0.00054
Ce1 0.00138 -0.00090 0.00167
Ce2 -0.00101 -0.00149 0.00065
Ce3 -0.00230 -0.00383 -0.00099
Ce4 0.00004 -0.00313 0.00322

Cu1 moved by 0.00000 0.00000 0.01500
F1 -0.00303 0.00293 -0.00466
F2 0.00291 -0.00231 -0.00466
Si1 -0.00041 0.00009 0.00090
Si2 -0.00172 0.00443 -0.00342
Si3 -0.00138 -0.00019 0.00023
Si4 0.00595 -0.00563 0.00316
Si5 0.00146 0.00378 0.00662
Si6 -0.00675 -0.00997 0.00637
S1 0.00200 0.00053 -0.00191
S2 0.00112 0.00025 -0.00563
S3 -0.00087 0.00096 -0.00528
S4 0.00050 -0.00102 -0.00106
S5 -0.00046 -0.00103 0.00051
S6 -0.01626 -0.03157 0.05128
S7 -0.00164 -0.00142 -0.00220
S8 0.00412 -0.00260 0.00227
S9 0.00005 -0.00102 0.00406
S10 0.00072 -0.00054 0.00224
S11 -0.00088 0.00059 0.00268
S12 0.00053 0.00120 0.00229
S13 -0.00029 0.00073 -0.00228
S14 -0.00001 -0.00050 -0.00200
S15 0.00182 0.00137 0.00038
S16 -0.00169 -0.00175 -0.00061
S17 -0.00449 -0.00347 -0.00133
S18 -0.01858 0.03022 0.05041
Cu1 0.03676 0.01104 -0.10416
Cu2 -0.00040 0.00427 0.00127
Ce1 0.00134 0.00229 0.00219
Ce2 0.00048 0.00015 -0.00217
Ce3 -0.00102 -0.00162 -0.00112
Ce4 0.00009 -0.00018 0.00569

Cu1 moved by 0.00000 0.00000 -0.01500
F1 -0.00264 0.00164 -0.00330
F2 0.00281 -0.00224 -0.00336
Si1 -0.00083 0.00070 0.00039
Si2 0.00355 -0.00301 0.00104
Si3 -0.00032 -0.00112 -0.00270
Si4 -0.00488 0.00491 -0.00186
Si5 -0.00042 0.00528 0.00143
Si6 0.00566 0.00075 0.00150
S1 -0.00144 -0.00038 0.00338
S2 0.00160 -0.00081 -0.00436
S3 -0.00181 -0.00036 -0.00471
S4 -0.00098 0.00088 0.00252
S5 -0.00099 -0.00097 0.00221
S6 0.01769 0.03228 -0.05176
S7 -0.00102 -0.00221 -0.00182
S8 -0.00268 0.00435 0.00047
S9 -0.00119 -0.00161 0.00210
S10 0.00095 -0.00037 0.00257
S11 -0.00081 0.00025 0.00208
S12 0.00059 0.00137 0.00390
S13 0.00083 -0.00054 -0.00214
S14 -0.00050 0.00019 -0.00237
S15 0.00120 0.00170 -0.00052
S16 -0.00136 -0.00135 0.00050
S17 -0.00296 -0.00348 0.00060
S18 0.02828 -0.02524 -0.05447
Cu1 -0.03780 -0.01486 0.10548
Cu2 0.00020 0.00457 0.00028
Ce1 -0.00079 0.00119 0.00471
Ce2 -0.00022 0.00053 -0.00100
Ce3 0.00096 0.00104 -0.00195
Ce4 -0.00070 -0.00309 0.00117

Ce1 moved by 0.01500 0.00000 0.00000
F1 -0.00272 0.00143 -0.00365
F2 0.00199 -0.00091 -0.00235
Si1 -0.00412 -0.00223 0.00113
Si2 0.05171 0.00530 -0.01131
Si3 0.00060 0.00026 -0.00125
Si4 -0.00974 -0.00575 0.01167
Si5 -0.00084 0.00722 -0.00652
Si6 0.00085 0.00024 0.00329
S1 0.00012 -0.00096 0.00060
S2 0.00236 -0.00014 -0.00566
S3 -0.00066 -0.00151 -0.00584
S4 0.00472 0.00725 0.00323
S5 -0.00114 -0.00142 0.00176
S6 0.00088 0.00256 -0.00257
S7 -0.00040 -0.00170 -0.00110
S8 0.01021 -0.01216 -0.00972
S9 0.00231 -0.01182 0.00915
S10 0.00134 0.00043 0.00259
S11 0.01052 0.00602 -0.00169
S12 0.00051 0.00022 0.00254
S13 0.00641 0.00151 -0.00831
S14 0.00182 -0.00026 -0.00063
S15 0.00703 -0.00192 0.01396
S16 -0.00196 -0.00161 -0.00072
S17 0.00203 -0.00591 0.00533
S18 0.00224 0.00371 0.00054
Cu1 0.00228 -0.00617 0.00185
Cu2 -0.00071 0.00423 0.00039
Ce1 -0.10059 0.00732 0.00703
Ce2 0.00502 0.00387 -0.00057
Ce3 0.00968 0.00511 -0.00323
Ce4 -0.00177 -0.00219 0.00010

Ce1 moved by -0.01500 0.00000 0.00000
F1 -0.00300 0.00313 -0.00435
F2 0.00367 -0.00364 -0.00567
Si1 0.00290 0.00306 0.00022
Si2 -0.04979 -0.00419 0.00878
Si3 -0.00224 -0.00160 -0.00124
Si4 0.01101 0.00482 -0.01035
Si5 0.00215 0.00188 0.01471
Si6 -0.00191 -0.00934 0.00470
S1 0.00033 0.00112 0.00089
S2 0.00030 -0.00042 -0.00438
S3 -0.00210 0.00203 -0.00425
S4 -0.00578 -0.00790 -0.00184
S5 -0.00034 -0.00057 0.00102
S6 0.00173 0.00107 -0.00146
S7 -0.00225 -0.00192 -0.00289
S8 -0.00805 0.01358 0.01185
S9 -0.00448 0.00972 -0.00335
S10 0.00029 -0.00126 0.00225
S11 -0.01208 -0.00486 0.00653
S12 0.00055 0.00232 0.00364
S13 -0.00603 -0.00107 0.00399
S14 -0.00235 -0.00004 -0.00380
S15 -0.00279 0.00503 -0.01330
S16 -0.00110 -0.00148 0.00066
S17 -0.00958 -0.00116 -0.00599
S18 0.00518 0.00330 -0.00119
Cu1 -0.00206 -0.00268 -0.00032
Cu2 0.00048 0.00462 0.00116
Ce1 0.10072 -0.00339 -0.00002
Ce2 -0.00476 -0.00319 -0.00276
Ce3 -0.00982 -0.00571 0.00014
Ce4 0.00118 -0.00127 0.00667

Ce1 moved by 0.00458 0.01428 0.00000
F1 -0.00318 0.00029 -0.00391
F2 -0.00061 -0.00359 -0.00145
Si1 -0.00391 -0.00906 0.00203
Si2 0.01471 -0.01940 -0.00579
Si3 -0.00104 0.00108 -0.00081
Si4 -0.01159 0.02383 0.01689
Si5 0.00989 0.02060 -0.00675
Si6 0.00077 0.00187 0.00439
S1 0.00074 -0.00188 0.00012
S2 -0.00039 -0.01043 -0.00814
S3 -0.00197 0.00053 -0.00980
S4 0.00502 0.01270 0.00189
S5 -0.00030 -0.00344 0.00114
S6 0.00454 -0.00303 -0.00202
S7 -0.00039 -0.00010 -0.00111
S8 -0.00172 0.00980 0.00528
S9 -0.00536 0.01006 0.00224
S10 0.00163 0.00293 0.00126
S11 0.01015 0.02095 -0.00824
S12 0.00001 0.00034 0.00222
S13 0.00006 0.00770 0.00604
S14 -0.00009 0.00309 0.00193
S15 0.00639 0.01266 0.00729
S16 -0.00149 -0.00130 -0.00024
S17 -0.00515 0.00051 -0.00694
S18 0.00263 0.00132 -0.00015
Cu1 0.00195 -0.00273 0.00160
Cu2 -0.00207 0.00635 -0.00075
Ce1 -0.02519 -0.07924 -0.00664
Ce2 0.00187 -0.00486 -0.00068
Ce3 0.00532 0.00104 0.00356
Ce4 -0.00119 0.00142 0.00558

Ce1 moved by -0.00458 -0.01428 0.00000
F1 -0.00253 0.00426 -0.00406
F2 0.00634 -0.00099 -0.00656
Si1 0.00273 0.00986 -0.00067
Si2 -0.01322 0.02093 0.00324
Si3 -0.00061 -0.00245 -0.00165
Si4 0.01257 -0.02422 -0.01528
Si5 -0.00882 -0.01149 0.01483
Si6 -0.00185 -0.01097 0.00356
S1 -0.00029 0.00206 0.00135
S2 0.00308 0.00974 -0.00196
S3 -0.00077 -0.00004 -0.00021
S4 -0.00635 -0.01387 -0.00029
S5 -0.00117 0.00145 0.00159
S6 -0.00183 0.00662 -0.00201
S7 -0.00229 -0.00352 -0.00293
S8 0.00321 -0.00779 -0.00256
S9 0.00428 -0.01274 0.00397
S10 0.00004 -0.00377 0.00355
S11 -0.01098 -0.01820 0.01271
S12 0.00107 0.00225 0.00394
S13 0.00030 -0.00728 -0.01017
S14 -0.00042 -0.00333 -0.00637
S15 -0.00327 -0.00952 -0.00732
S16 -0.00155 -0.00177 0.00015
S17 -0.00232 -0.00799 0.00689
S18 0.00481 0.00567 -0.00049
Cu1 -0.00176 -0.00607 -0.00005
Cu2 0.00186 0.00249 0.00230
Ce1 0.02616 0.08187 0.01241
Ce2 -0.00164 0.00552 -0.00244
Ce3 -0.00536 -0.00185 -0.00663
Ce4 0.00058 -0.00488 0.00124

Ce1 moved by 0.00000 0.00000 0.01500
F1 -0.00267 0.00045 -0.00395
F2 0.00621 -0.00151 -0.00396
Si1 -0.00037 0.00419 0.01158
Si2 -0.00259 0.00107 -0.02842
Si3 -0.00340 -0.00116 0.00265
Si4 0.00709 0.01162 -0.01400
Si5 -0.01620 -0.00184 -0.00382
Si6 -0.00114 0.00535 0.00535
S1 0.00190 -0.00177 -0.00188
S2 0.00383 0.00020 -0.00156
S3 -0.00261 -0.00428 -0.00947
S4 0.00388 -0.00040 0.01064
S5 -0.00094 0.00009 -0.00268
S6 0.00183 -0.00100 0.00096
S7 -0.00018 -0.00389 -0.00454
S8 -0.00734 0.01022 0.01792
S9 0.00290 -0.00425 0.01603
S10 -0.00054 0.00088 -0.00216
S11 -0.00350 -0.00373 0.01223
S12 0.00156 0.00163 -0.00099
S13 -0.00585 0.00949 0.02558
S14 0.00042 0.00126 -0.01382
S15 0.01135 0.00091 0.02209
S16 -0.00161 -0.00043 -0.00223
S17 0.00445 -0.01292 0.02184
S18 0.00381 0.00058 -0.00104
Cu1 -0.00109 -0.00225 -0.00047
Cu2 0.00062 0.00400 0.00303
Ce1 0.00363 -0.00922 -0.06512
Ce2 -0.00208 -0.00177 0.00323
Ce3 -0.00430 0.00346 -0.00604
Ce4 0.00295 -0.00499 0.01311

Ce1 moved by 0.00000 0.00000 -0.01500
F1 -0.00306 0.00414 -0.00406
F2 -0.00047 -0.00305 -0.00401
Si1 -0.00086 -0.00349 -0.01039
Si2 0.00424 0.00037 0.02593
Si3 0.00175 -0.00018 -0.00511
Si4 -0.00573 -0.01239 0.01505
Si5 0.01713 0.01093 0.01172
Si6 0.00012 -0.01460 0.00264
S1 -0.00142 0.00195 0.00340
S2 -0.00114 -0.00079 -0.00841
S3 -0.00011 0.00487 -0.00061
S4 -0.00432 0.00028 -0.00912
S5 -0.00050 -0.00208 0.00544
S6 0.00081 0.00463 -0.00494
S7 -0.00250 0.00025 0.00051
S8 0.00928 -0.00863 -0.01560
S9 -0.00421 0.00170 -0.00993
S10 0.00224 -0.00177 0.00698
S11 0.00178 0.00461 -0.00733
S12 -0.00047 0.00093 0.00720
S13 0.00582 -0.00836 -0.02899
S14 -0.00097 -0.00155 0.00946
S15 -0.00773 0.00221 -0.02189
S16 -0.00144 -0.00264 0.00212
S17 -0.01171 0.00504 -0.02135
S18 0.00363 0.00640 0.00033
Cu1 0.00129 -0.00659 0.00202
Cu2 -0.00086 0.00485 -0.00150
Ce1 -0.00340 0.01305 0.07020
Ce2 0.00235 0.00241 -0.00628
Ce3 0.00407 -0.00421 0.00287
Ce4 -0.00360 0.00169 -0.00633

Ce2 moved by 0.01500 0.00000 0.00000
F1 -0.00316 0.00564 -0.00484
F2 0.00284 -0.00188 -0.00370
Si1 0.04455 0.00568 0.00957
Si2 -0.00793 -0.00654 -0.00235
Si3 -0.00780 -0.00311 -0.01314
Si4 0.00188 0.00063 0.00005
Si5 0.00208 0.00417 0.00337
Si6 -0.00559 -0.01455 0.00048
S1 0.00046 0.00056 0.00371
S2 0.00139 0.00012 -0.00485
S3 0.00737 -0.00487 0.00114
S4 0.00014 0.00058 0.00046
S5 -0.00071 -0.00197 0.00320
S6 0.00150 0.00088 -0.00169
S7 0.00771 0.01584 0.00978
S8 0.00774 0.00532 -0.00104
S9 0.00369 0.00077 0.00069
S10 0.00070 -0.00269 -0.01154
S11 -0.00151 0.00059 0.00316
S12 0.00708 0.00275 0.00540
S13 -0.00039 -0.00099 -0.00172
S14 0.01062 -0.01074 -0.01314
S15 0.00335 0.00315 0.00034
S16 0.00615 0.00774 0.00658
S17 -0.00449 -0.00419 0.00038
S18 0.00483 0.00514 -0.00007
Cu1 -0.00034 -0.00314 0.00110
Cu2 0.00119 0.00634 0.00177
Ce1 0.00515 0.00198 0.00121
Ce2 -0.09564 -0.01514 -0.00359
Ce3 -0.00232 0.00109 0.00180
Ce4 0.00946 0.00085 0.00754

Ce2 moved by -0.01500 0.00000 0.00000
F1 -0.00260 -0.00106 -0.00315
F2 0.00288 -0.00267 -0.00429
Si1 -0.04598 -0.00519 -0.00848
Si2 0.00961 0.00797 -0.00023
Si3 0.00617 0.00162 0.01080
Si4 -0.00068 -0.00138 0.00125
Si5 -0.00104 0.00492 0.00460
Si6 0.00462 0.00531 0.00746
S1 -0.00001 -0.00037 -0.00221
S2 0.00130 -0.00069 -0.00518
S3 -0.00934 0.00502 -0.01085
S4 -0.00062 -0.00076 0.00102
S5 -0.00071 0.00000 -0.00049
S6 0.00117 0.00274 -0.00231
S7 -0.01078 -0.02025 -0.01431
S8 -0.00644 -0.00347 0.00401
S9 -0.00465 -0.00333 0.00565
S10 0.00188 0.00181 0.01567
S11 -0.00020 0.00027 0.00160
S12 -0.00610 -0.00006 0.00063
S13 0.00092 0.00127 -0.00265
S14 -0.01290 0.01110 0.00917
S15 -0.00031 0.00000 -0.00039
S16 -0.00910 -0.01062 -0.00678
S17 -0.00292 -0.00280 -0.00105
S18 0.00258 0.00185 -0.00060
Cu1 0.00052 -0.00572 0.00043
Cu2 -0.00142 0.00251 -0.00019
Ce1 -0.00455 0.00139 0.00565
Ce2 0.09669 0.01650 0.00101
Ce3 0.00215 -0.00186 -0.00492
Ce4 -0.01011 -0.00406 -0.00083

Ce2 moved by 0.00458 0.01428 0.00000
F1 -0.00155 -0.00081 -0.00442
F2 0.00336 -0.00314 -0.00433
Si1 0.02159 -0.02065 -0.00053
Si2 -0.01017 -0.01011 -0.00816
Si3 -0.01126 0.01601 -0.02457
Si4 0.00013 0.00001 0.00050
Si5 0.00180 0.00824 0.00318
Si6 -0.00389 0.00512 0.00432
S1 0.00369 -0.00642 0.00195
S2 0.00098 -0.00200 -0.00460
S3 -0.00728 0.00686 -0.00622
S4 0.00012 0.00058 0.00121
S5 -0.00169 -0.00441 0.00689
S6 0.00116 0.00080 -0.00153
S7 0.01250 0.02717 0.01411
S8 0.00604 0.01264 0.00030
S9 0.00263 0.00713 0.00322
S10 -0.00185 0.01057 -0.00338
S11 -0.00025 0.00104 0.00274
S12 0.00342 0.00351 0.00890
S13 0.00016 0.00055 -0.00149
S14 -0.00669 0.01085 -0.00272
S15 0.00374 0.00510 0.00215
S16 0.01402 0.04684 0.01385
S17 -0.00443 -0.00518 -0.00034
S18 0.00368 0.00049 -0.00086
Cu1 -0.00003 -0.00225 0.00069
Cu2 0.00060 0.00836 0.00235
Ce1 0.00514 -0.00447 0.00071
Ce2 -0.04423 -0.11125 -0.00098
Ce3 0.00065 0.00004 -0.00388
Ce4 0.00790 -0.00120 0.00099

Ce2 moved by -0.00458 -0.01428 0.00000
F1 -0.00415 0.00528 -0.00358
F2 0.00236 -0.00142 -0.00366
Si1 -0.02314 0.02167 0.00191
Si2 0.01190 0.01157 0.00559
Si3 0.00940 -0.01721 0.02172
Si4 0.00110 -0.00081 0.00080
Si5 -0.00077 0.00086 0.00481
Si6 0.00293 -0.01406 0.00372
S1 -0.00318 0.00653 -0.00042
S2 0.00172 0.00144 -0.00542
S3 0.00478 -0.00643 -0.00374
S4 -0.00059 -0.00075 0.00027
S5 0.00026 0.00243 -0.00407
S6 0.00150 0.00282 -0.00247
S7 -0.01640 -0.03213 -0.01915
S8 -0.00492 -0.01101 0.00295
S9 -0.00362 -0.00964 0.00321
S10 0.00360 -0.01137 0.00817
S11 -0.00144 -0.00017 0.00205
S12 -0.00234 -0.00078 -0.00276
S13 0.00037 -0.00025 -0.00289
S14 0.00623 -0.01126 -0.00173
S15 -0.00072 -0.00198 -0.00221
S16 -0.01596 -0.04674 -0.01377
S17 -0.00296 -0.00183 -0.00030
S18 0.00368 0.00653 0.00018
Cu1 0.00022 -0.00659 0.00086
Cu2 -0.00084 0.00050 -0.00076
Ce1 -0.00456 0.00791 0.00604
Ce2 0.04473 0.11005 -0.00171
Ce3 -0.00084 -0.00084 0.00067
Ce4 -0.00835 -0.00231 0.00573

Ce2 moved by 0.00000 0.00000 0.01500
F1 -0.00263 0.00316 -0.00285
F2 0.00404 -0.00278 -0.00652
Si1 0.00260 -0.00187 -0.02227
Si2 0.00044 -0.00703 0.01488
Si3 -0.00899 -0.01518 -0.00675
Si4 0.00221 0.00041 0.00395
Si5 -0.00062 0.00461 0.00975
Si6 -0.00060 -0.00641 -0.00007
S1 -0.00043 0.00263 0.00409
S2 0.00128 0.00052 -0.00728
S3 0.00241 -0.00453 0.00528
S4 -0.00216 0.00330 -0.00297
S5 0.00106 0.00062 0.00103
S6 0.00045 0.00255 -0.00339
S7 0.00904 0.01287 0.01466
S8 -0.00198 -0.00433 0.00710
S9 -0.00062 0.00254 0.00181
S10 -0.00741 0.00037 0.02501
S11 -0.00060 -0.00049 0.00119
S12 0.00222 0.00659 0.00918
S13 -0.00065 -0.00114 -0.00698
S14 -0.00274 0.00212 0.01044
S15 0.00277 -0.00001 -0.00522
S16 0.00178 0.00223 0.00734
S17 -0.00382 -0.00287 -0.00277
S18 0.00397 0.00499 0.00144
Cu1 0.00141 -0.00713 0.00022
Cu2 0.00053 0.00479 0.00124
Ce1 0.00144 0.00226 0.00817
Ce2 -0.00220 0.00164 -0.06893
Ce3 -0.00349 0.00315 0.01029
Ce4 0.00130 -0.00757 -0.00098

Ce2 moved by 0.00000 0.00000 -0.01500
F1 -0.00309 0.00138 -0.00513
F2 0.00167 -0.00177 -0.00147
Si1 -0.00379 0.00271 0.02370
Si2 0.00122 0.00825 -0.01714
Si3 0.00744 0.01390 0.00452
Si4 -0.00097 -0.00117 -0.00263
Si5 0.00169 0.00448 -0.00174
Si6 -0.00040 -0.00267 0.00810
S1 0.00088 -0.00249 -0.00264
S2 0.00142 -0.00109 -0.00276
S3 -0.00504 0.00496 -0.01532
S4 0.00167 -0.00343 0.00443
S5 -0.00253 -0.00264 0.00166
S6 0.00220 0.00107 -0.00062
S7 -0.01205 -0.01679 -0.01871
S8 0.00310 0.00595 -0.00374
S9 -0.00020 -0.00492 0.00504
S10 0.00980 -0.00115 -0.02076
S11 -0.00110 0.00134 0.00360
S12 -0.00140 -0.00368 -0.00377
S13 0.00116 0.00141 0.00256
S14 0.00210 -0.00244 -0.01492
S15 0.00027 0.00317 0.00515
S16 -0.00485 -0.00544 -0.00756
S17 -0.00359 -0.00414 0.00211
S18 0.00343 0.00201 -0.00211
Cu1 -0.00120 -0.00176 0.00131
Cu2 -0.00074 0.00406 0.00034
Ce1 -0.00082 0.00116 -0.00136
Ce2 0.00245 -0.00055 0.06534
Ce3 0.00329 -0.00387 -0.01336
Ce4 -0.00199 0.00415 0.00791
```

### The modes' shifts

Each relaxed mode's eigenvector was applied to the two cells' dynamical matrices, which gives its frequency in each to first order and keeps the modes paired. The bulk modulus from the two cells is 0.8669/0.02400 = 36.1 GPa. For the highest mode the slope is (888.85 − 888.31)/0.8669 = 0.62 cm⁻¹ per GPa, and its Grüneisen parameter, the modulus times the slope over the frequency, is 36.1 × 0.62/888.8 = 0.03. An error bar is half the difference between the slopes from squeezing and from stretching, so it holds both the noise and the curvature.

| cm⁻¹ | Symmetry | Squeezed | Stretched | Slope (cm⁻¹ per GPa) | Grüneisen parameter | Kinetic energy and motion |
| --- | --- | --- | --- | --- | --- | --- |
| 39.35 | A | 42.56 | 36.78 | 6.67 ± 0.62 | 6.13 | S 45%, Ce 42% |
| 40.96 | B | 42.47 | 39.76 | 3.13 ± 0.31 | 2.76 | Ce 50%, S 28%, Cu 17% |
| 45.47 | A | 46.96 | 44.14 | 3.25 ± 0.12 | 2.58 | Cu 61%, Ce 17% |
| 51.18 | A | 51.57 | 50.79 | 0.91 ± 0.02 | 0.64 | Ce 40%, S 26%, Cu 23% |
| 54.00 | B | 54.53 | 53.54 | 1.14 ± 0.06 | 0.76 | Cu 73% |
| 59.41 | A | 60.61 | 58.74 | 2.15 ± 0.57 | 1.31 | S 37%, Ce 36% |
| 63.31 | A | 64.31 | 62.58 | 1.99 ± 0.27 | 1.14 | Ce 42%, S 36% |
| 63.65 | B | 65.42 | 62.46 | 3.41 ± 0.61 | 1.94 | S 49%, Ce 26%, F 16% |
| 71.11 | B | 72.79 | 69.77 | 3.49 ± 0.33 | 1.77 | Ce 59%, S 23%, Cu 16% |
| 72.95 | A | 73.22 | 72.72 | 0.58 ± 0.03 | 0.29 | Ce 52%, S 33% |
| 81.70 | B | 82.46 | 81.14 | 1.53 ± 0.21 | 0.68 | Ce 51%, S 23%, Cu 19% |
| 83.38 | A | 85.14 | 81.91 | 3.73 ± 0.27 | 1.62 | Ce 45%, S 33% |
| 87.45 | B | 88.92 | 86.13 | 3.21 ± 0.11 | 1.33 | Ce 63%, S 25% |
| 90.15 | B | 90.79 | 89.61 | 1.36 ± 0.10 | 0.55 | S 55%, Ce 17%, Cu 16% |
| 90.60 | A | 91.51 | 89.70 | 2.09 ± 0.02 | 0.83 | Cu 39%, Ce 28%, S 25% |
| 92.10 | A | 93.43 | 90.74 | 3.10 ± 0.09 | 1.22 | Ce 67%, S 20% |
| 98.45 | B | 99.57 | 97.30 | 2.63 ± 0.09 | 0.96 | Ce 40%, S 25%, Cu 20% |
| 107.19 | A | 108.08 | 105.58 | 2.88 ± 0.89 | 0.97 | S 44%, Ce 24% |
| 113.06 | B | 115.67 | 110.97 | 5.41 ± 0.50 | 1.73 | S 43%, Ce 35% |
| 114.05 | A | 115.48 | 112.72 | 3.18 ± 0.05 | 1.01 | S 35%, Ce 24%, F 22% |
| 122.69 | B | 124.46 | 121.02 | 3.97 ± 0.04 | 1.17 | S 36%, F 20%, Ce 19% |
| 124.65 | B | 126.10 | 123.19 | 3.36 ± 0.09 | 0.97 | S 42%, F 24%, Ce 20% |
| 124.72 | A | 126.00 | 123.57 | 2.80 ± 0.10 | 0.81 | S 55%, Ce 20% |
| 129.80 | A | 131.52 | 128.20 | 3.83 ± 0.07 | 1.07 | S 49%, Cu 21% |
| 130.69 | B | 132.29 | 128.94 | 3.85 ± 0.27 | 1.07 | S 55%, Cu 21% |
| 134.37 | B | 136.07 | 132.68 | 3.91 ± 0.05 | 1.05 | S 63% |
| 136.90 | A | 138.87 | 134.75 | 4.75 ± 0.31 | 1.25 | S 55%, Si 17% |
| 141.72 | A | 143.32 | 139.97 | 3.86 ± 0.25 | 0.98 | S 62% |
| 145.36 | B | 146.85 | 143.81 | 3.51 ± 0.14 | 0.87 | S 65%, Ce 17% |
| 146.23 | A | 148.19 | 144.39 | 4.39 ± 0.05 | 1.08 | S 73% |
| 148.88 | B | 151.50 | 145.92 | 6.44 ± 0.52 | 1.56 | S 60%, Si 17% |
| 149.23 | A | 150.51 | 147.63 | 3.33 ± 0.43 | 0.81 | S 55% |
| 155.30 | B | 157.16 | 153.14 | 4.64 ± 0.44 | 1.08 | S 67%, Si 22% |
| 155.48 | A | 158.24 | 152.48 | 6.64 ± 0.40 | 1.54 | S 50%, Ce 22% |
| 157.51 | B | 159.70 | 154.65 | 5.82 ± 0.91 | 1.34 | S 72% |
| 165.19 | B | 167.46 | 162.80 | 5.38 ± 0.25 | 1.18 | S 65% |
| 167.51 | A | 169.79 | 164.81 | 5.74 ± 0.61 | 1.24 | S 83% |
| 178.64 | A | 180.26 | 176.79 | 4.01 ± 0.35 | 0.81 | S 73% |
| 182.33 | B | 184.08 | 180.54 | 4.08 ± 0.14 | 0.81 | S 83% |
| 183.87 | A | 185.81 | 181.92 | 4.48 ± 0.09 | 0.88 | S 76% |
| 185.85 | B | 187.96 | 183.58 | 5.06 ± 0.29 | 0.98 | S 71% |
| 193.92 | A | 195.11 | 192.62 | 2.87 ± 0.19 | 0.53 | S 84% |
| 194.54 | B | 195.21 | 193.85 | 1.56 ± 0.07 | 0.29 | S 76% |
| 197.01 | B | 197.69 | 196.15 | 1.77 ± 0.25 | 0.32 | S 71% |
| 197.87 | A | 198.24 | 197.32 | 1.06 ± 0.22 | 0.19 | S 80% |
| 202.96 | B | 204.78 | 201.07 | 4.28 ± 0.18 | 0.76 | S 69% |
| 208.90 | A | 210.88 | 206.54 | 5.01 ± 0.56 | 0.87 | S 75% |
| 224.44 | B | 225.75 | 223.18 | 2.96 ± 0.01 | 0.48 | S 67% |
| 224.46 | A | 225.54 | 223.28 | 2.61 ± 0.16 | 0.42 | S 82% |
| 227.14 | A | 228.02 | 226.28 | 2.01 ± 0.02 | 0.32 | S 72% |
| 232.55 | B | 233.65 | 231.46 | 2.53 ± 0.05 | 0.39 | S 82% |
| 233.91 | A | 235.83 | 232.05 | 4.36 ± 0.03 | 0.67 | S 85% |
| 239.09 | B | 240.77 | 237.43 | 3.86 ± 0.06 | 0.58 | S 86% |
| 242.43 | A | 244.01 | 240.91 | 3.57 ± 0.01 | 0.53 | S 79%, Si 16% |
| 243.36 | B | 245.24 | 241.43 | 4.39 ± 0.17 | 0.65 | S 85% |
| 252.61 | A | 253.44 | 251.72 | 1.99 ± 0.12 | 0.28 | S 79% |
| 257.88 | B | 259.38 | 256.42 | 3.41 ± 0.01 | 0.48 | S 80% |
| 268.42 | A | 269.66 | 267.08 | 2.98 ± 0.19 | 0.40 | S 85% |
| 271.70 | B | 272.78 | 270.60 | 2.52 ± 0.09 | 0.33 | S 75% |
| 274.81 | A | 276.28 | 273.19 | 3.56 ± 0.25 | 0.47 | S 59%, F 23% |
| 279.81 | B | 281.93 | 277.73 | 4.85 ± 0.05 | 0.63 | S 75% |
| 283.37 | A | 284.62 | 282.26 | 2.73 ± 0.11 | 0.35 | S 71% |
| 285.87 | B | 286.54 | 285.15 | 1.60 ± 0.09 | 0.20 | S 63%, F 22% |
| 293.39 | A | 296.60 | 290.13 | 7.46 ± 0.22 | 0.92 | S 84% |
| 293.74 | B | 297.31 | 290.05 | 8.38 ± 0.31 | 1.03 | S 89% |
| 329.30 | B | 332.85 | 325.44 | 8.55 ± 0.53 | 0.94 | S 82% |
| 329.75 | A | 333.30 | 325.91 | 8.52 ± 0.52 | 0.93 | S 83% |
| 341.89 | B | 346.07 | 337.53 | 9.85 ± 0.40 | 1.04 | S 86% |
| 342.86 | A | 347.58 | 337.93 | 11.13 ± 0.47 | 1.17 | S 82% |
| 374.34 | B | 376.28 | 372.28 | 4.61 ± 0.25 | 0.44 | S 82% |
| 377.77 | A | 379.72 | 375.72 | 4.61 ± 0.20 | 0.44 | S 85% |
| 390.01 | B | 391.72 | 388.17 | 4.10 ± 0.24 | 0.38 | S 93% |
| 392.32 | A | 394.14 | 390.39 | 4.33 ± 0.22 | 0.40 | S 91% |
| 432.62 | A | 433.71 | 431.40 | 2.67 ± 0.23 | 0.22 | S 80%; stretches Si–S |
| 435.56 | B | 437.08 | 433.93 | 3.64 ± 0.20 | 0.30 | S 81%; stretches Si–S |
| 446.38 | B | 446.87 | 445.68 | 1.36 ± 0.28 | 0.11 | S 53%, Si 47%; stretches Si–S |
| 456.08 | A | 457.25 | 454.72 | 2.92 ± 0.29 | 0.23 | S 54%, Si 45%; stretches Si–S |
| 480.00 | A | 482.82 | 477.11 | 6.58 ± 0.22 | 0.50 | Si 54%, S 46%; stretches Si–S |
| 480.20 | B | 483.11 | 477.18 | 6.83 ± 0.27 | 0.51 | Si 54%, S 45%; stretches Si–S |
| 507.83 | A | 508.77 | 506.75 | 2.33 ± 0.22 | 0.17 | Si 61%, S 38%; stretches Si–S |
| 522.47 | B | 523.62 | 521.15 | 2.85 ± 0.26 | 0.20 | Si 64%, S 35%; stretches Si–S |
| 536.96 | A | 539.27 | 534.42 | 5.60 ± 0.39 | 0.38 | Si 63%, S 37%; stretches Si–S |
| 541.96 | A | 542.08 | 541.68 | 0.46 ± 0.20 | 0.03 | Si 62%, S 38%; stretches Si–S |
| 543.37 | B | 545.10 | 541.50 | 4.15 ± 0.26 | 0.28 | Si 62%, S 38%; stretches Si–S |
| 545.14 | B | 546.08 | 544.05 | 2.35 ± 0.23 | 0.16 | Si 62%, S 37%; stretches Si–S |
| 575.93 | A | 578.32 | 573.27 | 5.83 ± 0.43 | 0.37 | Si 63%, S 37%; stretches Si–S |
| 579.21 | B | 581.43 | 576.78 | 5.37 ± 0.35 | 0.33 | Si 64%, S 35%; stretches Si–S |
| 584.62 | A | 586.89 | 582.09 | 5.54 ± 0.42 | 0.34 | Si 63%, S 36%; stretches Si–S |
| 585.68 | B | 587.90 | 583.10 | 5.53 ± 0.52 | 0.34 | Si 59%, S 39%; stretches Si–S |
| 595.74 | A | 597.61 | 593.30 | 4.98 ± 0.76 | 0.30 | Si 57%, S 40%; stretches Si–S |
| 597.94 | B | 600.21 | 595.27 | 5.70 ± 0.57 | 0.34 | Si 59%, S 40%; stretches Si–S |
| 886.91 | A | 886.92 | 886.48 | 0.51 ± 0.50 | 0.02 | F 54%, Si 45%; stretches Si–F |
| 888.79 | B | 888.85 | 888.31 | 0.62 ± 0.52 | 0.03 | F 54%, Si 45%; stretches Si–F |

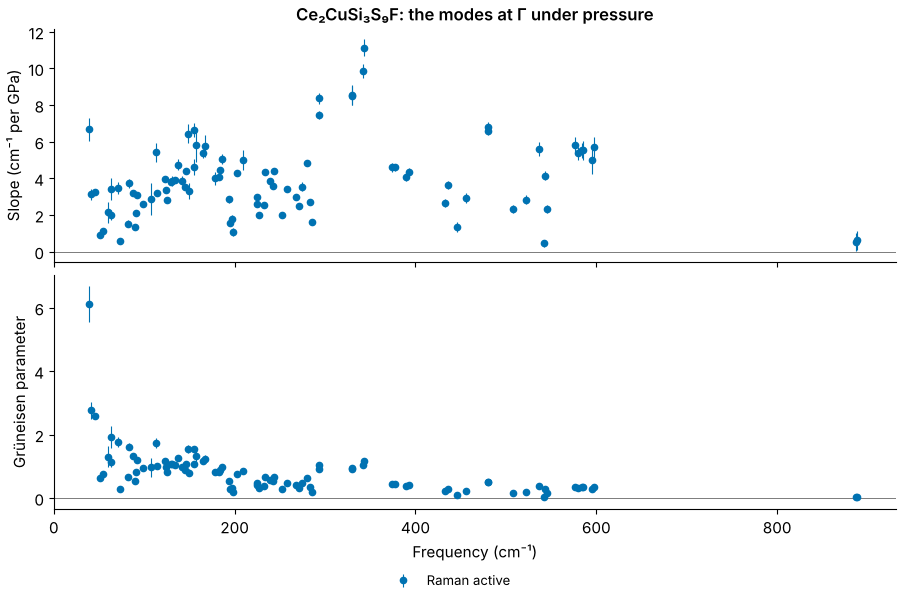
The slope with pressure (top) and the Grüneisen parameter (bottom) of each mode at Γ of polymorph F1 of Ce2CuSi3S9F. An error bar is half the difference between the slopes from squeezing and from stretching.

The error bars are numerical, and rounded up. They leave out the functional's own error, which is usually the larger, and all effects of temperature.


```
Our DFT code, r²SCAN+rVV10+U with spin, the forces in the squeezed cell: 32 atoms (P2_1 at rest), 4×3×2 k-points, 500 eV, 56 s (median of 97 runs) on one NVIDIA H100 GPU
Our DFT code, r²SCAN+rVV10+U with spin, the forces in the stretched cell: 32 atoms (P2_1 at rest), 4×3×2 k-points, 500 eV, 36 s (median of 97 runs) on one NVIDIA H100 GPU
```

## The linear electro-optic effect: polymorph F1 of Ce2CuSi3S9F

The state of this polymorph that was run is F1-1.

The modes are from r²SCAN+rVV10 with a Hubbard U of 3.66 eV on Ce, and the response to a field from HSE06, in our DFT code. The log of the vibrations tells of the spins and the U.

A field changes the inverse of ε∞ by r times the field, which is the linear electro-optic effect. In a field too fast for the crystal to change its shape, r has two parts. The electrons' is −4d/n⁴ along a principal axis, from the second-harmonic tensor d that was calculated for the second harmonics, in HSE06. In pm/V, with the light's pairs xx, yy, zz, yz, xz and xy as rows and the field along x, y and z as columns, it is:

```
 0.000   0.000   0.762
 0.000   0.000  -0.053
 0.000   0.000  -0.280
 0.275  -0.048   0.000
 0.785   0.300   0.000
 0.000   0.000   0.271
```

The ions' part comes from modes that both carry a dipole p and have a Raman tensor R. A field E moves the mode by p·E/ω², which changes ε∞ by 4πR/V times that. The dipoles and tensors are those calculated for the infrared and Raman spectra. The tensors are from frozen modes in HSE06, in version 0.2.0. Each mode gives the following to r₁₃, the largest entry of the whole, and to its own largest entry, in pm/V:

| cm⁻¹ | Symmetry | Size of p (e/√amu) | Size of R (Å²/√amu) | To r₁₃ | Its largest |
| --- | --- | --- | --- | --- | --- |
| 39.3 | A | 0.0424 | 0.689 | -0.2593 | 0.2593 |
| 41.0 | B | 0.1208 | 0.240 | 0.0000 | 0.2336 |
| 45.5 | A | 0.0484 | 0.454 | 0.1059 | 0.1225 |
| 51.2 | A | 0.0119 | 0.436 | 0.0092 | 0.0295 |
| 54.0 | B | 0.0199 | 0.345 | 0.0000 | 0.0286 |
| 59.4 | A | 0.0136 | 0.746 | 0.0313 | 0.0424 |
| 63.3 | A | 0.0997 | 0.819 | -0.0326 | 0.3944 |
| 63.6 | B | 0.1591 | 0.635 | 0.0000 | 0.2610 |
| 71.1 | B | 0.0777 | 0.357 | 0.0000 | 0.0451 |
| 73.0 | A | 0.0283 | 0.839 | 0.0023 | 0.0866 |
| 81.7 | B | 0.0387 | 0.227 | 0.0000 | 0.0146 |
| 83.4 | A | 0.3947 | 0.736 | 0.6883 | 0.6883 |
| 87.4 | B | 0.0916 | 0.198 | 0.0000 | 0.0250 |
| 90.1 | B | 0.1372 | 0.724 | 0.0000 | 0.1569 |
| 90.6 | A | 0.2045 | 0.670 | 0.2564 | 0.2564 |
| 92.1 | A | 0.0754 | 0.992 | -0.0948 | 0.1117 |
| 98.5 | B | 0.1231 | 0.342 | 0.0000 | 0.0529 |
| 107.2 | A | 0.2076 | 0.922 | 0.0149 | 0.2136 |
| 113.1 | B | 0.5311 | 0.253 | 0.0000 | 0.1035 |
| 114.1 | A | 0.2505 | 0.741 | 0.1003 | 0.1419 |
| 122.7 | B | 0.3332 | 0.734 | 0.0000 | 0.1319 |
| 124.7 | B | 0.3539 | 0.859 | 0.0000 | 0.1758 |
| 124.7 | A | 0.1265 | 0.540 | 0.0199 | 0.0575 |
| 129.8 | A | 0.0020 | 0.934 | -0.0014 | 0.0014 |
| 130.7 | B | 0.1661 | 0.687 | 0.0000 | 0.0730 |
| 134.4 | B | 0.4283 | 0.998 | 0.0000 | 0.3031 |
| 136.9 | A | 0.2372 | 0.731 | 0.0492 | 0.1160 |
| 141.7 | A | 0.1885 | 0.977 | 0.0820 | 0.1220 |
| 145.4 | B | 0.4431 | 0.249 | 0.0000 | 0.0620 |
| 146.2 | A | 0.0801 | 1.193 | -0.0550 | 0.0550 |
| 148.9 | B | 0.4178 | 0.464 | 0.0000 | 0.1029 |
| 149.2 | A | 0.1058 | 1.161 | 0.0021 | 0.0877 |
| 155.3 | B | 0.2210 | 1.763 | 0.0000 | 0.1626 |
| 155.5 | A | 0.0036 | 1.783 | 0.0029 | 0.0030 |
| 157.5 | B | 0.4062 | 1.160 | 0.0000 | 0.2085 |
| 165.2 | B | 0.2225 | 0.987 | 0.0000 | 0.0831 |
| 167.5 | A | 0.1617 | 0.652 | 0.0395 | 0.0395 |
| 178.6 | A | 0.0599 | 1.616 | -0.0193 | 0.0448 |
| 182.3 | B | 0.2594 | 0.678 | 0.0000 | 0.0560 |
| 183.9 | A | 0.1388 | 1.622 | 0.0508 | 0.0669 |
| 185.9 | B | 0.0849 | 1.157 | 0.0000 | 0.0325 |
| 193.9 | A | 0.0042 | 2.554 | -0.0014 | 0.0040 |
| 194.5 | B | 0.2080 | 1.482 | 0.0000 | 0.0903 |
| 197.0 | B | 0.0394 | 1.097 | 0.0000 | 0.0122 |
| 197.9 | A | 0.1691 | 2.089 | -0.0017 | 0.1765 |
| 203.0 | B | 0.1358 | 0.215 | 0.0000 | 0.0083 |
| 208.9 | A | 0.0608 | 2.851 | 0.0434 | 0.0504 |
| 224.4 | B | 0.2748 | 0.447 | 0.0000 | 0.0300 |
| 224.5 | A | 0.1190 | 0.828 | -0.0151 | 0.0316 |
| 227.1 | A | 0.4701 | 1.653 | 0.2393 | 0.2393 |
| 232.6 | B | 0.2422 | 0.263 | 0.0000 | 0.0125 |
| 233.9 | A | 0.3597 | 1.973 | 0.0957 | 0.2340 |
| 239.1 | B | 0.4345 | 0.489 | 0.0000 | 0.0373 |
| 242.4 | A | 0.0704 | 2.781 | -0.0035 | 0.0570 |
| 243.4 | B | 0.4425 | 0.852 | 0.0000 | 0.0808 |
| 252.6 | A | 0.0165 | 1.635 | 0.0005 | 0.0075 |
| 257.9 | B | 0.2401 | 2.627 | 0.0000 | 0.1150 |
| 268.4 | A | 0.0862 | 2.088 | -0.0280 | 0.0332 |
| 271.7 | B | 0.7899 | 0.886 | 0.0000 | 0.1301 |
| 274.8 | A | 0.0419 | 2.230 | 0.0165 | 0.0169 |
| 279.8 | B | 0.6172 | 2.270 | 0.0000 | 0.1491 |
| 283.4 | A | 0.0843 | 3.168 | -0.0470 | 0.0470 |
| 285.9 | B | 0.2164 | 1.586 | 0.0000 | 0.0559 |
| 293.4 | A | 0.0035 | 2.924 | 0.0001 | 0.0020 |
| 293.7 | B | 0.3189 | 0.641 | 0.0000 | 0.0255 |
| 329.3 | B | 0.5156 | 2.039 | 0.0000 | 0.0887 |
| 329.8 | A | 0.1871 | 1.553 | -0.0211 | 0.0293 |
| 341.9 | B | 0.3731 | 2.298 | 0.0000 | 0.0843 |
| 342.9 | A | 0.3172 | 2.142 | 0.0693 | 0.0722 |
| 374.3 | B | 0.3053 | 1.629 | 0.0000 | 0.0351 |
| 377.8 | A | 0.0741 | 10.427 | 0.0391 | 0.0835 |
| 390.0 | B | 0.0480 | 1.200 | 0.0000 | 0.0048 |
| 392.3 | A | 0.1664 | 1.784 | -0.0044 | 0.0284 |
| 432.6 | A | 0.0326 | 0.837 | -0.0017 | 0.0017 |
| 435.6 | B | 0.2581 | 0.646 | 0.0000 | 0.0096 |
| 446.4 | B | 1.0677 | 1.326 | 0.0000 | 0.0668 |
| 456.1 | A | 0.1985 | 1.562 | -0.0144 | 0.0234 |
| 480.0 | A | 0.7541 | 3.506 | -0.0962 | 0.2036 |
| 480.2 | B | 0.8234 | 0.299 | 0.0000 | 0.0134 |
| 507.8 | A | 0.3988 | 1.142 | 0.0204 | 0.0204 |
| 522.5 | B | 0.3896 | 1.784 | 0.0000 | 0.0203 |
| 537.0 | A | 0.6647 | 2.026 | -0.0333 | 0.0607 |
| 542.0 | A | 0.1070 | 0.481 | -0.0023 | 0.0023 |
| 543.4 | B | 0.9343 | 0.551 | 0.0000 | 0.0172 |
| 545.1 | B | 0.4547 | 2.064 | 0.0000 | 0.0324 |
| 575.9 | A | 0.4298 | 2.352 | -0.0136 | 0.0505 |
| 579.2 | B | 1.0564 | 2.018 | 0.0000 | 0.0678 |
| 584.6 | A | 0.3077 | 3.274 | -0.0185 | 0.0423 |
| 585.7 | B | 0.6855 | 2.669 | 0.0000 | 0.0611 |
| 595.7 | A | 0.5723 | 5.901 | 0.0690 | 0.1302 |
| 597.9 | B | 0.5176 | 1.716 | 0.0000 | 0.0280 |
| 886.9 | A | 0.4391 | 1.197 | 0.0061 | 0.0096 |
| 888.8 | B | 0.6081 | 0.838 | 0.0000 | 0.0085 |

Together with the electrons' part, the tensor at zero strain is:

```
 0.001   0.000   2.052
 0.000   0.000   0.503
 0.000   0.000  -0.071
 0.050   0.132   0.000
 1.537   0.274  -0.001
 0.000   0.000   0.086
```

So r₁₃ is 0.762 from the electrons plus 1.290 from the ions, or 2.052 pm/V. The estimate for d gives an error of 0.015, an error of 0.331 Å² in each atom's Raman slopes 0.075, the tests of the frequencies 0.002 and the error of ε∞ 0.093, which is 0.120 in quadrature. A slow field also strains the crystal, which adds a part that isn't included. The light's frequency is taken as zero.

The entries depend on the axes, which are the Cartesian ones of the relaxed cell. Over all directions the largest coefficient is 2.07, with the light polarised along (-0.95, -0.05, -0.31) and the field along (0.44, 0.08, 0.89).

### A check with other Raman tensors

The tensors above were kept so that r agrees with the Raman spectrum. Averaged over the symmetry, they are these slopes of the cell's polarisability in Å², for a shift of one atom of each site along each axis, as xx, yy, zz, yz, xz and xy:

```
F1 x 5.004 1.609 0.981 -0.669 0.954 0.770
F1 y -0.988 -4.114 -1.026 -0.206 -0.436 -0.500
F1 z 2.338 1.870 4.067 0.882 0.414 -0.630
Si1 x -2.898 -2.600 -1.396 -0.316 -4.149 -0.243
Si1 y 0.898 3.510 -0.414 3.134 2.580 2.809
Si1 z 2.252 -0.560 -2.654 1.577 0.873 2.206
Si2 x 1.611 1.128 -0.306 -2.421 -1.750 1.774
Si2 y 0.842 3.596 -1.264 -1.987 -2.711 -0.029
Si2 z 0.650 -1.526 5.293 -0.275 -2.599 -4.634
Si5 x -3.049 -10.035 -7.953 5.023 -0.145 -0.502
Si5 y -0.302 -5.481 -0.568 1.921 0.037 -1.789
Si5 z 0.591 0.049 2.690 1.374 -1.493 2.580
S1 x -1.942 -0.173 -4.866 -1.628 -0.119 1.882
S1 y 2.628 8.578 3.066 -1.335 0.041 -0.275
S1 z -2.055 -1.477 -11.018 0.912 -2.344 -1.915
S2 x 0.256 3.765 3.760 0.365 4.289 -4.428
S2 y -3.755 -4.275 -3.160 2.849 -0.118 0.925
S2 z 3.617 1.793 15.113 -1.428 3.132 -0.208
S5 x 10.204 -0.243 3.670 -0.033 -2.056 -1.936
S5 y 1.863 12.725 3.189 -2.437 1.079 -0.689
S5 z -2.268 -3.450 -17.745 -1.734 5.228 -0.290
S6 x -8.876 -5.427 -2.205 1.357 3.511 -0.473
S6 y 3.819 13.482 7.519 -4.958 -0.609 -3.002
S6 z -0.598 -8.257 -4.962 6.245 -1.449 -1.381
S9 x 5.487 0.278 0.520 1.064 1.825 1.070
S9 y 3.423 7.234 7.331 0.301 1.173 0.815
S9 z -0.780 -0.300 -11.817 4.200 0.245 2.020
S10 x -9.316 0.119 -0.510 -0.783 1.229 2.692
S10 y -0.770 1.050 -1.493 -4.397 -0.711 0.286
S10 z -2.825 -5.945 -13.268 1.813 -0.541 -0.593
S13 x -4.154 2.909 -0.758 1.439 -0.075 0.084
S13 y 0.600 -9.306 -6.135 1.224 0.176 0.334
S13 z 3.966 3.115 16.759 -3.330 -1.307 0.716
S15 x -9.554 -0.593 -0.606 2.053 2.155 -4.177
S15 y -6.472 1.918 0.613 6.322 4.088 -1.467
S15 z 5.633 9.244 10.738 2.766 -0.263 3.026
S17 x 13.495 14.793 10.481 -7.107 0.137 5.239
S17 y 1.036 6.750 1.889 -1.605 -3.676 6.694
S17 z 1.254 2.318 8.813 0.846 5.793 -2.429
Cu1 x 0.986 -0.591 2.441 3.254 -0.288 1.107
Cu1 y 0.826 4.023 -2.534 2.299 1.556 -0.947
Cu1 z -0.367 2.682 -1.743 -5.476 2.147 2.985
Ce1 x -0.184 -1.764 -0.857 1.447 -2.550 -1.841
Ce1 y -5.633 6.389 -2.877 1.665 0.350 0.340
Ce1 z -8.241 0.310 -8.553 -2.332 -1.439 0.036
Ce2 x 1.419 2.709 2.993 -3.044 -2.967 -3.531
Ce2 y -4.952 3.708 -0.581 -2.789 -2.816 -1.460
Ce2 z -3.164 0.129 8.285 -2.740 0.991 -1.489
```

With them the tensor at zero strain, in pm/V, is:

```
 0.001   0.000   1.968
 0.000   0.000   0.390
 0.000   0.000   0.200
 0.213   0.269   0.000
 1.478   0.232  -0.001
 0.000   0.000   0.316
```

So they differ from the spectrum's by 12.3% in root mean square, have an estimated error of 12.4% of their largest entry, and give r₁₃ = 1.97, which is 4.1% from the first value.

The error bars are numerical, and rounded up. They leave out the functional's own error, which is usually the larger, and all effects of temperature.

For polymorph F1 of Ce2CuSi3S9F, the program warns that its third-order run isn't converged in its k-points, as a finer mesh didn't fit in the GPU's memory, and that the Raman and second-harmonic tensors of that run may each be off by about 12%; the program warns that it left out part of an open shell's relaxation, as too slow or unstable, so its third-order tensors aren't the fully static ones, and may be far off.

## Optical properties of Ce2CuSi3S9F in polymorph F1

Values are for ordering F1-1 (P21) alone. It stands for 100% of this polymorph's weight at 300 K, which includes any orderings that have no DFT of their own.

#### Set-up

The cell has 32 atoms, and these vectors in Å, which fix the axes x, y and z and all fractional coordinates: a₁ = (-7.0763, 0.0000, 0.0121); a₂ = (2.9411, 0.0000, -9.1613); a₃ = (0.0000, -10.9921, 0.0000). The ground state is that of r²SCAN+rVV10 in VASP, at 600 eV on a 3×2×2 mesh, with 216 valence electrons. A Hubbard U − J of 6.3 eV on the f shell of Ce is added, as calculated in VASP for this composition, from linear response, and the structure is kept as it was relaxed, without a U and with the relaxation's own spins. The spins are in the lowest collinear order that was found for a cell of 32 atoms, with opposed sublattices.

```
       N       E                     dE             d eps       ncg     rms          rms(c)
DAV:   1    -0.385811526511E+03   -0.38581E+03   -0.24233E-02  6400   0.277E-01    0.109E-01
DAV:   2    -0.385811647707E+03   -0.12120E-03   -0.15312E-03  5790   0.852E-02    0.884E-02
DAV:   3    -0.385811639243E+03    0.84633E-05   -0.39036E-04  5700   0.146E-01    0.336E-02
DAV:   4    -0.385811665387E+03   -0.26144E-04   -0.88139E-05  4640   0.311E-02    0.283E-02
DAV:   5    -0.385811677105E+03   -0.11718E-04   -0.17675E-05  4230   0.301E-02
   1 F= -.38581168E+03 E0= -.38581168E+03  d E =-.109212E-15  mag=    -0.0000
```

Its density was then held while many empty bands were found on other meshes. ε₂ is the sum of the squared dipoles of all the vertical transitions at each energy, integrated by tetrahedra, and ε₁ follows from it by the Kramers–Kronig relation. This treats electrons and holes as independent, so it has no excitons, no local fields and no transitions that need a phonon. These are the optical run's main settings.

```
ENCUT = 600
NBANDS = 313
ISMEAR = -5
SIGMA = 0.03
ISPIN = 2
LDAU = True
LDAUL = -1 -1 -1 -1 3
LDAUU = 0.0 0.0 0.0 0.0 6.3
METAGGA = R2SCAN
LUSE_VDW = True
BPARAM = 11.95
CPARAM = 0.0093
ICHARG = 11
LOPTICS = True
OMEGAMAX = 120
NEDOS = 12001
CSHIFT = 1e-06
```

#### Convergence

On the 3×2×2 mesh VASP's real part begins with the static tensor:

```
  frequency dependent      REAL DIELECTRIC FUNCTION (independent particle, no local field effects) density-density
     E(ev)        X           Y           Z          XY          YZ          ZX
    0.000000    5.743183    5.782513    5.923719    0.000000    0.000000   -0.151236
```

On the 4×3×2 mesh VASP's real part begins with the static tensor:

```
  frequency dependent      REAL DIELECTRIC FUNCTION (independent particle, no local field effects) density-density
     E(ev)        X           Y           Z          XY          YZ          ZX
    0.000000    5.748961    5.791647    5.920341    0.000000    0.000000   -0.147712
```

| Mesh | Distinct points | Bands | Complete to (eV) | Least direct gap (eV) | ε₁(0) along x | Along y | Along z | Mean |
| --- | --- | --- | --- | --- | --- | --- | --- | --- |
| 3×2×2 | 8 | 330 | 20.5 | 2.163 | 5.743 | 5.782 | 5.924 | 5.816 |
| 4×3×2 | 14 | 360 | 22.62 | 2.173 | 5.749 | 5.792 | 5.920 | 5.820 |

A run is complete up to its top band's lowest level, measured from the valence top. VASP rounds the number of bands up to suit its processors, so two meshes can have unlike numbers. The finer mesh is the one used from here on. As a check, the static limit was also summed directly from the dipoles at the mesh's points, as ε = 1 + (8π e²/V) Σ w r²/ΔE, where r² is the squared dipole as a mean over x, y and z, with e² = 14.400 eV Å, V = 712.21 Å³ and w each point's weight with its spins. That gives 5.818, against 5.820 from VASP. Up to 18 eV, where both runs are complete, this sum is 5.680 on the coarser mesh and 5.675 on the finer. The table shows how this sum and the oscillator strengths build up with the transitions' energy.

| Up to (eV) | ε₁(0) so far | Electrons' worth of strength |
| --- | --- | --- |
| 3 | 1.178 | 0.65 |
| 4 | 1.545 | 3.03 |
| 5 | 2.222 | 10.23 |
| 6 | 3.013 | 22.63 |
| 7 | 3.772 | 39.17 |
| 8 | 4.366 | 56.35 |
| 9 | 4.791 | 72.08 |
| 10 | 5.066 | 84.89 |
| 12 | 5.406 | 105.65 |
| 14 | 5.559 | 118.79 |
| 16 | 5.632 | 127.13 |
| 18 | 5.675 | 133.42 |
| 20 | 5.699 | 137.87 |
| 22 | 5.754 | 150.53 |
| 24 | 5.792 | 160.86 |
| 26 | 5.804 | 164.61 |
| 28 | 5.810 | 167.02 |
| 30 | 5.814 | 168.52 |
| all | 5.818 | 171.52 |

A complete set of bands would give about the cell's 216 electrons, so 44 are missing, all in transitions above 22.62 eV. One electron's strength at the energy ΔE adds (4π e² ħ²/mV)/ΔE² = 1.94 eV²/ΔE² to the static permittivity. So the permittivity here is too low, by at most 44 × 1.94/22.62² = 0.17, and by less as far as those transitions lie higher.

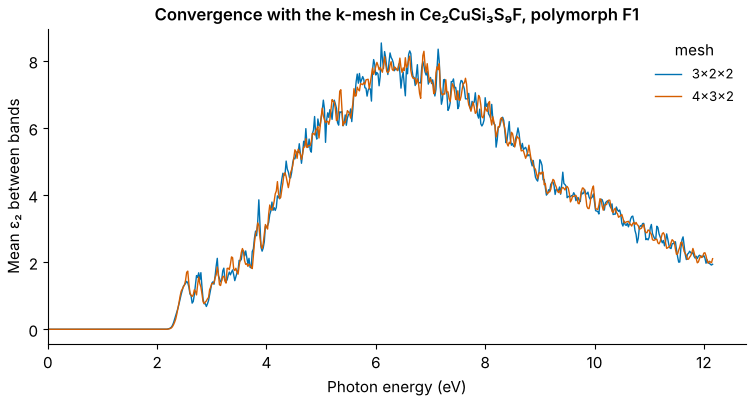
The mean ε₂ of transitions between bands on each k-mesh, as calculated, with no shift and no further smoothing.

#### The gap

The band edges were sought on the finer mesh and in a further run at the held density, at Γ and at the points where the band edges lay without a U. These are VASP's levels in eV round the gap, where the edges and the least direct gap lie. The two spins have the same levels, so either stands for both.

```
 spin component 1
 k-point     6 :       0.5000    0.3333    0.0000
  band No.  band energies     occupation
    107       4.2833      1.00000
    108       4.3506      1.00000
    109       6.6208      0.00000
    110       6.9105      0.00000
 spin component 1
 k-point     2 :       0.0000   -0.5000    0.0000
  band No.  band energies     occupation
    107       4.2500      1.00000
    108       4.3310      1.00000
    109       6.4941      0.00000
    110       6.6186      0.00000
```

So r²SCAN+rVV10+U has the valence top at (0.5, 0.333, 0) and the conduction bottom at (0, -0.5, 0), and its gap is 6.4941 − 4.3506 = 2.144 eV. The least direct gap is 2.163 eV, at (0, -0.5, 0).

A semilocal functional tends to make gaps too narrow, so the levels were calculated again in the hybrid HSE06, with no U. A gap needs fewer k-points than a spectrum does. It was run at 500 eV on a 2×2×2 mesh, with the points where the band edges lay without a U added at no weight where the mesh lacks them. r²SCAN+U was run first with the same settings and no rVV10, to give the starting orbitals and a gap to compare with.

```
 spin component 1
 k-point     4 :       0.5000    0.5000    0.0000
  band No.  band energies     occupation
    107       4.3549      1.00000
    108       4.3590      1.00000
    109       6.6075      0.00000
    110       6.9495      0.00000
 spin component 1
 k-point     3 :       0.0000    0.5000    0.0000
  band No.  band energies     occupation
    107       4.2772      1.00000
    108       4.3585      1.00000
    109       6.5374      0.00000
    110       6.6581      0.00000
```

Its gap is 6.5374 − 4.3590 = 2.178 eV, and its least direct gap among these few points 2.179 eV. The hybrid then took these settings and cycles.

```
ENCUT = 500
NBANDS = 152
ISPIN = 2
GGA = PE
LHFCALC = True
HFSCREEN = 0.20787
PRECFOCK = Fast
```

```
       N       E                     dE             d eps       ncg     rms          rms(c)
DAV:   1    -0.220927777134E+03   -0.22093E+03   -0.44459E+00  8336   0.161E+01    0.597E+00
DAV:   2    -0.221077891686E+03   -0.15011E+00   -0.16832E+00  7368   0.799E+00    0.427E+00
DAV:   3    -0.221089750393E+03   -0.11859E-01   -0.21600E-01  9736   0.211E+00    0.358E+00
DAV:   4    -0.221091584509E+03   -0.18341E-02   -0.37643E-02  8400   0.698E-01    0.274E+00
DAV:   5    -0.221091132336E+03    0.45217E-03   -0.50152E-03  6848   0.336E-01    0.205E+00
DAV:   6    -0.221090758339E+03    0.37400E-03   -0.75210E-04  5272   0.170E-01    0.155E+00
DAV:   7    -0.221090661181E+03    0.97158E-04   -0.75231E-04  4632   0.144E-01
   1 F= -.22109066E+03 E0= -.22109066E+03  d E =-.557535E-12  mag=    -0.0000
```

These are its levels at every point that was run, in spin 1.

```
 spin component 1
 k-point     1 :       0.0000    0.0000    0.0000
  band No.  band energies     occupation
    107       3.5821      1.00000
    108       3.6135      1.00000
    109       6.8468      0.00000
    110       6.9990      0.00000
 k-point     2 :       0.5000    0.0000    0.0000
  band No.  band energies     occupation
    107       3.4497      1.00000
    108       3.5702      1.00000
    109       7.0643      0.00000
    110       7.1327      0.00000
 k-point     3 :       0.0000    0.5000    0.0000
  band No.  band energies     occupation
    107       3.4632      1.00000
    108       3.6107      1.00000
    109       6.7407      0.00000
    110       6.8666      0.00000
 k-point     4 :       0.5000    0.5000    0.0000
  band No.  band energies     occupation
    107       3.5742      1.00000
    108       3.6054      1.00000
    109       6.8152      0.00000
    110       7.1237      0.00000
 k-point     5 :       0.0000    0.0000    0.5000
  band No.  band energies     occupation
    107       3.5287      1.00000
    108       3.5527      1.00000
    109       6.9449      0.00000
    110       6.9882      0.00000
 k-point     6 :       0.5000    0.0000    0.5000
  band No.  band energies     occupation
    107       3.4974      1.00000
    108       3.5259      1.00000
    109       7.0735      0.00000
    110       7.1108      0.00000
 k-point     7 :       0.0000    0.5000    0.5000
  band No.  band energies     occupation
    107       3.4910      1.00000
    108       3.5044      1.00000
    109       6.8643      0.00000
    110       6.8977      0.00000
 k-point     8 :       0.5000    0.5000    0.5000
  band No.  band energies     occupation
    107       3.5845      1.00000
    108       3.6299      1.00000
    109       6.9630      0.00000
    110       7.0058      0.00000
 k-point     9 :       0.0000    0.3333    0.0000
  band No.  band energies     occupation
    107       3.4696      1.00000
    108       3.6086      1.00000
    109       6.7434      0.00000
    110       6.9287      0.00000
```

The valence top lies at (0.5, 0.5, 0.5) and the conduction bottom at (0, 0.5, 0), so the gap is 6.7407 − 3.6299 = 3.111 eV. Among these points the least direct gap is 3.130 eV, at (0, 0.5, 0). At the same settings the hybrid thus changes the gap by +0.932 eV. Those settings, with no rVV10, a lower cutoff and fewer points, take the gap from r²SCAN+rVV10+U's 2.144 to 2.178 eV, which no error bar here covers. Against the gap of the spectrum's own bands, HSE06's lies 3.1108 − 2.1435 = 0.9673 eV higher. Moving all their empty levels up by that puts their least direct gap at 2.163 + 0.967 = 3.13 eV.

For an error bar both were run again on a 2×1×1 mesh. First r²SCAN+U, then HSE06:

```
 spin component 1
 k-point     4 :       0.0000   -0.5000    0.0000
  band No.  band energies     occupation
    107       4.2800      1.00000
    108       4.3625      1.00000
    109       6.5386      0.00000
    110       6.6621      0.00000
```

```
 spin component 1
 k-point     4 :       0.0000   -0.5000    0.0000
  band No.  band energies     occupation
    107       3.4696      1.00000
    108       3.6182      1.00000
    109       6.7387      0.00000
    110       6.8679      0.00000
```

Here the gaps are 6.5386 − 4.3625 = 2.176 eV and 6.7387 − 3.6182 = 3.120 eV, so the hybrid's change is +0.944 eV. HSE06's gaps on the two meshes differ by |3.1108 − 3.1205| = 0.0097 eV.

Heavy atoms' orbitals make up part of the band edges, but the run with spin–orbit coupling gave no result, because the electrons didn't settle.

#### Which transitions are allowed

A transition's oscillator strength along an axis is f = ΔE |r|² / (ħ²/2m), with r the dipole between its two states, read from VASP's file WAVEDER. It is added up over degenerate levels, for one spin. ħ²/2m is 3.810 eV Å². Here and below, physical constants are CODATA's. V1 is the highest filled band and C1 the lowest empty one. Here a transition counts as allowed if f reaches 0.05 along some axis, as forbidden if it stays under 0.001, and as weak in between. These are the lowest at the points of the further run, among those from at most the 11 highest filled bands to at most the 7 lowest empty ones, with r²SCAN+rVV10+U's own energies.

At (0, 0.333, 0):

| ΔE (eV) | From | To | r² along x, y, z (Å²) | f along x | f along y | f along z | Kind |
| --- | --- | --- | --- | --- | --- | --- | --- |
| 2.173 | V1 (Cu d 75% and S p 18%) | C1 (Ce d 58% and Si s 22%) | 0.0255, 0.0178, 0.0135 | 0.0145 | 0.0102 | 0.0077 | weak |
| 2.247 | V2 (Cu d 80% and S p 14%) | C1 (Ce d 58% and Si s 22%) | 0.0152, 0.0007, 0.0704 | 0.0090 | 0.0004 | 0.0415 | weak |
| 2.293 | V3 (Cu d 80% and S p 14%) | C1 (Ce d 58% and Si s 22%) | 0.0025, 0.0558, 0.0027 | 0.0015 | 0.0336 | 0.0016 | weak |
| 2.346 | V4 (Cu d 80% and S p 13%) | C1 (Ce d 58% and Si s 22%) | 0.0356, 0.0243, 0.0644 | 0.0219 | 0.0150 | 0.0397 | weak |
| 2.358 | V1 (Cu d 75% and S p 18%) | C2 (Ce d 65% and Si s 11%) | 0.0004, 0.0213, 0.0168 | 0.0003 | 0.0132 | 0.0104 | weak |
| 2.432 | V2 (Cu d 80% and S p 14%) | C2 (Ce d 65% and Si s 11%) | 0.0106, 0.0167, 0.0382 | 0.0067 | 0.0107 | 0.0244 | weak |
| 2.479 | V3 (Cu d 80% and S p 14%) | C2 (Ce d 65% and Si s 11%) | 0.0021, 0.0157, 0.0343 | 0.0014 | 0.0102 | 0.0223 | weak |
| 2.531 | V4 (Cu d 80% and S p 13%) | C2 (Ce d 65% and Si s 11%) | 0.0996, 0.0165, 0.2621 | 0.0662 | 0.0109 | 0.1741 | allowed |
| 2.626 | V1 (Cu d 75% and S p 18%) | C3 (Ce d 66% and Si s 14%) | 0.0002, 0.0643, 0.0070 | 0.0002 | 0.0443 | 0.0048 | weak |
| 2.700 | V2 (Cu d 80% and S p 14%) | C3 (Ce d 66% and Si s 14%) | 0.0005, 0.0025, 0.0192 | 0.0004 | 0.0018 | 0.0136 | weak |

At (0, -0.5, 0):

| ΔE (eV) | From | To | r² along x, y, z (Å²) | f along x | f along y | f along z | Kind |
| --- | --- | --- | --- | --- | --- | --- | --- |
| 2.163 | V1 (Cu d 75% and S p 19%) | C1 (Ce d 59% and Si s 23%) | 0.0194, 0.0016, 0.0201 | 0.0110 | 0.0009 | 0.0114 | weak |
| 2.244 | V2 (Cu d 80% and S p 14%) | C1 (Ce d 59% and Si s 23%) | 0.0098, 0.0001, 0.1122 | 0.0058 | 0.0000 | 0.0661 | allowed |
| 2.274 | V3 (Cu d 79% and S p 15%) | C1 (Ce d 59% and Si s 23%) | 0.0003, 0.0750, 0.0006 | 0.0002 | 0.0447 | 0.0004 | weak |
| 2.288 | V1 (Cu d 75% and S p 19%) | C2 (Ce d 63% and Si s 11%) | 0.0002, 0.0134, 0.0001 | 0.0001 | 0.0080 | 0.0001 | weak |
| 2.369 | V2 (Cu d 80% and S p 14%) | C2 (Ce d 63% and Si s 11%) | 0.0016, 0.0111, 0.0030 | 0.0010 | 0.0069 | 0.0019 | weak |
| 2.387 | V4 (Cu d 81% and S p 12%) | C1 (Ce d 59% and Si s 23%) | 0.0001, 0.0333, 0.0005 | 0.0001 | 0.0209 | 0.0003 | weak |
| 2.398 | V3 (Cu d 79% and S p 15%) | C2 (Ce d 63% and Si s 11%) | 0.0193, 0.0009, 0.0011 | 0.0121 | 0.0006 | 0.0007 | weak |
| 2.511 | V4 (Cu d 81% and S p 12%) | C2 (Ce d 63% and Si s 11%) | 0.1371, 0.0000, 0.4407 | 0.0904 | 0.0000 | 0.2905 | allowed |
| 2.631 | V1 (Cu d 75% and S p 19%) | C3 (Ce d 69% and Si s 12%) | 0.0002, 0.0638, 0.0022 | 0.0001 | 0.0440 | 0.0015 | weak |
| 2.699 | V5 (Cu d 84%) | C1 (Ce d 59% and Si s 23%) | 0.0147, 0.0000, 0.0886 | 0.0104 | 0.0000 | 0.0628 | allowed |

At Γ:

| ΔE (eV) | From | To | r² along x, y, z (Å²) | f along x | f along y | f along z | Kind |
| --- | --- | --- | --- | --- | --- | --- | --- |
| 2.295 | V1 (Cu d 74% and S p 18%) | C1 (Ce d 58% and Si s 21%) | 0.0600, 0.0000, 0.1068 | 0.0361 | 0.0000 | 0.0643 | allowed |
| 2.320 | V2 (Cu d 75% and S p 18%) | C1 (Ce d 58% and Si s 21%) | 0.0009, 0.1384, 0.0029 | 0.0005 | 0.0843 | 0.0018 | allowed |
| 2.387 | V3 (Cu d 80% and S p 13%) | C1 (Ce d 58% and Si s 21%) | 0.0001, 0.0599, 0.0007 | 0.0001 | 0.0375 | 0.0004 | weak |
| 2.415 | V4 (Cu d 80% and S p 13%) | C1 (Ce d 58% and Si s 21%) | 0.0180, 0.0052, 0.0211 | 0.0114 | 0.0033 | 0.0134 | weak |
| 2.453 | V1 (Cu d 74% and S p 18%) | C2 (Ce d 55%, Si s 17% and S p 11%) | 0.0041, 0.0016, 0.0162 | 0.0027 | 0.0010 | 0.0104 | weak |
| 2.478 | V2 (Cu d 75% and S p 18%) | C2 (Ce d 55%, Si s 17% and S p 11%) | 0.0186, 0.0048, 0.0476 | 0.0121 | 0.0031 | 0.0310 | weak |
| 2.545 | V3 (Cu d 80% and S p 13%) | C2 (Ce d 55%, Si s 17% and S p 11%) | 0.0353, 0.0022, 0.0018 | 0.0236 | 0.0014 | 0.0012 | weak |
| 2.573 | V4 (Cu d 80% and S p 13%) | C2 (Ce d 55%, Si s 17% and S p 11%) | 0.0002, 0.0021, 0.0000 | 0.0001 | 0.0014 | 0.0000 | weak |
| 2.578 | V1 (Cu d 74% and S p 18%) | C3 (Ce d 68%) | 0.0000, 0.0002, 0.0006 | 0.0000 | 0.0001 | 0.0004 | forbidden |
| 2.604 | V2 (Cu d 75% and S p 18%) | C3 (Ce d 68%) | 0.0131, 0.0008, 0.0074 | 0.0090 | 0.0006 | 0.0050 | weak |

The lowest transition, at (0, -0.5, 0), goes from Cu d 75% and S p 19% to Ce d 59% and Si s 23%. It is weak, with f = 0.011 along z. The lowest allowed one at the points listed lies 0.081 eV higher, at (0, -0.5, 0).

#### The spectrum

These are rows of VASP's imaginary part, every 0.1 eV and then every 0.5, on the 4×3×2 mesh, from just under the gap, before any shift.

```
  frequency dependent IMAGINARY DIELECTRIC FUNCTION (independent particle, no local field effects) density-density
     E(ev)      X         Y         Z        XY        YZ        ZX
    1.900000    0.000000    0.000000    0.000000    0.000000    0.000000    0.000000
    2.000000    0.000000    0.000000    0.000000    0.000000    0.000000    0.000000
    2.100000    0.000000    0.000000    0.000000    0.000000    0.000000    0.000000
    2.200000    0.005629    0.003927    0.008290    0.000000    0.000000    0.000940
    2.300000    0.084891    0.103083    0.221634    0.000000    0.000000    0.039135
    2.400000    0.473148    0.813243    1.088868    0.000000    0.000000    0.371720
    2.500000    0.810896    1.262093    1.871436    0.000000    0.000000    0.730480
    2.600000    0.777413    0.722865    1.702504    0.000000    0.000000    0.629454
    2.700000    0.620462    1.380941    1.320807    0.000000    0.000000   -0.104005
    2.800000    0.764137    1.493675    1.522794    0.000000    0.000000    0.033479
    2.900000    0.443790    0.868935    1.200222    0.000000    0.000000   -0.237674
    3.000000    1.112136    1.285052    1.715495    0.000000    0.000000   -0.619455
    3.100000    1.418095    1.683051    2.642580    0.000000    0.000000   -0.721752
    3.200000    1.512975    1.594113    1.682725    0.000000    0.000000   -0.318777
    3.300000    1.446238    2.222082    1.854921    0.000000    0.000000   -0.562048
    3.400000    1.158138    2.343133    1.815603    0.000000    0.000000   -0.383768
    3.500000    1.629188    1.988539    2.014749    0.000000    0.000000   -0.220809
    3.600000    1.911325    2.276698    1.977890    0.000000    0.000000    0.069383
    3.700000    1.546036    2.180734    2.000629    0.000000    0.000000   -0.057494
    3.800000    2.644003    3.201538    2.722767    0.000000    0.000000   -0.614045
    3.900000    2.220273    2.832308    2.501694    0.000000    0.000000   -0.317097
    4.000000    2.899098    3.352033    2.853060    0.000000    0.000000   -0.676660
    4.100000    3.153752    3.858683    3.553335    0.000000    0.000000   -0.754776
    4.200000    4.018346    4.538911    5.396694    0.000000    0.000000   -1.097799
    4.300000    3.696474    5.206102    4.205625    0.000000    0.000000   -0.322994
    4.400000    3.933322    4.532618    4.071823    0.000000    0.000000   -0.194970
    4.500000    4.421331    5.706077    5.121503    0.000000    0.000000   -0.804173
    4.600000    4.982231    5.561423    5.377857    0.000000    0.000000   -0.897029
    4.700000    4.762589    6.425689    4.988728    0.000000    0.000000   -0.439705
    4.800000    5.111211    5.893778    5.390184    0.000000    0.000000   -0.494569
    4.900000    6.159031    5.661959    6.026048    0.000000    0.000000   -0.595176
    5.000000    6.434175    5.785035    6.504850    0.000000    0.000000   -0.900645
    5.100000    7.054191    5.824297    5.627281    0.000000    0.000000   -0.737645
    5.200000    7.293164    6.295993    7.065230    0.000000    0.000000   -0.668092
    5.300000    6.838761    5.747673    6.135312    0.000000    0.000000   -0.389680
    5.400000    6.543994    5.200311    6.439596    0.000000    0.000000   -0.129128
    5.500000    7.073935    5.701168    6.580719    0.000000    0.000000   -0.391838
    5.600000    8.349359    6.236282    7.077113    0.000000    0.000000   -0.700709
    5.700000    7.623058    6.368808    7.160866    0.000000    0.000000   -0.257620
    5.800000    8.065320    6.462034    7.294876    0.000000    0.000000   -0.257920
    5.900000    7.940258    7.221542    7.132603    0.000000    0.000000   -0.216379
    6.000000    8.307698    7.211035    7.996202    0.000000    0.000000   -0.138216
    6.100000    8.231254    7.261089    7.527984    0.000000    0.000000   -0.241160
    6.200000    8.526053    6.763520    7.777433    0.000000    0.000000   -0.433126
    6.300000    8.079184    7.051229    8.196077    0.000000    0.000000   -0.239766
    6.400000    8.533018    6.740121    7.677576    0.000000    0.000000   -0.141446
    6.500000    7.765753    7.094840    8.404484    0.000000    0.000000    0.435251
    6.600000    8.121345    7.875541    8.191446    0.000000    0.000000    0.031070
    6.700000    7.499295    6.702130    8.032520    0.000000    0.000000    0.003362
    6.800000    7.610153    6.294036    7.147804    0.000000    0.000000   -0.122123
    6.900000    8.623260    6.460126    8.659258    0.000000    0.000000    0.235125
    7.000000    7.703029    6.871625    7.920641    0.000000    0.000000    0.143087
    7.100000    7.947289    7.003883    8.051435    0.000000    0.000000    0.124392
    7.200000    7.170931    6.505795    7.448866    0.000000    0.000000    0.572330
    7.300000    7.044372    6.786100    6.993375    0.000000    0.000000    0.127128
    7.400000    7.411470    7.225139    7.350183    0.000000    0.000000   -0.190152
    7.500000    7.364934    6.603620    7.551848    0.000000    0.000000   -0.358241
    7.600000    7.451654    7.198771    7.334862    0.000000    0.000000   -0.441564
    7.700000    6.588576    6.737453    6.606829    0.000000    0.000000   -0.239150
    7.800000    6.357695    6.979114    6.546193    0.000000    0.000000   -0.394891
    7.900000    7.044682    7.034110    6.617563    0.000000    0.000000   -0.323798
    8.000000    6.427467    6.782128    6.739815    0.000000    0.000000   -0.222550
    8.100000    5.894250    6.551793    6.231799    0.000000    0.000000   -0.342763
    8.200000    5.248654    6.072758    5.623152    0.000000    0.000000   -0.102413
    8.300000    6.011236    6.769424    6.161221    0.000000    0.000000   -0.102484
    8.400000    5.244202    5.863376    5.489059    0.000000    0.000000   -0.046695
    8.500000    5.528643    6.342469    5.497607    0.000000    0.000000   -0.148914
    8.600000    5.797764    5.963496    5.283197    0.000000    0.000000   -0.263954
    8.700000    5.378950    5.512607    5.102933    0.000000    0.000000   -0.085452
    8.800000    5.484429    5.625701    5.634363    0.000000    0.000000   -0.184728
    8.900000    4.646524    4.865513    5.009476    0.000000    0.000000   -0.247742
    9.000000    4.488752    4.639406    4.887960    0.000000    0.000000   -0.231466
    9.100000    4.406514    4.206029    4.473877    0.000000    0.000000   -0.126956
    9.200000    3.950134    4.081112    4.479478    0.000000    0.000000   -0.074291
    9.300000    4.041022    4.083371    4.565824    0.000000    0.000000    0.170006
    9.400000    4.204290    4.281456    4.018531    0.000000    0.000000   -0.064335
    9.500000    4.276334    4.461778    4.054651    0.000000    0.000000   -0.048244
    9.600000    3.919987    4.117122    3.858705    0.000000    0.000000   -0.011836
    9.700000    3.762215    3.841066    3.598372    0.000000    0.000000    0.113621
    9.800000    4.145316    4.557138    3.996008    0.000000    0.000000    0.199635
    9.900000    3.489281    3.837305    3.445945    0.000000    0.000000    0.138685
   10.000000    3.753750    4.155179    3.788544    0.000000    0.000000    0.212669
   10.100000    4.063058    4.047541    3.653332    0.000000    0.000000    0.179314
   10.200000    3.794147    3.896214    3.423925    0.000000    0.000000    0.203327
   10.300000    3.556157    3.748327    3.624718    0.000000    0.000000    0.253119
   10.400000    3.196181    3.886311    3.397400    0.000000    0.000000    0.124902
   10.500000    3.250088    3.618016    3.392864    0.000000    0.000000    0.277870
   10.600000    2.993442    3.499554    3.141894    0.000000    0.000000    0.287480
   10.700000    3.236345    3.312031    2.904239    0.000000    0.000000    0.135931
   10.800000    3.023106    3.204941    3.056742    0.000000    0.000000    0.267850
   10.900000    2.905995    3.543509    3.054402    0.000000    0.000000    0.083573
   11.000000    2.775858    3.132360    2.991941    0.000000    0.000000    0.133053
   11.100000    2.505340    2.797495    2.647017    0.000000    0.000000    0.129853
   11.200000    2.845911    2.529738    2.473534    0.000000    0.000000    0.220031
   11.300000    2.419268    2.611620    2.656911    0.000000    0.000000    0.238954
   11.400000    2.450540    2.672004    2.701492    0.000000    0.000000    0.102848
   11.500000    2.255959    2.304325    2.132257    0.000000    0.000000    0.128907
   11.600000    2.601047    2.615718    2.574363    0.000000    0.000000    0.366099
   11.700000    1.998978    2.312362    1.905467    0.000000    0.000000    0.144294
   11.800000    2.566930    2.545040    2.161188    0.000000    0.000000    0.236861
   11.900000    2.068634    2.003927    1.928039    0.000000    0.000000    0.282729
   12.000000    2.343101    2.311710    2.214070    0.000000    0.000000    0.172568
   12.100000    2.133496    2.035010    1.970289    0.000000    0.000000    0.246781
   12.500000    1.702430    1.885732    1.740716    0.000000    0.000000    0.234495
   13.000000    1.538240    1.424400    1.352619    0.000000    0.000000    0.122312
   13.500000    1.321437    1.255104    1.228270    0.000000    0.000000    0.030531
   14.000000    1.143318    1.031981    1.118967    0.000000    0.000000    0.040307
   14.500000    0.882908    0.868350    0.841450    0.000000    0.000000   -0.006748
   15.000000    0.913303    0.770388    0.802801    0.000000    0.000000    0.022309
   15.500000    0.784333    0.744917    0.831088    0.000000    0.000000    0.000602
   16.000000    0.663530    0.701282    0.672905    0.000000    0.000000    0.014584
   16.500000    0.626205    0.629617    0.639291    0.000000    0.000000    0.023010
   17.000000    0.575679    0.570722    0.563882    0.000000    0.000000    0.039928
   17.500000    0.467094    0.492065    0.463134    0.000000    0.000000    0.020614
   18.000000    0.477407    0.465405    0.493029    0.000000    0.000000    0.023577
   18.500000    0.377509    0.387332    0.395171    0.000000    0.000000    0.021640
   19.000000    0.356354    0.359244    0.325728    0.000000    0.000000   -0.000820
   19.500000    0.326882    0.329653    0.338345    0.000000    0.000000    0.012307
   20.000000    0.287009    0.312455    0.284468    0.000000    0.000000    0.008054
   20.500000    1.339511    0.740948    1.030043    0.000000    0.000000   -0.085122
   21.000000    0.638733    1.306442    1.014518    0.000000    0.000000    0.119853
   21.500000    0.776771    1.197055    1.087320    0.000000    0.000000    0.049447
   22.000000    0.770503    1.099460    1.141164    0.000000    0.000000   -0.093089
   22.500000    0.698471    0.842676    0.716218    0.000000    0.000000    0.057121
```

Every transition under 30 eV was moved up by the 0.967 eV that brings the gap to HSE06's, with its dipole kept, and ε₁ was found again. That takes the mean static permittivity from 5.82 to 5.17, with principal values from 5.05 to 5.32.

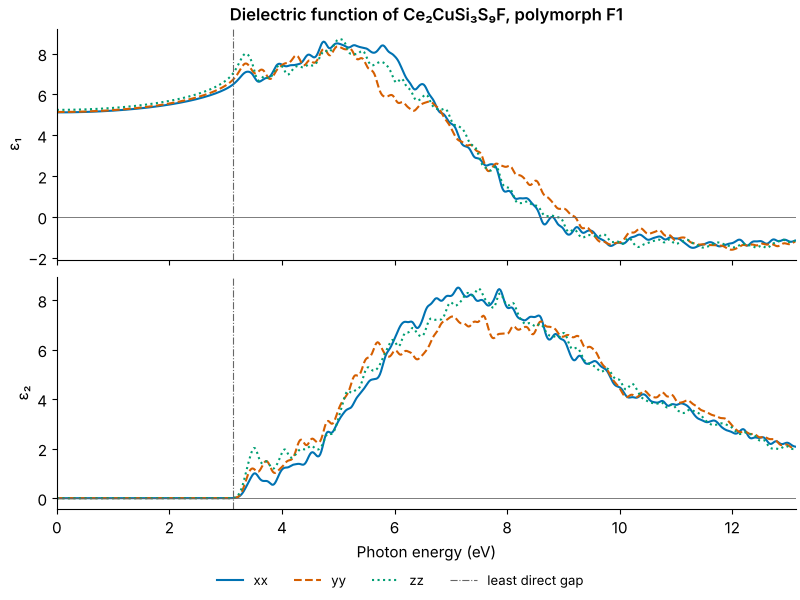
The real (top) and imaginary (bottom) diagonal parts of the dielectric tensor from independent transitions in r²SCAN+rVV10+U, moved up by 0.97 eV to HSE06's gap, smoothed by 0.05 eV.

The table gives the tensor that results, in the axes above, each value as a mean over 0.02 eV. The complex index is n + ik = √ε, the absorption coefficient is α = 4πk/λ, and the reflectance face on is |(√ε − 1)/(√ε + 1)|². In the table n, k and α are those of the mean of the tensor's diagonal, and R is the mean over its three principal polarisations.

| Energy (eV) | ε₁ xx | ε₁ yy | ε₁ zz | ε₁ xz | ε₂ xx | ε₂ yy | ε₂ zz | ε₂ xz | n | k | α (1/µm) | R (%) |
| --- | --- | --- | --- | --- | --- | --- | --- | --- | --- | --- | --- | --- |
| 0.0 | 5.12 | 5.14 | 5.24 | -0.12 | 0.00 | 0.00 | 0.00 | 0.00 | 2.273 | 0.000 | 0.00 | 15.1 |
| 0.5 | 5.14 | 5.16 | 5.27 | -0.12 | 0.00 | 0.00 | 0.00 | 0.00 | 2.278 | 0.000 | 0.00 | 15.2 |
| 1.0 | 5.21 | 5.23 | 5.34 | -0.13 | 0.00 | 0.00 | 0.00 | 0.00 | 2.294 | 0.000 | 0.00 | 15.4 |
| 1.5 | 5.32 | 5.36 | 5.47 | -0.13 | 0.00 | 0.00 | 0.00 | 0.00 | 2.320 | 0.000 | 0.00 | 15.8 |
| 2.0 | 5.50 | 5.56 | 5.68 | -0.14 | 0.00 | 0.00 | 0.00 | 0.00 | 2.362 | 0.000 | 0.00 | 16.4 |
| 2.2 | 5.60 | 5.66 | 5.80 | -0.14 | 0.00 | 0.00 | 0.00 | 0.00 | 2.385 | 0.000 | 0.00 | 16.7 |
| 2.3 | 5.66 | 5.73 | 5.87 | -0.14 | 0.00 | 0.00 | 0.00 | 0.00 | 2.398 | 0.000 | 0.00 | 16.9 |
| 2.4 | 5.72 | 5.79 | 5.94 | -0.14 | 0.00 | 0.00 | 0.00 | 0.00 | 2.412 | 0.000 | 0.00 | 17.1 |
| 2.5 | 5.78 | 5.87 | 6.02 | -0.14 | 0.00 | 0.00 | 0.00 | 0.00 | 2.427 | 0.000 | 0.00 | 17.3 |
| 2.6 | 5.86 | 5.95 | 6.11 | -0.14 | 0.00 | 0.00 | 0.00 | 0.00 | 2.444 | 0.000 | 0.00 | 17.6 |
| 2.7 | 5.94 | 6.05 | 6.22 | -0.14 | 0.00 | 0.00 | 0.00 | 0.00 | 2.463 | 0.000 | 0.00 | 17.8 |
| 2.8 | 6.03 | 6.16 | 6.34 | -0.14 | 0.00 | 0.00 | 0.00 | 0.00 | 2.485 | 0.000 | 0.00 | 18.2 |
| 2.9 | 6.14 | 6.28 | 6.49 | -0.13 | 0.00 | 0.00 | 0.00 | 0.00 | 2.510 | 0.000 | 0.00 | 18.5 |
| 3.0 | 6.26 | 6.43 | 6.67 | -0.12 | 0.00 | 0.00 | 0.00 | 0.00 | 2.540 | 0.000 | 0.00 | 18.9 |
| 3.1 | 6.42 | 6.63 | 6.91 | -0.09 | 0.00 | 0.00 | 0.00 | 0.00 | 2.579 | 0.000 | 0.00 | 19.5 |
| 3.2 | 6.65 | 6.93 | 7.30 | -0.03 | 0.02 | 0.01 | 0.03 | 0.01 | 2.638 | 0.004 | 0.12 | 20.3 |
| 3.3 | 6.99 | 7.44 | 7.93 | 0.14 | 0.16 | 0.23 | 0.43 | 0.10 | 2.731 | 0.050 | 1.68 | 21.5 |
| 3.4 | 7.14 | 7.52 | 8.01 | 0.12 | 0.67 | 1.08 | 1.50 | 0.58 | 2.756 | 0.196 | 6.76 | 22.1 |
| 3.5 | 7.06 | 7.03 | 7.47 | -0.28 | 1.18 | 1.32 | 2.33 | 0.96 | 2.697 | 0.299 | 10.60 | 21.8 |
| 3.6 | 6.59 | 7.34 | 6.49 | -1.11 | 0.72 | 0.95 | 1.31 | 0.33 | 2.616 | 0.190 | 6.92 | 20.1 |
| 3.7 | 6.88 | 7.29 | 7.16 | -0.69 | 0.65 | 1.48 | 1.51 | -0.03 | 2.677 | 0.227 | 8.50 | 21.1 |
| 3.8 | 6.76 | 6.59 | 6.61 | -0.84 | 0.53 | 1.10 | 1.09 | -0.01 | 2.586 | 0.175 | 6.75 | 19.7 |
| 3.9 | 7.54 | 7.28 | 7.33 | -1.00 | 0.64 | 0.91 | 1.25 | -0.40 | 2.723 | 0.171 | 6.77 | 21.5 |
| 4.0 | 7.47 | 7.38 | 7.52 | -0.62 | 1.18 | 1.13 | 1.82 | -0.69 | 2.742 | 0.251 | 10.18 | 22.0 |
| 4.1 | 7.28 | 7.45 | 6.51 | -0.08 | 1.10 | 1.54 | 1.71 | -0.47 | 2.674 | 0.271 | 11.25 | 21.2 |
| 4.2 | 7.30 | 7.69 | 7.22 | -0.37 | 1.40 | 1.40 | 1.67 | -0.30 | 2.734 | 0.272 | 11.58 | 22.0 |
| 4.3 | 7.51 | 7.97 | 7.53 | -0.26 | 1.41 | 2.30 | 1.92 | -0.52 | 2.790 | 0.337 | 14.68 | 22.9 |
| 4.4 | 7.76 | 7.20 | 7.36 | -0.08 | 1.23 | 2.18 | 1.97 | -0.44 | 2.747 | 0.327 | 14.57 | 22.4 |
| 4.5 | 8.03 | 7.95 | 7.58 | -0.01 | 1.90 | 2.50 | 2.25 | -0.23 | 2.830 | 0.392 | 17.88 | 23.6 |
| 4.6 | 7.69 | 7.55 | 7.48 | -0.38 | 1.75 | 2.18 | 1.92 | 0.04 | 2.774 | 0.351 | 16.37 | 22.8 |
| 4.7 | 8.58 | 8.20 | 7.89 | -0.68 | 1.56 | 2.05 | 1.87 | -0.23 | 2.885 | 0.316 | 15.06 | 24.0 |
| 4.8 | 8.45 | 8.11 | 8.10 | -0.30 | 3.04 | 3.39 | 2.82 | -0.42 | 2.915 | 0.529 | 25.73 | 25.3 |
| 4.9 | 8.57 | 8.13 | 8.30 | -0.51 | 2.47 | 2.62 | 2.41 | -0.51 | 2.918 | 0.428 | 21.26 | 24.8 |
| 5.0 | 8.65 | 8.53 | 8.91 | -0.23 | 3.07 | 3.53 | 3.21 | -0.55 | 2.999 | 0.545 | 27.63 | 26.4 |
| 5.1 | 8.45 | 8.28 | 8.81 | -0.08 | 3.47 | 3.94 | 3.86 | -0.71 | 2.985 | 0.629 | 32.51 | 26.7 |
| 5.2 | 8.11 | 8.29 | 7.59 | 0.08 | 3.55 | 4.16 | 4.15 | -0.45 | 2.908 | 0.679 | 35.80 | 26.1 |
| 5.3 | 8.52 | 7.65 | 7.99 | -0.13 | 4.09 | 5.29 | 4.59 | -0.29 | 2.945 | 0.790 | 42.46 | 27.3 |
| 5.4 | 8.38 | 7.96 | 8.27 | -0.52 | 4.30 | 4.98 | 4.43 | -0.50 | 2.966 | 0.770 | 42.15 | 27.3 |
| 5.5 | 8.27 | 7.22 | 7.81 | -0.20 | 4.51 | 5.91 | 5.52 | -0.85 | 2.931 | 0.906 | 50.53 | 28.0 |
| 5.6 | 7.95 | 7.20 | 7.28 | 0.15 | 4.70 | 5.67 | 4.98 | -0.60 | 2.875 | 0.890 | 50.49 | 27.3 |
| 5.7 | 8.00 | 6.41 | 7.49 | 0.13 | 4.72 | 6.56 | 5.27 | -0.36 | 2.867 | 0.962 | 55.56 | 28.0 |
| 5.8 | 8.59 | 5.94 | 7.64 | -0.15 | 5.42 | 5.94 | 5.89 | -0.45 | 2.894 | 0.994 | 58.41 | 28.4 |
| 5.9 | 7.83 | 5.84 | 7.33 | -0.16 | 5.90 | 5.83 | 6.31 | -0.73 | 2.848 | 1.056 | 63.15 | 28.5 |
| 6.0 | 7.62 | 5.90 | 6.50 | 0.12 | 6.44 | 6.26 | 6.62 | -0.92 | 2.824 | 1.141 | 69.36 | 29.1 |
| 6.1 | 7.33 | 5.47 | 6.98 | 0.42 | 7.02 | 5.53 | 5.88 | -0.84 | 2.793 | 1.099 | 67.98 | 28.4 |
| 6.2 | 6.78 | 5.33 | 6.23 | 0.56 | 7.25 | 6.19 | 6.90 | -0.45 | 2.761 | 1.228 | 77.17 | 29.5 |
| 6.3 | 6.74 | 5.41 | 6.66 | 0.49 | 7.41 | 6.09 | 7.19 | -0.40 | 2.792 | 1.235 | 78.83 | 29.8 |
| 6.4 | 6.37 | 5.43 | 5.73 | 0.32 | 6.58 | 5.46 | 6.46 | -0.06 | 2.677 | 1.152 | 74.70 | 27.9 |
| 6.5 | 6.53 | 5.50 | 5.76 | 0.03 | 7.00 | 5.68 | 6.35 | -0.50 | 2.703 | 1.173 | 77.29 | 28.3 |
| 6.6 | 5.90 | 5.58 | 6.08 | 0.51 | 7.67 | 5.91 | 7.29 | -0.32 | 2.734 | 1.272 | 85.12 | 29.7 |
| 6.7 | 5.85 | 5.41 | 5.29 | 0.27 | 8.05 | 6.83 | 7.06 | -0.39 | 2.709 | 1.350 | 91.68 | 30.4 |
| 6.8 | 4.96 | 5.50 | 5.11 | 0.28 | 8.03 | 7.03 | 7.27 | -0.31 | 2.671 | 1.393 | 96.02 | 30.7 |
| 6.9 | 5.04 | 4.79 | 5.41 | 0.37 | 8.46 | 7.18 | 7.51 | -0.27 | 2.675 | 1.442 | 100.82 | 31.3 |
| 7.0 | 4.47 | 4.40 | 4.62 | 0.25 | 8.06 | 7.41 | 8.23 | -0.11 | 2.606 | 1.515 | 107.49 | 31.9 |
| 7.1 | 4.50 | 3.88 | 4.68 | 0.04 | 8.49 | 7.28 | 7.61 | -0.49 | 2.576 | 1.513 | 108.85 | 31.6 |
| 7.2 | 3.44 | 3.92 | 4.40 | 0.53 | 8.22 | 6.95 | 7.86 | -0.23 | 2.504 | 1.533 | 111.85 | 31.6 |
| 7.3 | 3.49 | 3.41 | 3.89 | 0.54 | 8.06 | 6.79 | 8.49 | -0.23 | 2.467 | 1.577 | 116.70 | 31.9 |
| 7.4 | 2.76 | 3.58 | 3.69 | 0.76 | 8.46 | 7.45 | 8.10 | 0.17 | 2.451 | 1.632 | 122.43 | 32.8 |
| 7.5 | 3.06 | 3.18 | 3.04 | 0.26 | 8.20 | 6.89 | 8.78 | 0.20 | 2.412 | 1.649 | 125.38 | 32.7 |
| 7.6 | 2.32 | 2.31 | 2.32 | 0.18 | 8.09 | 7.69 | 7.84 | 0.21 | 2.294 | 1.716 | 132.18 | 33.5 |
| 7.7 | 2.78 | 2.17 | 2.12 | 0.20 | 7.76 | 6.52 | 7.84 | -0.05 | 2.247 | 1.641 | 128.07 | 32.1 |
| 7.8 | 2.94 | 2.98 | 3.07 | 0.42 | 8.06 | 6.47 | 7.34 | -0.04 | 2.332 | 1.563 | 123.53 | 31.1 |
| 7.9 | 1.42 | 2.66 | 1.55 | 0.08 | 8.65 | 6.53 | 8.30 | 0.13 | 2.227 | 1.756 | 140.62 | 33.9 |
| 8.0 | 1.17 | 2.25 | 1.37 | 0.15 | 7.67 | 6.58 | 7.76 | 0.03 | 2.134 | 1.719 | 139.37 | 33.2 |
| 8.1 | 0.98 | 2.40 | 1.35 | 0.22 | 7.97 | 7.34 | 8.01 | 0.31 | 2.180 | 1.782 | 146.30 | 34.5 |
| 8.2 | 0.95 | 2.14 | 0.73 | -0.29 | 7.20 | 6.71 | 7.11 | 0.29 | 2.049 | 1.710 | 142.13 | 33.0 |
| 8.3 | 0.79 | 1.90 | 0.49 | -0.37 | 7.09 | 6.78 | 6.96 | -0.07 | 2.011 | 1.727 | 145.29 | 33.4 |
| 8.4 | 0.80 | 1.24 | 0.54 | -0.27 | 7.42 | 6.89 | 7.15 | -0.27 | 2.008 | 1.781 | 151.61 | 34.3 |
| 8.5 | 0.56 | 1.92 | 0.35 | -0.16 | 7.23 | 6.62 | 6.64 | -0.33 | 1.979 | 1.725 | 148.60 | 33.4 |
| 8.6 | -0.02 | 1.41 | 0.28 | 0.11 | 7.68 | 7.36 | 7.25 | -0.57 | 2.001 | 1.857 | 161.88 | 35.8 |
| 8.7 | -0.35 | 1.12 | 0.03 | 0.17 | 6.29 | 6.70 | 6.63 | -0.26 | 1.846 | 1.772 | 156.25 | 34.5 |
| 8.8 | 0.14 | 0.75 | 0.17 | 0.34 | 6.33 | 6.69 | 6.37 | -0.17 | 1.847 | 1.750 | 156.06 | 33.9 |
| 8.9 | -0.66 | 0.17 | -0.13 | 0.20 | 6.56 | 6.58 | 6.25 | -0.17 | 1.770 | 1.827 | 164.76 | 35.7 |
| 9.0 | -0.42 | 0.38 | -0.11 | -0.01 | 6.45 | 6.31 | 6.77 | -0.37 | 1.797 | 1.811 | 165.20 | 35.3 |
| 9.1 | -0.79 | 0.22 | -0.74 | 0.44 | 5.87 | 6.74 | 6.13 | -0.21 | 1.706 | 1.830 | 168.82 | 36.2 |
| 9.2 | -0.52 | 0.17 | -0.40 | 0.33 | 5.35 | 6.51 | 6.07 | -0.13 | 1.693 | 1.765 | 164.56 | 34.8 |
| 9.3 | -0.75 | -0.55 | -1.07 | 0.26 | 6.00 | 6.52 | 5.97 | -0.05 | 1.647 | 1.871 | 176.38 | 37.4 |
| 9.4 | -0.63 | -0.39 | -0.91 | 0.01 | 5.32 | 5.83 | 5.46 | -0.17 | 1.570 | 1.763 | 167.97 | 35.4 |
| 9.5 | -0.71 | -0.90 | -0.93 | 0.19 | 5.33 | 5.90 | 5.33 | -0.19 | 1.539 | 1.793 | 172.67 | 36.3 |
| 9.6 | -1.17 | -1.21 | -1.02 | 0.25 | 5.49 | 5.94 | 5.27 | -0.19 | 1.508 | 1.846 | 179.64 | 37.8 |
| 9.7 | -1.14 | -1.23 | -0.83 | 0.23 | 5.18 | 5.25 | 4.98 | -0.21 | 1.446 | 1.776 | 174.63 | 36.7 |
| 9.8 | -1.46 | -1.49 | -1.18 | 0.28 | 5.04 | 5.13 | 5.26 | -0.01 | 1.406 | 1.830 | 181.81 | 38.5 |
| 9.9 | -1.35 | -1.40 | -1.33 | 0.21 | 4.54 | 4.74 | 4.76 | -0.34 | 1.325 | 1.765 | 177.12 | 37.8 |
| 10.0 | -1.15 | -1.27 | -1.22 | 0.42 | 4.49 | 4.52 | 4.98 | -0.19 | 1.342 | 1.737 | 176.01 | 36.8 |
| 10.1 | -1.34 | -1.04 | -1.20 | 0.48 | 4.08 | 3.98 | 4.13 | -0.04 | 1.232 | 1.648 | 168.70 | 36.0 |
| 10.2 | -0.90 | -0.68 | -0.99 | 0.47 | 4.12 | 4.36 | 4.79 | -0.06 | 1.351 | 1.638 | 169.35 | 34.2 |
| 10.3 | -0.94 | -0.74 | -1.46 | 0.23 | 3.93 | 3.95 | 4.41 | 0.04 | 1.261 | 1.624 | 169.50 | 34.8 |
| 10.4 | -0.94 | -0.57 | -1.37 | 0.30 | 4.29 | 4.40 | 3.95 | -0.10 | 1.296 | 1.625 | 171.30 | 34.6 |
| 10.5 | -1.29 | -1.01 | -1.38 | 0.41 | 4.14 | 4.26 | 3.92 | -0.02 | 1.237 | 1.660 | 176.66 | 36.3 |
| 10.6 | -0.99 | -0.73 | -1.18 | 0.47 | 3.87 | 4.13 | 3.92 | 0.06 | 1.250 | 1.590 | 170.79 | 34.3 |
| 10.7 | -0.88 | -0.45 | -0.92 | 0.48 | 3.74 | 4.02 | 3.80 | 0.12 | 1.261 | 1.528 | 165.75 | 32.6 |
| 10.8 | -1.30 | -1.13 | -1.44 | 0.32 | 3.97 | 4.30 | 3.77 | 0.15 | 1.209 | 1.659 | 181.64 | 36.8 |
| 10.9 | -0.76 | -0.63 | -0.84 | 0.35 | 3.73 | 4.24 | 3.84 | 0.18 | 1.278 | 1.541 | 170.28 | 32.6 |
| 11.0 | -1.07 | -1.27 | -1.43 | 0.26 | 3.57 | 3.73 | 3.46 | 0.22 | 1.128 | 1.590 | 177.24 | 36.2 |
| 11.1 | -1.28 | -1.09 | -1.37 | 0.20 | 3.86 | 3.86 | 3.51 | 0.04 | 1.161 | 1.611 | 181.24 | 36.2 |
| 11.2 | -1.34 | -0.99 | -1.02 | 0.29 | 3.78 | 4.02 | 3.54 | 0.15 | 1.188 | 1.589 | 180.42 | 35.1 |
| 11.3 | -1.54 | -1.24 | -1.29 | 0.21 | 3.40 | 3.64 | 3.43 | 0.21 | 1.093 | 1.598 | 182.99 | 37.1 |
| 11.4 | -1.40 | -1.48 | -1.38 | 0.31 | 3.14 | 3.54 | 3.44 | 0.12 | 1.059 | 1.594 | 184.16 | 37.6 |
| 11.5 | -1.42 | -1.38 | -1.58 | 0.22 | 3.06 | 3.52 | 3.12 | 0.27 | 1.021 | 1.582 | 184.35 | 38.3 |
| 11.6 | -1.19 | -1.42 | -1.49 | 0.10 | 3.09 | 3.43 | 3.02 | 0.22 | 1.023 | 1.554 | 182.71 | 37.2 |
| 11.7 | -1.37 | -1.37 | -1.23 | 0.19 | 3.14 | 3.38 | 2.93 | 0.15 | 1.023 | 1.539 | 182.50 | 36.8 |
| 11.8 | -1.47 | -1.42 | -1.20 | 0.13 | 2.80 | 3.17 | 3.01 | 0.27 | 0.981 | 1.525 | 182.43 | 37.4 |
| 11.9 | -1.38 | -1.61 | -1.41 | 0.11 | 2.65 | 3.15 | 2.91 | 0.15 | 0.945 | 1.536 | 185.20 | 38.5 |
| 12.0 | -1.36 | -1.66 | -1.56 | 0.12 | 2.69 | 2.95 | 2.90 | 0.15 | 0.923 | 1.542 | 187.59 | 39.3 |
| 12.1 | -1.07 | -1.57 | -1.49 | 0.21 | 2.62 | 2.76 | 2.68 | 0.26 | 0.905 | 1.482 | 181.81 | 38.0 |
| 12.2 | -1.20 | -1.25 | -1.16 | 0.07 | 2.96 | 2.73 | 2.73 | 0.15 | 0.962 | 1.458 | 180.34 | 35.7 |
| 12.3 | -1.40 | -1.39 | -1.40 | 0.08 | 2.33 | 2.48 | 2.46 | 0.22 | 0.837 | 1.447 | 180.41 | 38.9 |
| 12.4 | -1.17 | -1.36 | -1.55 | 0.14 | 2.57 | 2.70 | 2.68 | 0.20 | 0.899 | 1.473 | 185.07 | 37.8 |
| 12.5 | -1.08 | -1.24 | -1.28 | 0.21 | 2.41 | 2.35 | 2.19 | 0.22 | 0.840 | 1.380 | 174.79 | 36.8 |
| 12.6 | -1.43 | -1.43 | -1.66 | -0.04 | 2.41 | 2.44 | 2.28 | 0.22 | 0.807 | 1.469 | 187.60 | 40.6 |
| 12.7 | -1.06 | -1.28 | -1.29 | 0.13 | 2.10 | 2.36 | 1.93 | 0.23 | 0.787 | 1.353 | 174.10 | 37.7 |
| 12.8 | -1.29 | -1.57 | -1.30 | 0.07 | 2.36 | 2.32 | 1.97 | 0.24 | 0.784 | 1.415 | 183.59 | 39.8 |
| 12.9 | -1.08 | -1.24 | -1.04 | -0.02 | 2.17 | 2.16 | 2.13 | 0.27 | 0.809 | 1.332 | 174.21 | 36.0 |
| 13.0 | -1.25 | -1.44 | -1.32 | 0.01 | 2.33 | 2.19 | 2.14 | 0.19 | 0.792 | 1.402 | 184.66 | 38.9 |
| 13.1 | -1.18 | -1.20 | -1.15 | 0.03 | 2.03 | 1.98 | 1.96 | 0.30 | 0.754 | 1.321 | 175.37 | 37.7 |
| 13.5 | -1.10 | -1.22 | -1.18 | -0.14 | 1.81 | 1.87 | 1.73 | 0.19 | 0.700 | 1.287 | 176.04 | 38.4 |
| 14.0 | -0.97 | -1.04 | -0.88 | -0.06 | 1.47 | 1.44 | 1.45 | 0.12 | 0.625 | 1.163 | 165.06 | 37.4 |
| 14.5 | -0.87 | -1.04 | -0.92 | -0.05 | 1.25 | 1.20 | 1.17 | 0.04 | 0.543 | 1.112 | 163.37 | 39.9 |
| 15.0 | -0.79 | -0.71 | -0.70 | -0.04 | 1.22 | 1.12 | 1.23 | 0.06 | 0.576 | 1.032 | 156.97 | 35.1 |
| 15.5 | -0.67 | -0.58 | -0.57 | -0.02 | 0.92 | 0.89 | 0.89 | -0.02 | 0.490 | 0.920 | 144.53 | 36.0 |
| 16.0 | -0.45 | -0.45 | -0.44 | 0.02 | 0.90 | 0.74 | 0.79 | 0.06 | 0.488 | 0.828 | 134.30 | 32.9 |
| 16.5 | -0.38 | -0.29 | -0.42 | -0.01 | 0.83 | 0.80 | 0.82 | 0.00 | 0.515 | 0.793 | 132.61 | 29.5 |
| 17.0 | -0.31 | -0.24 | -0.27 | 0.01 | 0.64 | 0.71 | 0.65 | 0.03 | 0.472 | 0.704 | 121.34 | 29.2 |
| 17.5 | -0.25 | -0.18 | -0.21 | 0.00 | 0.61 | 0.63 | 0.63 | 0.04 | 0.472 | 0.660 | 117.14 | 27.5 |
| 18.0 | -0.11 | -0.09 | -0.11 | -0.03 | 0.59 | 0.58 | 0.58 | 0.03 | 0.493 | 0.589 | 107.48 | 23.5 |
| 18.5 | 0.00 | 0.01 | -0.01 | -0.02 | 0.49 | 0.50 | 0.48 | 0.02 | 0.496 | 0.498 | 93.41 | 20.2 |
| 19.0 | 0.00 | 0.07 | 0.01 | -0.01 | 0.44 | 0.45 | 0.47 | 0.02 | 0.492 | 0.462 | 89.06 | 19.3 |
| 19.5 | 0.18 | 0.22 | 0.21 | -0.01 | 0.41 | 0.41 | 0.42 | 0.02 | 0.577 | 0.357 | 70.51 | 11.7 |
| 20.0 | 0.23 | 0.28 | 0.26 | 0.00 | 0.33 | 0.35 | 0.31 | 0.01 | 0.580 | 0.287 | 58.12 | 10.1 |
| 20.5 | 0.38 | 0.43 | 0.38 | -0.01 | 0.31 | 0.31 | 0.32 | 0.01 | 0.671 | 0.236 | 49.00 | 5.8 |
| 21.0 | 0.75 | 0.75 | 0.73 | -0.01 | 0.30 | 0.34 | 0.32 | 0.00 | 0.882 | 0.180 | 38.38 | 1.3 |
| 21.5 | 0.76 | 1.00 | 0.89 | 0.05 | 1.45 | 0.71 | 0.92 | -0.10 | 1.058 | 0.485 | 105.72 | 5.5 |
| 22.0 | 0.40 | 0.63 | 0.46 | -0.06 | 0.66 | 1.32 | 0.95 | 0.10 | 0.890 | 0.547 | 122.02 | 8.3 |
| 22.5 | 0.47 | 0.31 | 0.19 | -0.11 | 0.89 | 1.34 | 1.13 | -0.07 | 0.863 | 0.648 | 147.82 | 11.4 |
| 23.0 | 0.31 | -0.01 | -0.02 | -0.04 | 0.76 | 0.91 | 0.87 | -0.06 | 0.687 | 0.615 | 143.42 | 15.0 |
| 23.5 | 0.15 | -0.08 | 0.01 | -0.06 | 0.78 | 0.89 | 0.79 | 0.02 | 0.652 | 0.629 | 149.84 | 16.6 |

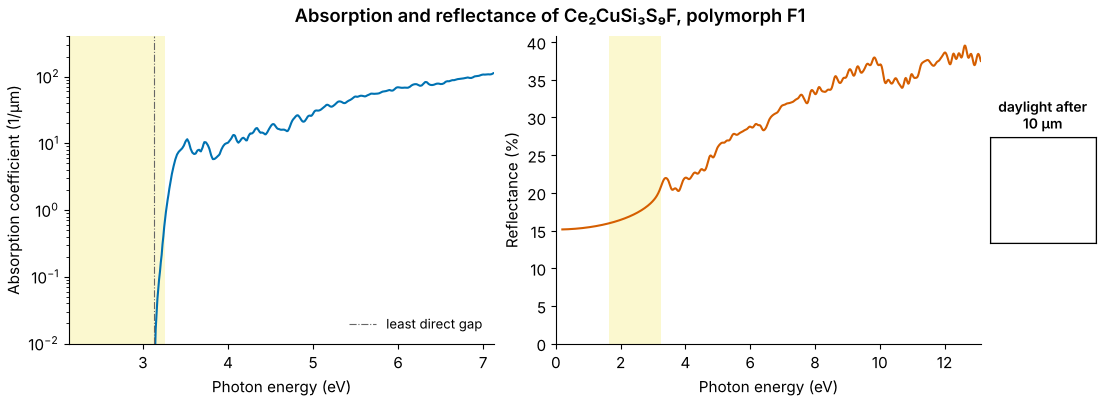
The absorption coefficient of the mean permittivity (left), and the reflectance face on as a mean over polarisations, smoothed by 0.05 eV (middle), moved up by 0.97 eV to HSE06's gap. Yellow marks the visible range. The square is the colour of daylight after 10 µm of the crystal, with no loss to reflection.

Daylight that has passed 10 µm of the crystal has the CIELAB coordinates L* 100, a* 0, b* 0, which is colourless. With no shift it has L* 75, a* 49, b* 128, which is orange. Daylight and the eye are the CIE's standards, D65 and the observer of 1931. Excitons, which are left out, absorb below the gap, and so could colour it.

These are the most prominent peaks of the mean ε₂ between bands below 13 eV, after smoothing by 0.1 eV. The shares are those of the transitions within 0.25 eV of each, by the shells on which they start and end.

| Energy (eV) | ε₂ | Largest shares |
| --- | --- | --- |
| 7.44 | 7.83 | S p → Ce f 29%, S p → Ce d 15% and Cu d → Ce f 11% |

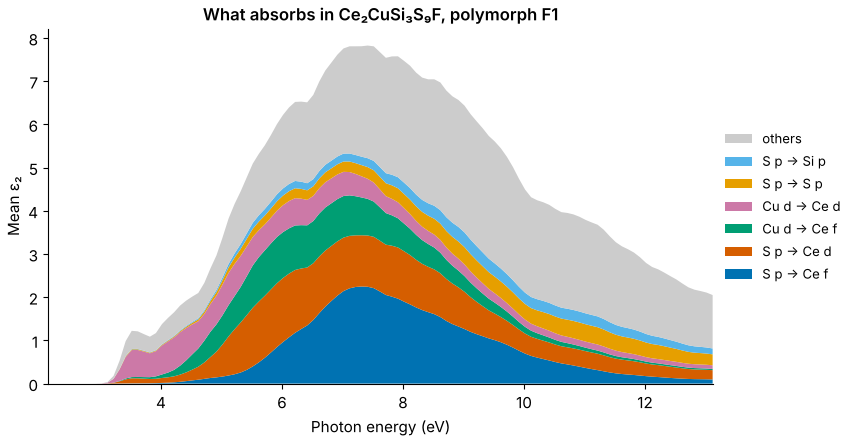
The mean ε₂, moved up by 0.97 eV to HSE06's gap, smoothed by 0.1 eV and split by the shells on which its transitions start and end. The shares are those at the coarser mesh's points, by the states' weights in the atoms' spheres.

#### Energy loss and films

A fast electron loses energy in proportion to −Im(1/ε), which peaks at a plasmon, where ε₁ passes through zero. A peak at which ε₁ stays far from zero comes from transitions between bands, and the main plasmon can lie above the range shown. Local fields, which are left out, move such peaks, and transitions above 30 eV count here only by their static part.

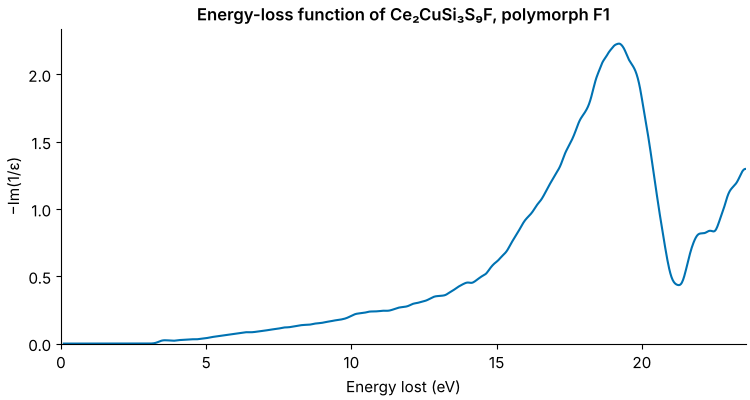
The loss function of the mean permittivity, as fast electrons would see it at small angles, moved up by 0.97 eV to HSE06's gap, smoothed by 0.1 eV.

| Peak (eV) | −Im(1/ε) | ε₁ there | ε₂ there |
| --- | --- | --- | --- |
| 19.20 | 2.23 | 0.06 | 0.42 |

A free-standing film of thickness d passes the share |(1 − r²) e^(iδ) / (1 − r² e^(2iδ))|² of the light, with r = (√ε − 1)/(√ε + 1) and δ = 2π √ε d/λ. The table gives it in %, for the mean permittivity.

| Wavelength (nm) | 50 nm | 200 nm | 1000 nm |
| --- | --- | --- | --- |
| 193 | 1.4 | 0.0 | 0.0 |
| 248 | 14.1 | 0.2 | 0.0 |
| 355 | 39.5 | 8.8 | 0.0 |
| 405 | 50.3 | 46.1 | 52.1 |
| 486 | 49.4 | 100.0 | 99.5 |
| 589 | 53.6 | 54.4 | 96.7 |
| 656 | 56.9 | 53.0 | 80.7 |
| 1064 | 74.4 | 87.2 | 61.2 |
| 1550 | 85.4 | 55.9 | 97.9 |
| 2500 | 93.7 | 58.8 | 80.9 |

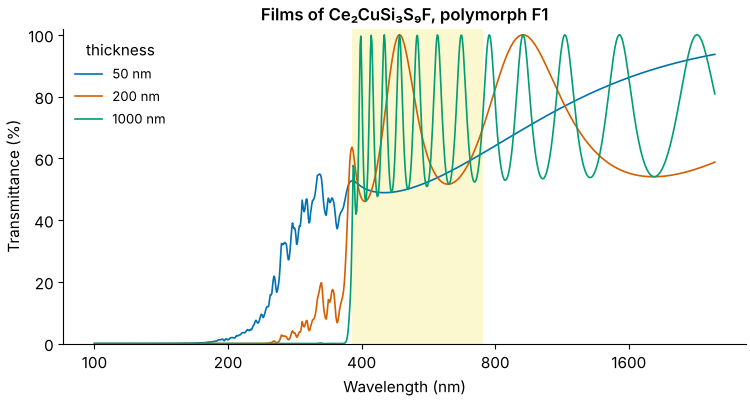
The transmittance of free-standing films of fine grains, with their interference fringes, moved up by 0.97 eV to HSE06's gap. Yellow marks the visible range.

#### Refractive index

Under the gap the principal indices are the roots of the tensor's eigenvalues, and the birefringence is the greatest less the least. The lattice's part, which lowers the index in the infrared, is left out.

| Wavelength (nm) | Least | Middle | Greatest | Mean | Birefringence |
| --- | --- | --- | --- | --- | --- |
| 486 | 2.399 | 2.431 | 2.476 | 2.435 | 0.077 |
| 589 | 2.341 | 2.369 | 2.411 | 2.374 | 0.070 |
| 656 | 2.320 | 2.346 | 2.388 | 2.351 | 0.068 |
| 1064 | 2.272 | 2.295 | 2.335 | 2.301 | 0.063 |
| 1550 | 2.258 | 2.280 | 2.320 | 2.286 | 0.061 |
| 2500 | 2.251 | 2.272 | 2.311 | 2.278 | 0.060 |
| 5000 | 2.247 | 2.269 | 2.307 | 2.274 | 0.060 |

The Abbe number is (n₅₈₉ − 1)/(n₄₈₆ − n₆₅₆) = 1.3735/0.08391 = 16. Infrared phonons and excitons, which are missing, would both lower it.

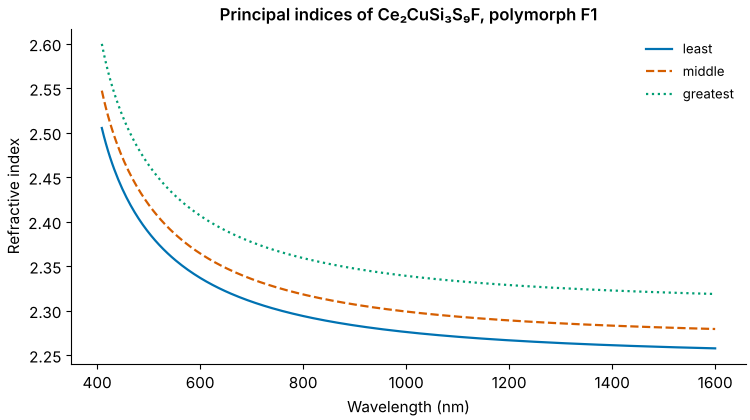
The three principal refractive indices where the crystal doesn't absorb by direct transitions, moved up by 0.97 eV to HSE06's gap. The lattice's part is left out.

Up to 2.35 eV the mean permittivity fits Sellmeier's form n² = 2.8616 + 2.3072 λ²/(λ² − 0.05831), with λ in µm, and misses by 3.4e-04 as a root mean square. From it come the group index, n − λ dn/dλ, and the dispersion of the group velocity, λ³/(2πc²) d²n/dλ². The lattice's part, which turns the dispersion negative in the infrared, is left out.

| Wavelength (nm) | Index | Group index | Dispersion (fs²/mm) |
| --- | --- | --- | --- |
| 589 | 2.374 | 2.610 | 913 |
| 656 | 2.352 | 2.530 | 734 |
| 1064 | 2.301 | 2.358 | 345 |
| 1550 | 2.286 | 2.312 | 218 |
| 2500 | 2.278 | 2.288 | 129 |

#### As a solar absorber

A film of thickness d with a mirror behind it absorbs the share 1 − exp(−2αd) of each energy in the standard spectrum AM1.5G (ASTM G173, 1000 W/m²), which gives its short-circuit current J. Its dark current is taken as the emission of a perfect absorber with its gap of 3.1108 eV, without spin–orbit coupling, at 300 K: J₀ = 2πq (kT)³ (x² + 2x + 2) exp(−x)/(h³c²) = 2.22e-46 mA/cm², with q the electron's charge and x the gap over kT. So a weak edge lowers the current, and isn't allowed to raise the open-circuit voltage, V = kT ln(J/J₀ + 1)/q. The efficiency is the greatest power on the diode's curve, J × V × the fill factor, over the sunlight's. All the sunlight above the gap would give 1.3 mA/cm² and 3.4%, which is Shockley and Queisser's limit. Defects, reflection and transport are left out.

| Thickness (nm) | J (mA/cm²) | Share of the light above the gap (%) | V (V) | Fill factor | Efficiency (%) |
| --- | --- | --- | --- | --- | --- |
| 50 | 0.43 | 33 | 2.696 | 0.946 | 1.1 |
| 100 | 0.63 | 49 | 2.706 | 0.946 | 1.6 |
| 200 | 0.80 | 61 | 2.712 | 0.947 | 2.1 |
| 500 | 0.93 | 71 | 2.716 | 0.947 | 2.4 |
| 1000 | 0.99 | 76 | 2.717 | 0.947 | 2.5 |
| 2000 | 1.04 | 80 | 2.719 | 0.947 | 2.7 |
| 5000 | 1.11 | 85 | 2.720 | 0.947 | 2.9 |

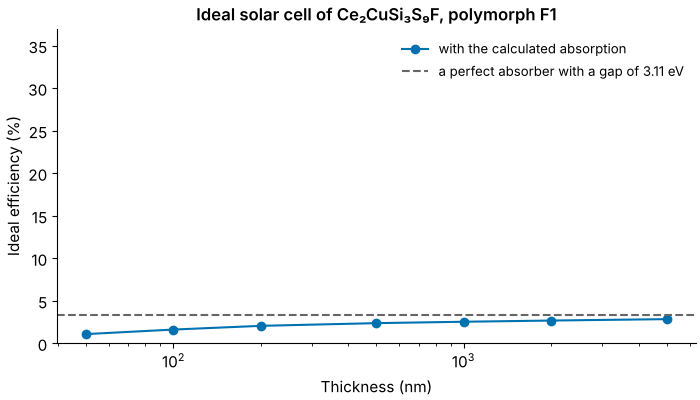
An ideal solar cell's efficiency against the film's thickness, with two passes of the light and a perfect absorber's dark current.

#### Error bars

Each value was found again from the coarser mesh's spectrum, and with the gap raised by its own error bar. Its error bar is the root of the sum of the two changes' squares. That covers the sampling of the Brillouin zone alone, and not along a₃, where both meshes have the same count. The last column has each value with r²SCAN+rVV10+U's own gap, and so shows how much it hangs on the functional. Neither covers excitons, local fields or the lattice's motion.

|  | Finer mesh | Coarser mesh | Gap raised by its error bar | ± | With no shift |
| --- | --- | --- | --- | --- | --- |
| Mean electronic permittivity after the shift | 5.168 | 5.170 | 5.163 | 0.006 | 5.820 |
| Least principal permittivity | 5.046 | 5.046 | 5.041 | 0.005 | 5.664 |
| Greatest principal permittivity | 5.319 | 5.327 | 5.313 | 0.010 | 6.005 |
| Mean index at 589 nm | 2.3735 | 2.3741 | 2.3718 | 0.0019 | – |
| Birefringence at 589 nm without local fields | 0.0704 | 0.0728 | 0.0703 | 0.0023 | – |
| Abbe number | 16.4 | 16.3 | 16.5 | 0.1 | – |
| Energy at which absorption first reaches 1 per µm (eV) | 3.274 | 3.259 | 3.283 | 0.018 | 2.325 |
| Absorption 0.5 eV above the least direct gap (1/µm) | 7.42 | 6.06 | 7.30 | 1.37 | 5.24 |
| Absorption 1 eV above the least direct gap (1/µm) | 10.44 | 11.18 | 10.23 | 0.77 | 7.68 |
| Ideal solar efficiency of a 500 nm film (%) | 2.38 | 2.47 | 2.33 | 0.10 | 14.96 |
| Ideal solar efficiency of a 2 µm film (%) | 2.68 | 2.76 | 2.63 | 0.10 | 16.42 |
| Solar limit of a perfect absorber with the same gap (%) | 3.37 | 3.37 | 3.29 | 0.09 | 19.76 |
| Reflectance at 589 nm (%) | 16.58 | 16.58 | 16.55 | 0.03 | 20.15 |

The error bar of HSE06's gaps is the 0.0097 eV between its two meshes, and covers the mesh alone.

#### Limits

The run with spin–orbit coupling gave no result, because the electrons didn't settle.

The filling of the f shell comes from one start, and other fillings weren't searched here.

The shift rests on HSE06. Another hybrid can give another gap, which the error bars don't cover.

Local fields differ between the axes, so they can change the birefringence by far more than its error bar here. A self-consistent response to a field includes them, and this spectrum doesn't.

Transitions within an open shell (d–d or f–f), which are weak but can set a crystal's colour, aren't described by independent electrons. Nor are the multiplets and the pull of a hole left in such a shell, so an edge that starts on one is rough.



Further known sources of error: the limited number of empty bands.

## Molecular dynamics of Ce2CuSi3S9F, polymorph F1

Classical molecular dynamics in a learned interatomic potential, by velocity Verlet with stochastic rescaling of the velocities and of the cell, which sample the constant-temperature, constant-pressure ensemble. It asks whether the structure survives heat, where it melts, and how its atoms move. The nuclei are classical, which overstates the heat capacity and the expansion of light or stiffly bound atoms near room temperature, and understates their motion. The potential has no explicit electrons or spins. The runs last tens of picoseconds in small boxes, so surviving them shows that nothing happens quickly, and says nothing of slow decomposition.

Polymorph F1 has several orderings. Only F1-1 was run, and it stands for orderings that have 100% of the weight at 300 K. No run is long enough for the orderings to come to equilibrium, so each keeps the one that it began with unless atoms are seen to move.

### The box

Relaxed again in the learned potential, the cell has 32 atoms, with a = 7.057, b = 9.590 and c = 10.921 Å, α = 90.0°, β = 90.0° and γ = 107.7°. Its volume is 22.001 Å³ per atom, 1.1% less than in r²SCAN+rVV10. This is the smallest cell with its shortest edges, and all directions below refer to it.

| Atom | Element | x | y | z |
| --- | --- | --- | --- | --- |
| 1 | F | 0.7732 | 0.8909 | 0.5017 |
| 2 | F | 0.2268 | 0.1091 | 0.0017 |
| 3 | Si | 0.9019 | 0.2963 | 0.6903 |
| 4 | Si | 0.3977 | 0.2778 | 0.2991 |
| 5 | Si | 0.6023 | 0.7222 | 0.7991 |
| 6 | Si | 0.0981 | 0.7037 | 0.1903 |
| 7 | Si | 0.0455 | 0.0480 | 0.0917 |
| 8 | Si | 0.9545 | 0.9520 | 0.5917 |
| 9 | S | 0.8790 | 0.9012 | 0.7800 |
| 10 | S | 0.9646 | 0.8165 | 0.0548 |
| 11 | S | 0.0354 | 0.1835 | 0.5548 |
| 12 | S | 0.1210 | 0.0988 | 0.2800 |
| 13 | S | 0.4461 | 0.8030 | 0.9319 |
| 14 | S | 0.3833 | 0.8337 | 0.2397 |
| 15 | S | 0.6167 | 0.1663 | 0.7397 |
| 16 | S | 0.5539 | 0.1970 | 0.4319 |
| 17 | S | 0.3295 | 0.4598 | 0.3733 |
| 18 | S | 0.1307 | 0.3675 | 0.8182 |
| 19 | S | 0.8693 | 0.6325 | 0.3182 |
| 20 | S | 0.6705 | 0.5402 | 0.8733 |
| 21 | S | 0.1162 | 0.5218 | 0.0865 |
| 22 | S | 0.8838 | 0.4782 | 0.5865 |
| 23 | S | 0.5520 | 0.3306 | 0.1360 |
| 24 | S | 0.4480 | 0.6694 | 0.6360 |
| 25 | S | 0.8131 | 0.1319 | 0.0787 |
| 26 | S | 0.1869 | 0.8681 | 0.5787 |
| 27 | Cu | 0.3704 | 0.9522 | 0.4131 |
| 28 | Cu | 0.6296 | 0.0478 | 0.9131 |
| 29 | Ce | 0.9078 | 0.3368 | 0.2866 |
| 30 | Ce | 0.4504 | 0.3760 | 0.6376 |
| 31 | Ce | 0.5496 | 0.6240 | 0.1376 |
| 32 | Ce | 0.0922 | 0.6632 | 0.7866 |

It was repeated 2×2×2 times, which gives 256 atoms and a box 13.4 Å wide at its narrowest. The time step was 2 fs, set by the lightest atom.

### Heating until it flows

Three independent runs began at 100 K and were heated at 20 K/ps at zero pressure, with the cell free to change size and shape. The first run's table has every element. Each row is a mean over 2 ps. An element's order is the projection of its 20 strongest Bragg amplitudes on those of the crystal at rest, Re Σ F(hkl) F₀(hkl)* / Σ |F₀(hkl)|². Vibration lowers it gently, and melting takes it to 0. Its move is the mean squared shift, in Å², of its atoms' mean positions since two rows before. The order counts as lost from where its mean over the atoms stays under 0.25, which sliding layers or turning groups can bring about too. The box flows from where every element's move stays over 1.5 Å².

| T (K) | Enthalpy (meV/atom) | V (Å³/atom) | F order | Si order | S order | Cu order | Ce order | Mean order | F move | Si move | S move | Cu move | Ce move |
| --- | --- | --- | --- | --- | --- | --- | --- | --- | --- | --- | --- | --- | --- |
| 120 | 0.0 | 22.072 | 0.99 | 0.99 | 0.99 | 0.99 | 0.99 | 0.99 | 0.00 | 0.00 | 0.00 | 0.00 | 0.00 |
| 160 | 10.1 | 22.144 | 0.98 | 0.99 | 0.98 | 0.97 | 0.98 | 0.98 | 0.00 | 0.00 | 0.00 | 0.00 | 0.00 |
| 200 | 21.3 | 22.164 | 0.97 | 0.98 | 0.98 | 0.97 | 0.98 | 0.98 | 0.00 | 0.00 | 0.00 | 0.00 | 0.00 |
| 240 | 31.7 | 22.205 | 0.96 | 0.98 | 0.98 | 0.97 | 0.98 | 0.98 | 0.00 | 0.00 | 0.00 | 0.00 | 0.00 |
| 280 | 42.3 | 22.262 | 0.96 | 0.98 | 0.97 | 0.96 | 0.98 | 0.97 | 0.00 | 0.00 | 0.00 | 0.01 | 0.00 |
| 320 | 51.8 | 22.338 | 0.96 | 0.98 | 0.97 | 0.95 | 0.97 | 0.97 | 0.00 | 0.00 | 0.00 | 0.00 | 0.00 |
| 360 | 62.6 | 22.366 | 0.95 | 0.97 | 0.96 | 0.92 | 0.96 | 0.96 | 0.00 | 0.00 | 0.00 | 0.03 | 0.00 |
| 400 | 71.6 | 22.337 | 0.95 | 0.97 | 0.96 | 0.94 | 0.96 | 0.96 | 0.00 | 0.00 | 0.00 | 0.01 | 0.00 |
| 440 | 86.8 | 22.380 | 0.95 | 0.96 | 0.95 | 0.91 | 0.95 | 0.95 | 0.01 | 0.00 | 0.00 | 0.04 | 0.00 |
| 480 | 99.4 | 22.466 | 0.93 | 0.96 | 0.94 | 0.90 | 0.95 | 0.94 | 0.01 | 0.00 | 0.00 | 0.03 | 0.00 |
| 520 | 107.9 | 22.612 | 0.92 | 0.95 | 0.94 | 0.87 | 0.94 | 0.94 | 0.02 | 0.00 | 0.01 | 0.10 | 0.01 |
| 560 | 122.7 | 22.661 | 0.91 | 0.94 | 0.93 | 0.86 | 0.94 | 0.93 | 0.01 | 0.00 | 0.01 | 0.05 | 0.01 |
| 600 | 124.4 | 22.545 | 0.93 | 0.95 | 0.93 | 0.88 | 0.94 | 0.93 | 0.01 | 0.00 | 0.00 | 0.10 | 0.00 |
| 640 | 138.7 | 22.655 | 0.92 | 0.95 | 0.93 | 0.83 | 0.94 | 0.93 | 0.01 | 0.00 | 0.01 | 0.10 | 0.01 |
| 680 | 150.8 | 22.641 | 0.90 | 0.95 | 0.93 | 0.87 | 0.94 | 0.93 | 0.01 | 0.00 | 0.01 | 0.07 | 0.01 |
| 720 | 161.4 | 22.773 | 0.90 | 0.94 | 0.93 | 0.80 | 0.93 | 0.92 | 0.01 | 0.00 | 0.01 | 0.21 | 0.01 |
| 760 | 169.7 | 22.780 | 0.90 | 0.94 | 0.92 | 0.76 | 0.93 | 0.91 | 0.01 | 0.00 | 0.01 | 0.24 | 0.01 |
| 800 | 182.8 | 22.945 | 0.90 | 0.93 | 0.91 | 0.78 | 0.92 | 0.91 | 0.01 | 0.00 | 0.01 | 0.22 | 0.01 |
| 840 | 195.6 | 23.091 | 0.89 | 0.93 | 0.91 | 0.82 | 0.92 | 0.91 | 0.01 | 0.00 | 0.01 | 0.23 | 0.01 |
| 880 | 204.3 | 22.765 | 0.89 | 0.93 | 0.90 | 0.76 | 0.91 | 0.90 | 0.02 | 0.00 | 0.01 | 0.22 | 0.01 |
| 920 | 223.9 | 23.349 | 0.87 | 0.92 | 0.89 | 0.68 | 0.89 | 0.88 | 0.03 | 0.01 | 0.01 | 0.77 | 0.02 |
| 960 | 228.6 | 23.058 | 0.88 | 0.92 | 0.89 | 0.70 | 0.89 | 0.88 | 0.03 | 0.01 | 0.02 | 0.39 | 0.02 |
| 1000 | 235.4 | 23.004 | 0.86 | 0.92 | 0.88 | 0.70 | 0.89 | 0.88 | 0.04 | 0.01 | 0.02 | 0.83 | 0.02 |
| 1040 | 259.3 | 22.999 | 0.85 | 0.91 | 0.88 | 0.65 | 0.90 | 0.87 | 0.02 | 0.01 | 0.01 | 0.49 | 0.01 |
| 1080 | 260.9 | 23.416 | 0.82 | 0.90 | 0.86 | 0.68 | 0.87 | 0.86 | 0.04 | 0.01 | 0.03 | 0.51 | 0.03 |
| 1120 | 272.6 | 23.433 | 0.85 | 0.89 | 0.85 | 0.61 | 0.86 | 0.85 | 0.03 | 0.01 | 0.02 | 1.60 | 0.02 |
| 1160 | 295.4 | 23.340 | 0.81 | 0.89 | 0.84 | 0.42 | 0.84 | 0.82 | 0.06 | 0.01 | 0.03 | 4.20 | 0.06 |
| 1200 | 300.7 | 23.456 | 0.79 | 0.86 | 0.81 | 0.42 | 0.82 | 0.79 | 0.05 | 0.01 | 0.03 | 2.13 | 0.03 |
| 1240 | 316.2 | 23.574 | 0.79 | 0.88 | 0.84 | 0.49 | 0.82 | 0.82 | 0.08 | 0.01 | 0.03 | 2.83 | 0.04 |
| 1280 | 331.9 | 23.506 | 0.82 | 0.88 | 0.84 | 0.43 | 0.84 | 0.82 | 0.07 | 0.03 | 0.05 | 2.98 | 0.06 |
| 1320 | 348.1 | 23.730 | 0.76 | 0.85 | 0.79 | 0.44 | 0.83 | 0.78 | 0.06 | 0.01 | 0.03 | 4.20 | 0.04 |
| 1360 | 356.8 | 23.706 | 0.80 | 0.88 | 0.82 | 0.48 | 0.83 | 0.81 | 0.11 | 0.01 | 0.04 | 2.16 | 0.04 |
| 1400 | 352.6 | 23.568 | 0.77 | 0.86 | 0.81 | 0.55 | 0.84 | 0.81 | 0.07 | 0.02 | 0.04 | 1.08 | 0.04 |
| 1440 | 379.8 | 23.760 | 0.75 | 0.82 | 0.75 | 0.55 | 0.78 | 0.76 | 0.11 | 0.02 | 0.05 | 1.62 | 0.09 |
| 1480 | 370.3 | 23.648 | 0.78 | 0.86 | 0.78 | 0.51 | 0.80 | 0.78 | 0.11 | 0.02 | 0.05 | 1.94 | 0.06 |
| 1520 | 402.7 | 23.590 | 0.73 | 0.84 | 0.74 | 0.36 | 0.79 | 0.74 | 0.21 | 0.04 | 0.12 | 3.44 | 0.12 |
| 1560 | 413.6 | 23.518 | 0.74 | 0.83 | 0.76 | 0.28 | 0.80 | 0.75 | 0.16 | 0.02 | 0.07 | 2.94 | 0.06 |
| 1600 | 421.4 | 24.235 | 0.73 | 0.83 | 0.75 | 0.32 | 0.77 | 0.74 | 0.30 | 0.03 | 0.11 | 4.42 | 0.09 |
| 1640 | 456.1 | 24.500 | 0.71 | 0.82 | 0.73 | 0.37 | 0.76 | 0.73 | 0.25 | 0.04 | 0.11 | 3.67 | 0.10 |
| 1680 | 443.7 | 24.385 | 0.67 | 0.81 | 0.70 | 0.40 | 0.71 | 0.70 | 0.39 | 0.06 | 0.17 | 7.26 | 0.17 |
| 1720 | 463.8 | 24.043 | 0.74 | 0.84 | 0.75 | 0.40 | 0.77 | 0.74 | 0.20 | 0.03 | 0.10 | 6.11 | 0.08 |
| 1760 | 483.1 | 24.403 | 0.66 | 0.79 | 0.66 | 0.35 | 0.73 | 0.67 | 0.46 | 0.08 | 0.21 | 3.12 | 0.19 |
| 1800 | 508.3 | 24.250 | 0.61 | 0.73 | 0.64 | 0.25 | 0.69 | 0.64 | 0.46 | 0.27 | 0.26 | 17.78 | 0.17 |
| 1840 | 513.0 | 24.631 | 0.61 | 0.74 | 0.66 | 0.24 | 0.69 | 0.65 | 0.39 | 0.18 | 0.18 | 15.77 | 0.20 |
| 1880 | 532.4 | 24.942 | 0.50 | 0.62 | 0.45 | 0.12 | 0.58 | 0.48 | 0.91 | 0.36 | 0.77 | 11.14 | 0.63 |
| 1920 | 590.2 | 25.496 | 0.38 | 0.43 | 0.26 | 0.10 | 0.40 | 0.31 | 1.96 | 0.76 | 1.62 | 18.62 | 1.92 |
| 1960 | 589.2 | 25.661 | 0.23 | 0.28 | 0.14 | 0.07 | 0.27 | 0.19 | 3.16 | 1.14 | 1.98 | 21.81 | 2.60 |
| 2000 | 593.9 | 25.049 | 0.19 | 0.23 | 0.06 | 0.12 | 0.16 | 0.11 | 2.72 | 1.54 | 2.39 | 16.86 | 2.03 |
| 2040 | 663.6 | 26.096 | 0.04 | 0.09 | 0.03 | 0.03 | 0.06 | 0.04 | 8.11 | 2.62 | 4.34 | 23.64 | 4.33 |
| 2080 | 671.6 | 26.047 | -0.02 | 0.05 | 0.03 | 0.06 | 0.10 | 0.04 | 8.54 | 3.13 | 5.41 | 29.15 | 8.09 |
| 2120 | 678.2 | 25.874 | -0.01 | 0.04 | 0.05 | -0.01 | 0.09 | 0.04 | 8.14 | 3.42 | 5.42 | 30.86 | 9.20 |
| 2160 | 702.1 | 26.377 | 0.05 | 0.01 | 0.03 | -0.04 | 0.02 | 0.02 | 5.85 | 3.74 | 5.84 | 26.06 | 8.22 |

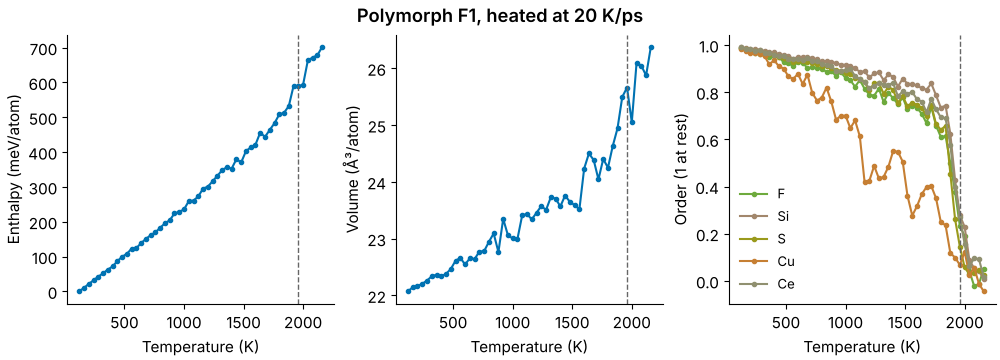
The enthalpy (from the first point), volume and each element's order as polymorph F1 is heated at 20 K/ps in the learned potential. The dashed line, at 1960 K, is where the order's mean over the atoms falls under 0.25 for good.

Heated at 20 K/ps, the crystal lost its order at about 1960 K, and all its atoms flowed from about 2000 K. A perfect crystal with no surface superheats at this rate, so it would melt below where it flowed.

Another run, with the order's mean over the atoms, and the least move among the elements:

| T (K) | Enthalpy (meV/atom) | V (Å³/atom) | Mean order | Move |
| --- | --- | --- | --- | --- |
| 120 | 0.0 | 22.141 | 0.99 | 0.00 |
| 160 | 8.7 | 22.166 | 0.99 | 0.00 |
| 200 | 21.2 | 22.259 | 0.98 | 0.00 |
| 240 | 30.9 | 22.225 | 0.98 | 0.00 |
| 280 | 41.0 | 22.255 | 0.97 | 0.00 |
| 320 | 52.4 | 22.231 | 0.97 | 0.00 |
| 360 | 65.5 | 22.352 | 0.96 | 0.00 |
| 400 | 70.9 | 22.376 | 0.95 | 0.00 |
| 440 | 83.1 | 22.357 | 0.95 | 0.00 |
| 480 | 98.1 | 22.379 | 0.95 | 0.00 |
| 520 | 103.2 | 22.687 | 0.94 | 0.00 |
| 560 | 116.5 | 22.653 | 0.93 | 0.00 |
| 600 | 136.8 | 22.554 | 0.93 | 0.00 |
| 640 | 147.0 | 22.732 | 0.92 | 0.00 |
| 680 | 150.7 | 22.710 | 0.93 | 0.00 |
| 720 | 164.2 | 22.746 | 0.91 | 0.00 |
| 760 | 181.9 | 22.864 | 0.89 | 0.00 |
| 800 | 180.5 | 22.924 | 0.89 | 0.01 |
| 840 | 200.4 | 22.971 | 0.90 | 0.00 |
| 880 | 195.6 | 22.800 | 0.90 | 0.00 |
| 920 | 224.6 | 23.073 | 0.87 | 0.00 |
| 960 | 229.6 | 23.138 | 0.88 | 0.01 |
| 1000 | 244.6 | 23.287 | 0.86 | 0.01 |
| 1040 | 259.4 | 23.349 | 0.86 | 0.01 |
| 1080 | 253.7 | 22.983 | 0.87 | 0.01 |
| 1120 | 274.4 | 23.195 | 0.84 | 0.01 |
| 1160 | 298.9 | 23.130 | 0.83 | 0.01 |
| 1200 | 289.8 | 23.221 | 0.86 | 0.01 |
| 1240 | 308.2 | 23.228 | 0.84 | 0.01 |
| 1280 | 324.1 | 23.417 | 0.83 | 0.01 |
| 1320 | 329.1 | 23.279 | 0.83 | 0.01 |
| 1360 | 345.1 | 23.098 | 0.81 | 0.02 |
| 1400 | 365.4 | 23.537 | 0.77 | 0.02 |
| 1440 | 389.8 | 23.949 | 0.78 | 0.02 |
| 1480 | 390.5 | 23.976 | 0.75 | 0.03 |
| 1520 | 389.6 | 23.915 | 0.78 | 0.02 |
| 1560 | 399.0 | 23.688 | 0.78 | 0.03 |
| 1600 | 416.5 | 23.583 | 0.75 | 0.02 |
| 1640 | 448.4 | 24.046 | 0.72 | 0.03 |
| 1680 | 449.8 | 24.091 | 0.70 | 0.04 |
| 1720 | 465.0 | 24.287 | 0.63 | 0.12 |
| 1760 | 503.6 | 24.646 | 0.61 | 0.19 |
| 1800 | 525.7 | 24.695 | 0.53 | 0.29 |
| 1840 | 525.5 | 25.143 | 0.48 | 0.30 |
| 1880 | 565.2 | 25.481 | 0.40 | 0.69 |
| 1920 | 587.8 | 25.571 | 0.36 | 0.65 |
| 1960 | 621.0 | 25.633 | 0.18 | 2.49 |
| 2000 | 634.9 | 25.694 | 0.06 | 3.51 |
| 2040 | 627.5 | 25.815 | 0.00 | 3.36 |
| 2080 | 661.9 | 27.040 | 0.02 | 4.28 |
| 2120 | 696.2 | 27.406 | 0.02 | 4.65 |
| 2160 | 713.7 | 28.759 | 0.01 | 6.28 |

Another run, with the order's mean over the atoms, and the least move among the elements:

| T (K) | Enthalpy (meV/atom) | V (Å³/atom) | Mean order | Move |
| --- | --- | --- | --- | --- |
| 120 | 0.0 | 22.132 | 0.99 | 0.00 |
| 160 | 10.6 | 22.131 | 0.98 | 0.00 |
| 200 | 19.9 | 22.216 | 0.98 | 0.00 |
| 240 | 30.7 | 22.154 | 0.98 | 0.00 |
| 280 | 43.2 | 22.289 | 0.97 | 0.00 |
| 320 | 54.1 | 22.285 | 0.97 | 0.00 |
| 360 | 58.1 | 22.287 | 0.97 | 0.00 |
| 400 | 72.1 | 22.361 | 0.96 | 0.00 |
| 440 | 81.2 | 22.388 | 0.96 | 0.00 |
| 480 | 94.1 | 22.493 | 0.95 | 0.00 |
| 520 | 104.2 | 22.499 | 0.94 | 0.00 |
| 560 | 114.4 | 22.774 | 0.94 | 0.00 |
| 600 | 126.4 | 22.608 | 0.94 | 0.00 |
| 640 | 139.8 | 22.683 | 0.93 | 0.00 |
| 680 | 151.4 | 22.580 | 0.93 | 0.00 |
| 720 | 161.0 | 22.682 | 0.92 | 0.00 |
| 760 | 167.9 | 22.863 | 0.91 | 0.00 |
| 800 | 183.9 | 23.054 | 0.89 | 0.01 |
| 840 | 191.1 | 22.826 | 0.91 | 0.00 |
| 880 | 198.5 | 22.730 | 0.90 | 0.00 |
| 920 | 213.1 | 22.959 | 0.89 | 0.01 |
| 960 | 237.6 | 23.079 | 0.87 | 0.01 |
| 1000 | 243.9 | 23.307 | 0.87 | 0.01 |
| 1040 | 251.9 | 23.264 | 0.87 | 0.01 |
| 1080 | 259.2 | 23.356 | 0.86 | 0.01 |
| 1120 | 282.9 | 23.387 | 0.85 | 0.01 |
| 1160 | 302.0 | 23.321 | 0.83 | 0.01 |
| 1200 | 304.0 | 23.458 | 0.81 | 0.01 |
| 1240 | 307.2 | 23.494 | 0.80 | 0.02 |
| 1280 | 316.1 | 23.287 | 0.82 | 0.02 |
| 1320 | 330.8 | 23.335 | 0.82 | 0.02 |
| 1360 | 339.2 | 23.462 | 0.80 | 0.02 |
| 1400 | 368.1 | 23.845 | 0.74 | 0.03 |
| 1440 | 379.5 | 23.885 | 0.77 | 0.02 |
| 1480 | 387.5 | 23.807 | 0.76 | 0.03 |
| 1520 | 388.7 | 23.616 | 0.78 | 0.02 |
| 1560 | 395.9 | 23.623 | 0.78 | 0.03 |
| 1600 | 440.8 | 23.942 | 0.73 | 0.03 |
| 1640 | 421.8 | 23.899 | 0.76 | 0.04 |
| 1680 | 459.5 | 24.132 | 0.69 | 0.07 |
| 1720 | 474.5 | 24.085 | 0.66 | 0.15 |
| 1760 | 483.7 | 24.147 | 0.67 | 0.17 |
| 1800 | 517.1 | 24.488 | 0.53 | 0.15 |
| 1840 | 537.8 | 24.323 | 0.54 | 0.28 |
| 1880 | 541.5 | 24.338 | 0.54 | 0.34 |
| 1920 | 532.7 | 24.356 | 0.56 | 0.31 |
| 1960 | 567.9 | 24.984 | 0.48 | 0.31 |
| 2000 | 571.4 | 24.861 | 0.45 | 0.52 |
| 2040 | 625.7 | 25.713 | 0.34 | 0.70 |
| 2080 | 647.1 | 26.301 | 0.13 | 1.80 |
| 2120 | 682.6 | 26.290 | 0.07 | 2.70 |
| 2160 | 694.4 | 27.010 | 0.03 | 3.96 |
| 2200 | 703.1 | 26.511 | 0.03 | 3.76 |
| 2240 | 718.0 | 26.545 | 0.01 | 5.61 |
| 2280 | 774.7 | 27.513 | 0.03 | 5.07 |

Read in the same way, the runs give:

| Run | Order lost (K) | Flows (K) |
| --- | --- | --- |
| 1 | 1960 | 2000 |
| 2 | 1960 | 1960 |
| 3 | 2080 | 2080 |

Over 3 independent heating runs the order was lost at 2000 ± 40 K. That error is the runs' scatter, and leaves out the potential's own. It is the standard error of the mean, or half the step between rows if that is larger.

### The crystal beside its own melt

A second copy of the box was melted, and cooled to 1400 K. That melt and the crystal were each followed there for 8 ps at zero pressure. The enthalpy is from the crystal at rest. Errors are from five blocks, and are doubled, since blocks so short are correlated.

|  | Enthalpy (meV/atom) | V (Å³/atom) |
| --- | --- | --- |
| Crystal | 390.6 ± 3.9 | 23.565 ± 0.077 |
| Melt | 481.3 ± 10.5 | 25.715 ± 0.329 |

So the heat of melting at that temperature is 481.3 − 390.6 = 91 ± 11 meV per atom, and the volume changes by 25.715/23.565 − 1 = 9%. A melt that is thick at that temperature may not have had time to settle, which those errors leave out.

A surface takes away the barrier to melting, so such a melt was stacked on a slab of the crystal 37.8 Å thick, cut across the b axis where that leaves the least dipole. That gave 768 atoms, 59.4 Å long, with two interfaces of 319 Å². Copies settled for 4 ps at each temperature and then ran for 40 ps at zero pressure. Melting takes up heat and freezing gives it out, so the enthalpy shows which side grows. The table has it in meV per atom, from the mean of each run's first three values.

| Time (ps) | 1120 K | 1260 K | 1400 K | 1540 K | 1680 K | 1820 K |
| --- | --- | --- | --- | --- | --- | --- |
| 1 | 4.5 | 5.1 | 5.1 | 6.8 | 3.5 | -5.6 |
| 3 | 1.8 | -2.9 | 1.2 | 0.2 | -2.9 | 4.5 |
| 5 | -6.3 | -2.2 | -6.3 | -7.0 | -0.6 | 1.0 |
| 7 | -2.2 | -6.6 | -11.4 | 3.3 | 13.2 | 5.6 |
| 9 | -2.8 | -12.5 | -11.5 | -2.7 | 19.2 | 17.3 |
| 11 | -6.8 | -16.7 | -17.9 | -1.4 | 12.3 | 16.4 |
| 13 | -0.3 | -15.7 | -10.0 | -0.9 | 8.8 | 7.5 |
| 15 | -2.5 | -17.8 | -2.2 | 5.6 | 21.1 | 20.7 |
| 17 | -10.0 | -19.7 | -10.1 | 0.9 | 7.9 | 24.3 |
| 19 | -10.3 | -18.3 | -6.2 | 1.1 | -0.4 | 44.7 |
| 21 | -5.5 | -14.3 | -9.3 | -4.4 | -0.1 | 47.0 |
| 23 | -2.2 | -9.2 | -7.7 | -5.8 | 5.9 | 39.5 |
| 25 | -0.6 | -12.4 | -6.9 | 0.3 | 10.2 | 37.0 |
| 27 | -0.6 | -15.9 | -2.6 | -6.8 | 2.7 | 31.3 |
| 29 | -11.4 | -7.8 | -18.8 | -8.2 | 14.3 | 35.1 |
| 31 | -11.0 | -9.7 | -21.4 | 0.7 | 29.3 | 38.1 |
| 33 | -14.7 | -23.5 | -9.6 | 14.7 | 20.7 | 33.9 |
| 35 | -6.3 | -27.7 | -10.6 | -0.9 | 17.0 | 20.0 |
| 37 | -4.9 | -25.0 | -18.1 | -3.5 | 28.4 | 22.2 |
| 39 | -9.5 | -22.5 | -21.6 | 6.9 | 22.7 | 27.5 |

The mean of the last three values, over the heat of melting of 91 meV per atom, is the run's rise, which is about the share of the box that melted between those times. It misses what melted sooner, so it can be small in a hot run whose slab has gone. Its error is from the scatter between successive values, taken 1.6 times since they are correlated. The table also gives the share of each element's atoms in the slab that ended within 1.5 Å of where they began, and the share of the melt's atoms within 0.7 Å of the crystal's lattice, carried on beyond its faces, at the start and at the end. A run melts if its rise is over 6% and over twice its error. If instead no element kept 30% of its places, its slab counts as gone, by melting while it settled, provided that a colder run melted. Otherwise it has only left its places, as sliding would do too. It grows if half the melt ends on the lattice, or if the enthalpy fell by 6% and the share on the lattice rose by 10 points, since a cold melt also gives out heat by relaxing.

| T (K) | Rise (%) | F kept (%) | Si kept (%) | S kept (%) | Cu kept (%) | Ce kept (%) | Melt on the lattice (%) | Verdict |
| --- | --- | --- | --- | --- | --- | --- | --- | --- |
| 1120 | -8 ± 5 | 84 | 96 | 96 | 44 | 98 | 4 to 3 | steady |
| 1260 | -28 ± 5 | 84 | 97 | 97 | 59 | 100 | 4 to 2 | steady |
| 1400 | -19 ± 7 | 91 | 98 | 98 | 31 | 100 | 1 to 2 | steady |
| 1540 | 1 ± 8 | 44 | 75 | 66 | 3 | 62 | 5 to 1 | steady |
| 1680 | 25 ± 9 | 16 | 42 | 29 | 0 | 34 | 2 to 2 | melts |
| 1820 | 26 ± 8 | 3 | 8 | 3 | 0 | 2 | 2 to 2 | melts |

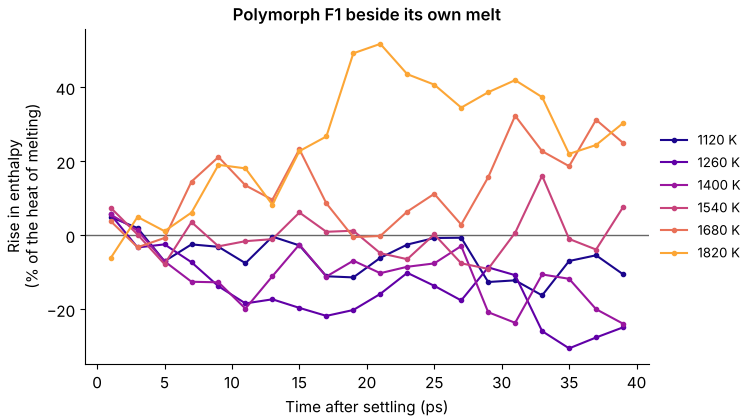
The enthalpy of a box of polymorph F1 and its melt against time, at 6 temperatures, from each run's start and as a share of the heat of melting. A rising line is melting, and a falling one is growth or a relaxing melt. A level line is a slab that neither melts nor grows, or one that has already gone.

Beside its own melt it melted from 1680 K, and at 1540 K did not clearly melt in 40 ps. It was never seen to grow, so the melting point may be well below 1680 K, and below runs in which the slab stood. A complex crystal grows far more slowly than it melts, and a slab this thin can melt a little below the bulk. This is melting to a liquid of the same composition, and a real sample may first split into other compounds, which takes longer than any of these runs.

### Runs at fixed temperatures

Independent runs began from the crystal at rest. Each settled for 10 ps and was measured for 20 ps at zero pressure, and then ran for 20 ps in its mean cell with a weak thermostat, so that the vibrations are undisturbed. The temperatures were chosen from the runs above. The enthalpy is measured from the crystal at rest, and errors are from five blocks.

| T set (K) | T found (K) | Enthalpy (meV/atom) | V (Å³/atom) | a (Å) | b (Å) | c (Å) | α (°) | β (°) | γ (°) |
| --- | --- | --- | --- | --- | --- | --- | --- | --- | --- |
| 300 | 301 | 78.9 ± 1.0 | 22.308 ± 0.029 | 7.087 ± 0.002 | 9.653 ± 0.015 | 10.941 ± 0.024 | 89.77 ± 0.10 | 90.02 ± 0.11 | 107.47 ± 0.04 |
| 600 | 596 | 158.2 ± 1.2 | 22.565 ± 0.018 | 7.081 ± 0.016 | 9.729 ± 0.039 | 11.000 ± 0.018 | 90.07 ± 0.13 | 89.66 ± 0.12 | 107.63 ± 0.18 |
| 925 | 925 | 250.6 ± 1.2 | 22.992 ± 0.067 | 7.100 ± 0.029 | 9.777 ± 0.029 | 11.110 ± 0.049 | 90.01 ± 0.17 | 89.97 ± 0.25 | 107.39 ± 0.20 |
| 1250 | 1239 | 347.5 ± 4.5 | 23.514 ± 0.092 | 7.142 ± 0.024 | 9.878 ± 0.039 | 11.167 ± 0.044 | 89.18 ± 0.34 | 90.76 ± 0.40 | 107.12 ± 0.11 |
| 1550 | 1558 | 470.0 ± 4.0 | 24.308 ± 0.072 | 7.225 ± 0.021 | 10.040 ± 0.062 | 11.303 ± 0.099 | 91.31 ± 0.35 | 89.10 ± 0.35 | 108.22 ± 0.67 |

A run that is still changing shows a drift. These are successive tenths of each measured stretch, as the enthalpy in meV per atom and V in Å³ per atom.

| Tenth | 300 K | 600 K | 925 K | 1250 K | 1550 K |
| --- | --- | --- | --- | --- | --- |
| 1 | 80.6, 22.330 | 157.0, 22.522 | 250.4, 23.223 | 345.9, 23.179 | 465.1, 24.230 |
| 2 | 81.3, 22.433 | 157.4, 22.468 | 243.4, 22.962 | 342.7, 23.411 | 460.4, 24.219 |
| 3 | 80.9, 22.228 | 153.6, 22.498 | 252.8, 23.025 | 353.2, 23.308 | 448.9, 24.005 |
| 4 | 80.4, 22.273 | 156.0, 22.635 | 245.6, 22.997 | 342.1, 23.547 | 470.5, 24.191 |
| 5 | 76.7, 22.285 | 157.1, 22.525 | 248.2, 23.146 | 359.1, 23.753 | 472.5, 24.360 |
| 6 | 75.3, 22.337 | 158.4, 22.616 | 252.2, 23.116 | 346.5, 23.501 | 487.8, 24.635 |
| 7 | 79.7, 22.429 | 162.7, 22.584 | 255.3, 23.045 | 364.3, 23.769 | 475.5, 24.522 |
| 8 | 79.2, 22.299 | 161.1, 22.600 | 250.5, 22.909 | 355.3, 23.855 | 479.4, 24.352 |
| 9 | 75.0, 22.147 | 159.3, 22.568 | 244.2, 22.721 | 334.5, 23.437 | 471.8, 24.327 |
| 10 | 79.6, 22.324 | 159.7, 22.630 | 263.0, 22.774 | 331.2, 23.381 | 468.3, 24.233 |

Straight lines were put through the runs at 300, 600 and 925 K. They take the two coldest runs, and further ones for as long as the framework stands, no element diffuses and the relaxed frame stays within 3 meV per atom of the coldest's (below). A line's slope is Σ (T − T̄) y / Σ (T − T̄)², where T is the temperature found and Σ (T − T̄)² = 194881 K². With y = ln V, the volume's expansion is 9.457/194881 = 49 ± 5 × 10⁻⁶/K. The same for a, b and c gives 3 ± 7, 20 ± 5 and 25 ± 8 × 10⁻⁶/K. With y the enthalpy in meV, the heat capacity is 53644/194881 = 0.2753 meV/K per atom, or 3.19 ± 0.04 k. The errors are from the blocks' errors, or from the points' scatter about the line where that is larger. These are means over that range with classical nuclei, and a classical harmonic crystal has exactly 3 k.

### Whether it survives

The last frame of each run was relaxed at 0 K, cell and all. A crystal that only vibrated returns to its starting energy, one that gathered defects ends above it, and an end below it is a lower structure or distortion that this box can hold. The framework counts as standing if the order's mean over the atoms is over 0.2 and some element's is over 0.3.

| T (K) | F order | Si order | S order | Cu order | Ce order | Mean order | Relaxed energy (meV/atom) | Relaxed V (Å³/atom) | Atoms off their sites |
| --- | --- | --- | --- | --- | --- | --- | --- | --- | --- |
| 300 | 0.95 | 0.97 | 0.97 | 0.94 | 0.97 | 0.97 | 0.0 | 22.001 | 0 |
| 600 | 0.92 | 0.95 | 0.94 | 0.86 | 0.94 | 0.93 | 0.0 | 22.000 | 0 |
| 925 | 0.88 | 0.92 | 0.89 | 0.68 | 0.90 | 0.88 | 2.5 | 22.020 | 2 Cu |
| 1250 | 0.84 | 0.88 | 0.83 | 0.51 | 0.84 | 0.82 | 6.9 | 22.055 | 5 Cu |
| 1550 | 0.58 | 0.77 | 0.68 | 0.31 | 0.71 | 0.67 | 23.9 | 22.184 | 4 F, 2 Si, 7 S, 10 Cu |

The framework stood for 50 ps at 300, 600, 925, 1250 and 1550 K. Relaxed at 0 K, the last frame from 300 and 600 K returned to the starting structure. That from 1550 K ended 23.9 meV per atom above the starting structure, with 23 atoms more than 0.7 Å from any starting site of their element, and 925 and 1250 K gave a higher state too. Most F atoms were at some time over 1 Å from their first site at 1550 K, though no D was resolved. Wide swings, groups that turn or tilt, and a few hops can each do that. S changed place at 1550 K without travelling far, whether by hops, by groups that turn or by a part that slid. Cu diffused through the standing framework at 1550 K, with D = 2.3 × 10⁻⁵ cm²/s at 1550 K. Most Cu atoms were at some time over 1 Å from their first site at 925 and 1250 K, though no D was resolved. Wide swings, groups that turn or tilt, and a few hops can each do that. Most Ce atoms were at some time over 1 Å from their first site at 1550 K, though no D was resolved. Wide swings, groups that turn or tilt, and a few hops can each do that.

### Thermal motion

The atoms' paths were followed over the last 40 ps of each run.

The mean squared displacement of F, in Å²:

| Time (ps) | 300 K | 600 K | 925 K | 1250 K | 1550 K |
| --- | --- | --- | --- | --- | --- |
| 0.05 | 0.060 | 0.119 | 0.185 | 0.243 | 0.310 |
| 0.10 | 0.128 | 0.250 | 0.392 | 0.518 | 0.656 |
| 0.15 | 0.163 | 0.320 | 0.505 | 0.675 | 0.869 |
| 0.25 | 0.179 | 0.362 | 0.576 | 0.782 | 1.083 |
| 0.45 | 0.192 | 0.395 | 0.635 | 0.906 | 1.293 |
| 0.75 | 0.162 | 0.328 | 0.520 | 0.810 | 1.379 |
| 1.35 | 0.159 | 0.335 | 0.538 | 0.812 | 1.490 |
| 2.30 | 0.155 | 0.319 | 0.541 | 0.817 | 1.664 |
| 4.00 | 0.159 | 0.326 | 0.546 | 0.849 | 1.848 |
| 6.00 | 0.156 | 0.333 | 0.565 | 0.843 | 2.134 |
| 8.00 | 0.149 | 0.297 | 0.522 | 0.889 | 2.163 |
| 10.00 | 0.160 | 0.360 | 0.534 | 0.758 | 2.402 |
| 12.00 | 0.169 | 0.328 | 0.559 | 0.817 | 2.671 |
| 14.00 | 0.158 | 0.319 | 0.555 | 0.824 | 2.768 |
| 16.00 | 0.137 | 0.310 | 0.564 | 0.759 | 2.738 |

The mean squared displacement of Si, in Å²:

| Time (ps) | 300 K | 600 K | 925 K | 1250 K | 1550 K |
| --- | --- | --- | --- | --- | --- |
| 0.05 | 0.023 | 0.046 | 0.073 | 0.099 | 0.132 |
| 0.10 | 0.049 | 0.096 | 0.152 | 0.208 | 0.273 |
| 0.15 | 0.058 | 0.114 | 0.184 | 0.257 | 0.346 |
| 0.25 | 0.060 | 0.123 | 0.201 | 0.295 | 0.437 |
| 0.45 | 0.063 | 0.133 | 0.221 | 0.342 | 0.544 |
| 0.75 | 0.056 | 0.116 | 0.188 | 0.315 | 0.580 |
| 1.35 | 0.051 | 0.108 | 0.184 | 0.295 | 0.578 |
| 2.30 | 0.053 | 0.113 | 0.188 | 0.303 | 0.620 |
| 4.00 | 0.053 | 0.110 | 0.195 | 0.307 | 0.648 |
| 6.00 | 0.055 | 0.120 | 0.188 | 0.300 | 0.683 |
| 8.00 | 0.052 | 0.113 | 0.200 | 0.317 | 0.676 |
| 10.00 | 0.054 | 0.123 | 0.193 | 0.290 | 0.676 |
| 12.00 | 0.053 | 0.116 | 0.199 | 0.294 | 0.738 |
| 14.00 | 0.054 | 0.110 | 0.197 | 0.298 | 0.703 |
| 16.00 | 0.055 | 0.117 | 0.203 | 0.283 | 0.688 |

The mean squared displacement of S, in Å²:

| Time (ps) | 300 K | 600 K | 925 K | 1250 K | 1550 K |
| --- | --- | --- | --- | --- | --- |
| 0.05 | 0.036 | 0.070 | 0.111 | 0.150 | 0.195 |
| 0.10 | 0.067 | 0.130 | 0.209 | 0.291 | 0.393 |
| 0.15 | 0.078 | 0.155 | 0.252 | 0.359 | 0.511 |
| 0.25 | 0.093 | 0.186 | 0.302 | 0.443 | 0.681 |
| 0.45 | 0.095 | 0.198 | 0.332 | 0.516 | 0.860 |
| 0.75 | 0.083 | 0.172 | 0.283 | 0.476 | 0.947 |
| 1.35 | 0.078 | 0.164 | 0.281 | 0.460 | 1.004 |
| 2.30 | 0.079 | 0.168 | 0.282 | 0.472 | 1.111 |
| 4.00 | 0.081 | 0.166 | 0.297 | 0.480 | 1.216 |
| 6.00 | 0.083 | 0.176 | 0.285 | 0.472 | 1.320 |
| 8.00 | 0.078 | 0.167 | 0.293 | 0.493 | 1.396 |
| 10.00 | 0.082 | 0.175 | 0.290 | 0.462 | 1.454 |
| 12.00 | 0.080 | 0.170 | 0.299 | 0.474 | 1.548 |
| 14.00 | 0.082 | 0.170 | 0.286 | 0.450 | 1.619 |
| 16.00 | 0.078 | 0.174 | 0.290 | 0.460 | 1.687 |

The mean squared displacement of Cu, in Å²:

| Time (ps) | 300 K | 600 K | 925 K | 1250 K | 1550 K |
| --- | --- | --- | --- | --- | --- |
| 0.05 | 0.027 | 0.051 | 0.083 | 0.109 | 0.142 |
| 0.10 | 0.085 | 0.165 | 0.277 | 0.366 | 0.481 |
| 0.15 | 0.150 | 0.299 | 0.519 | 0.695 | 0.922 |
| 0.25 | 0.249 | 0.526 | 0.979 | 1.359 | 1.839 |
| 0.45 | 0.254 | 0.649 | 1.455 | 2.200 | 3.099 |
| 0.75 | 0.163 | 0.528 | 1.509 | 2.666 | 4.205 |
| 1.35 | 0.172 | 0.557 | 1.717 | 3.134 | 5.851 |
| 2.30 | 0.197 | 0.589 | 1.812 | 4.068 | 7.976 |
| 4.00 | 0.209 | 0.605 | 1.998 | 4.869 | 11.122 |
| 6.00 | 0.195 | 0.599 | 2.124 | 5.310 | 14.193 |
| 8.00 | 0.188 | 0.588 | 2.085 | 5.852 | 16.766 |
| 10.00 | 0.179 | 0.625 | 2.124 | 6.183 | 19.693 |
| 12.00 | 0.185 | 0.635 | 2.303 | 6.533 | 22.372 |
| 14.00 | 0.215 | 0.598 | 2.368 | 7.438 | 26.040 |
| 16.00 | 0.199 | 0.597 | 2.406 | 7.311 | 27.235 |

The mean squared displacement of Ce, in Å²:

| Time (ps) | 300 K | 600 K | 925 K | 1250 K | 1550 K |
| --- | --- | --- | --- | --- | --- |
| 0.05 | 0.013 | 0.025 | 0.039 | 0.052 | 0.066 |
| 0.10 | 0.041 | 0.079 | 0.125 | 0.167 | 0.213 |
| 0.15 | 0.067 | 0.133 | 0.212 | 0.289 | 0.376 |
| 0.25 | 0.095 | 0.196 | 0.321 | 0.460 | 0.637 |
| 0.45 | 0.092 | 0.197 | 0.342 | 0.540 | 0.877 |
| 0.75 | 0.075 | 0.157 | 0.274 | 0.466 | 0.961 |
| 1.35 | 0.068 | 0.153 | 0.266 | 0.450 | 1.013 |
| 2.30 | 0.070 | 0.155 | 0.266 | 0.463 | 1.164 |
| 4.00 | 0.076 | 0.157 | 0.285 | 0.468 | 1.316 |
| 6.00 | 0.077 | 0.166 | 0.278 | 0.453 | 1.417 |
| 8.00 | 0.071 | 0.153 | 0.284 | 0.494 | 1.557 |
| 10.00 | 0.075 | 0.160 | 0.264 | 0.460 | 1.629 |
| 12.00 | 0.077 | 0.159 | 0.287 | 0.447 | 1.744 |
| 14.00 | 0.076 | 0.158 | 0.269 | 0.437 | 1.649 |
| 16.00 | 0.070 | 0.176 | 0.260 | 0.444 | 1.804 |

U is the variance of an atom's position along one direction, for the atoms that kept to one site, with their mean position over each picosecond within 1 Å of it, and B = 8π²U is the thermal factor that diffraction would measure. Their errors are from the scatter among copies of one site, and from how far the run was off its temperature, and are doubled, since the copies don't move independently. The counts and the furthest move compare an atom's mean position in the last picosecond with that in the first, so they leave out vibration and fast turning. D is a sixth of the slope of the mean squared displacement, between a tenth and four tenths of the run. It is resolved if it's over three times its error, from resampling the atoms, and ten atoms went beyond 2 Å, or if it's over twice its error and five went beyond 6 Å. The element then diffuses if two went beyond 6 Å, and otherwise D is an upper limit. Short of that, it changes place if any atom went beyond 2 Å, and strays if over a quarter of its atoms didn't keep to one site. Otherwise it vibrates, off its site if half its atoms ended over 0.5 Å from any.

| T (K) | Element | Atoms | Kept one site | Median from a site (Å) | U (Å²) | B (Å²) | Over 2 Å | Over 6 Å | Furthest (Å) | D (cm²/s) | Verdict |
| --- | --- | --- | --- | --- | --- | --- | --- | --- | --- | --- | --- |
| 300 | F | 16 | 16 | 0.06 | 0.0266 ± 0.0005 | 2.10 ± 0.04 | 0 | 0 | 0.1 | not resolved | vibrates |
| 300 | Si | 48 | 48 | 0.03 | 0.0091 ± 0.0001 | 0.72 ± 0.01 | 0 | 0 | 0.1 | not resolved | vibrates |
| 300 | S | 144 | 144 | 0.04 | 0.0136 ± 0.0001 | 1.08 ± 0.01 | 0 | 0 | 0.2 | not resolved | vibrates |
| 300 | Cu | 16 | 16 | 0.08 | 0.0329 ± 0.0021 | 2.60 ± 0.17 | 0 | 0 | 0.1 | not resolved | vibrates |
| 300 | Ce | 32 | 32 | 0.04 | 0.0124 ± 0.0003 | 0.98 ± 0.02 | 0 | 0 | 0.1 | not resolved | vibrates |
| 600 | F | 16 | 16 | 0.11 | 0.0551 ± 0.0017 | 4.35 ± 0.13 | 0 | 0 | 0.4 | not resolved | vibrates |
| 600 | Si | 48 | 48 | 0.05 | 0.0191 ± 0.0004 | 1.51 ± 0.03 | 0 | 0 | 0.2 | not resolved | vibrates |
| 600 | S | 144 | 144 | 0.07 | 0.0284 ± 0.0005 | 2.24 ± 0.04 | 0 | 0 | 0.4 | not resolved | vibrates |
| 600 | Cu | 16 | 8 | 0.15 | 0.0840 ± 0.0082 | 6.63 ± 0.65 | 0 | 0 | 1.2 | not resolved | strays |
| 600 | Ce | 32 | 32 | 0.07 | 0.0266 ± 0.0007 | 2.10 ± 0.06 | 0 | 0 | 0.3 | not resolved | vibrates |
| 925 | F | 16 | 16 | 0.14 | 0.0905 ± 0.0029 | 7.15 ± 0.23 | 0 | 0 | 0.4 | not resolved | vibrates |
| 925 | Si | 48 | 48 | 0.09 | 0.0318 ± 0.0004 | 2.51 ± 0.03 | 0 | 0 | 0.2 | not resolved | vibrates |
| 925 | S | 144 | 144 | 0.12 | 0.0481 ± 0.0006 | 3.80 ± 0.04 | 0 | 0 | 0.6 | not resolved | vibrates |
| 925 | Cu | 16 | 0 | 0.33 | none | none | 1 | 0 | 2.8 | not resolved | changes place |
| 925 | Ce | 32 | 32 | 0.13 | 0.0470 ± 0.0013 | 3.71 ± 0.10 | 0 | 0 | 0.6 | not resolved | vibrates |
| 1250 | F | 16 | 10 | 0.20 | 0.1297 ± 0.0083 | 10.24 ± 0.65 | 0 | 0 | 1.1 | not resolved | strays |
| 1250 | Si | 48 | 48 | 0.11 | 0.0507 ± 0.0012 | 4.00 ± 0.10 | 0 | 0 | 0.4 | not resolved | vibrates |
| 1250 | S | 144 | 134 | 0.17 | 0.0737 ± 0.0017 | 5.82 ± 0.14 | 0 | 0 | 0.9 | not resolved | vibrates |
| 1250 | Cu | 16 | 0 | 0.45 | none | none | 5 | 1 | 9.0 | not resolved | changes place |
| 1250 | Ce | 32 | 32 | 0.19 | 0.0789 ± 0.0028 | 6.23 ± 0.22 | 0 | 0 | 0.7 | not resolved | vibrates |
| 1550 | F | 16 | 1 | 0.48 | none | none | 2 | 0 | 3.8 | not resolved | changes place |
| 1550 | Si | 48 | 37 | 0.25 | 0.1004 ± 0.0052 | 7.93 ± 0.41 | 0 | 0 | 1.7 | not resolved | vibrates |
| 1550 | S | 144 | 48 | 0.34 | 0.1344 ± 0.0048 | 10.61 ± 0.38 | 12 | 0 | 4.2 | at most 6.44e-7 ± 1.51e-7 | changes place |
| 1550 | Cu | 16 | 0 | 2.01 | none | none | 14 | 9 | 13.6 | 2.31e-5 ± 6.26e-6 | diffuses |
| 1550 | Ce | 32 | 12 | 0.34 | 0.1516 ± 0.0087 | 11.97 ± 0.68 | 1 | 0 | 2.1 | not resolved | changes place |

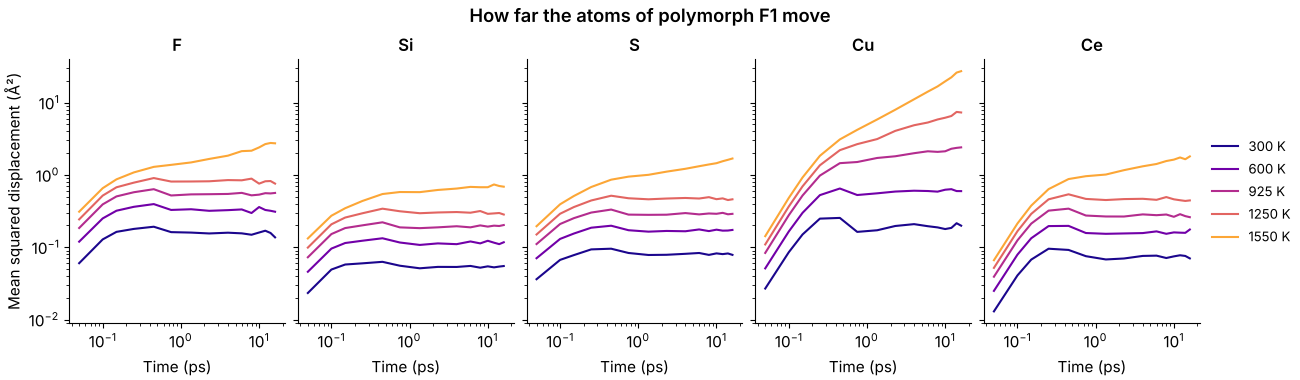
Each element's mean squared displacement against time in polymorph F1, with no defects put in. A level line is bounded motion, such as vibration or a group's turning, and one that keeps rising is hopping, diffusion or the sliding of layers or chains.

### Radial distributions

g(r) is the density of one element's atoms at a distance r from another's, over their mean density. It was gathered in the mean cell in steps of 0.05 Å, and is printed in steps of 0.1 Å from the first that isn't empty.

At 300 K:

| r (Å) | F–F | F–Si | F–S | F–Cu | F–Ce | Si–Si | Si–S | Si–Cu | Si–Ce | S–S | S–Cu | S–Ce | Cu–Cu | Cu–Ce | Ce–Ce |
| --- | --- | --- | --- | --- | --- | --- | --- | --- | --- | --- | --- | --- | --- | --- | --- |
| 1.45 | 0 | 0.05 | 0 | 0 | 0 | 0 | 0 | 0 | 0 | 0 | 0 | 0 | 0 | 0 | 0 |
| 1.55 | 0 | 29.30 | 0 | 0 | 0 | 0 | 0 | 0 | 0 | 0 | 0 | 0 | 0 | 0 | 0 |
| 1.65 | 0 | 8.58 | 0 | 0 | 0 | 0 | 0 | 0 | 0 | 0 | 0 | 0 | 0 | 0 | 0 |
| 1.75 | 0 | 0 | 0 | 0 | 0 | 0 | 0 | 0 | 0 | 0 | 0 | 0 | 0 | 0 | 0 |
| 1.85 | 0 | 0 | 0 | 0 | 0 | 0 | 0 | 0 | 0 | 0 | 0 | 0 | 0 | 0 | 0 |
| 1.95 | 0 | 0 | 0 | 0 | 0 | 0 | 0.40 | 0 | 0 | 0 | 0 | 0 | 0 | 0 | 0 |
| 2.05 | 0 | 0 | 0 | 0 | 0 | 0 | 10.06 | 0 | 0 | 0 | 0.32 | 0 | 0 | 0 | 0 |
| 2.15 | 0 | 0 | 0 | 0 | 0 | 0 | 12.09 | 0 | 0 | 0 | 3.85 | 0 | 0 | 0 | 0 |
| 2.25 | 0 | 0 | 0 | 0 | 0 | 0 | 2.98 | 0 | 0 | 0 | 7.80 | 0 | 0 | 0 | 0 |
| 2.35 | 0 | 0 | 0 | 0 | 0 | 0 | 0.19 | 0 | 0 | 0 | 4.29 | 0 | 0 | 0 | 0 |
| 2.45 | 0 | 0 | 0 | 0 | 0 | 0 | 0 | 0 | 0 | 0 | 1.60 | 0 | 0 | 0 | 0 |
| 2.55 | 0 | 0 | 0 | 0.11 | 0 | 0 | 0 | 0 | 0 | 0 | 0.71 | 0 | 0 | 0 | 0 |
| 2.65 | 0 | 0 | 0.04 | 0.10 | 0 | 0 | 0 | 0 | 0 | 0 | 0.55 | 0.11 | 0 | 0 | 0 |
| 2.75 | 0 | 0 | 0.37 | 0.85 | 0 | 0 | 0 | 0.02 | 0 | 0 | 0.60 | 1.61 | 0 | 0 | 0 |
| 2.85 | 0 | 0 | 1.97 | 1.26 | 0 | 0 | 0 | 0.10 | 0 | 0.01 | 0.55 | 5.44 | 0 | 0 | 0 |
| 2.95 | 0 | 0 | 2.99 | 1.59 | 0 | 0 | 0 | 0.20 | 0 | 0.07 | 0.67 | 7.29 | 0 | 0 | 0 |
| 3.05 | 0 | 0 | 3.93 | 3.17 | 0 | 0 | 0 | 0.84 | 0 | 0.36 | 0.47 | 5.96 | 0 | 0 | 0 |
| 3.15 | 0 | 0 | 3.51 | 3.25 | 0 | 0 | 0 | 1.84 | 0.01 | 0.94 | 0.33 | 3.48 | 0 | 0 | 0 |
| 3.25 | 0 | 0.02 | 1.53 | 3.59 | 0 | 0.01 | 0 | 2.72 | 0.09 | 1.63 | 0.18 | 1.74 | 0 | 0 | 0 |
| 3.35 | 0 | 0.12 | 0.95 | 3.20 | 0 | 0.05 | 0.01 | 4.30 | 1.03 | 2.75 | 0.13 | 0.96 | 0 | 0 | 0 |
| 3.45 | 0 | 0.63 | 1.05 | 2.68 | 0 | 1.06 | 0.05 | 5.04 | 3.93 | 3.86 | 0.17 | 0.63 | 0 | 0 | 0 |
| 3.55 | 0 | 1.33 | 1.25 | 2.45 | 0 | 3.58 | 0.28 | 4.41 | 6.05 | 3.30 | 0.23 | 0.53 | 0 | 0 | 0 |
| 3.65 | 0 | 2.06 | 1.36 | 2.03 | 0 | 3.77 | 0.86 | 3.02 | 5.80 | 2.30 | 0.41 | 0.43 | 0 | 0 | 0 |
| 3.75 | 0 | 1.87 | 1.35 | 2.27 | 0 | 1.09 | 1.33 | 1.07 | 5.46 | 1.66 | 0.73 | 0.28 | 0 | 0 | 0 |
| 3.85 | 0 | 0.81 | 1.36 | 2.22 | 0 | 0.13 | 1.36 | 0.48 | 3.63 | 1.43 | 0.91 | 0.17 | 0 | 0 | 0 |
| 3.95 | 0 | 0.46 | 1.33 | 2.58 | 0 | 0.03 | 1.11 | 0.30 | 1.67 | 1.28 | 1.19 | 0.08 | 0 | 0 | 0 |
| 4.05 | 0 | 0.68 | 1.21 | 2.69 | 0.01 | 0 | 0.75 | 0.38 | 0.52 | 1.05 | 1.18 | 0.04 | 0 | 0 | 0 |
| 4.15 | 0 | 0.90 | 1.09 | 2.97 | 0.02 | 0 | 0.68 | 0.71 | 0.25 | 0.81 | 1.08 | 0.04 | 0 | 0.01 | 0 |
| 4.25 | 0 | 1.41 | 0.90 | 2.38 | 0.12 | 0 | 0.82 | 0.95 | 0.35 | 0.62 | 0.86 | 0.10 | 0 | 0.12 | 0.03 |
| 4.35 | 0 | 1.29 | 0.83 | 1.77 | 0.35 | 0 | 1.02 | 1.05 | 0.76 | 0.55 | 0.80 | 0.26 | 0 | 0.45 | 0.27 |
| 4.45 | 0 | 0.87 | 0.71 | 1.60 | 0.99 | 0 | 1.29 | 1.46 | 1.04 | 0.64 | 0.87 | 0.37 | 0 | 1.25 | 1.17 |
| 4.55 | 0 | 0.93 | 0.66 | 1.44 | 2.04 | 0.01 | 1.36 | 1.30 | 1.13 | 0.69 | 1.07 | 0.49 | 0 | 2.63 | 2.59 |
| 4.65 | 0 | 0.98 | 0.63 | 1.43 | 3.63 | 0.07 | 1.14 | 1.16 | 0.74 | 0.73 | 1.37 | 0.66 | 0 | 4.12 | 2.68 |
| 4.75 | 0 | 1.49 | 0.53 | 1.79 | 4.76 | 0.33 | 0.87 | 0.82 | 0.41 | 0.62 | 1.35 | 0.84 | 0 | 4.68 | 2.47 |
| 4.85 | 0 | 1.49 | 0.57 | 1.62 | 3.93 | 0.81 | 0.70 | 0.75 | 0.23 | 0.51 | 1.43 | 0.96 | 0 | 4.04 | 2.55 |
| 4.95 | 0 | 1.39 | 0.63 | 1.71 | 3.52 | 0.85 | 0.75 | 0.64 | 0.33 | 0.41 | 1.22 | 0.91 | 0 | 3.38 | 2.07 |
| 5.05 | 0 | 1.09 | 0.96 | 1.83 | 2.57 | 0.76 | 0.92 | 1.01 | 0.44 | 0.42 | 1.14 | 0.97 | 0 | 2.22 | 1.95 |
| 5.15 | 0 | 1.00 | 1.24 | 1.07 | 1.47 | 1.10 | 1.27 | 1.32 | 0.44 | 0.52 | 1.35 | 1.32 | 0.08 | 1.11 | 1.79 |
| 5.25 | 0 | 1.11 | 1.32 | 0.54 | 0.73 | 1.78 | 1.66 | 1.32 | 0.31 | 0.67 | 1.48 | 1.63 | 0.08 | 0.57 | 1.79 |
| 5.35 | 0 | 1.21 | 1.15 | 0.31 | 0.71 | 2.54 | 1.72 | 1.20 | 0.14 | 0.89 | 1.51 | 1.65 | 0.42 | 0.40 | 1.53 |
| 5.45 | 0 | 1.11 | 1.01 | 0.11 | 0.93 | 3.02 | 1.55 | 0.92 | 0.12 | 0.97 | 1.37 | 1.33 | 0.95 | 0.44 | 1.24 |
| 5.55 | 0 | 1.13 | 0.89 | 0.08 | 1.38 | 3.16 | 1.43 | 0.80 | 0.33 | 1.03 | 1.22 | 1.12 | 1.84 | 0.60 | 0.76 |
| 5.65 | 0 | 1.31 | 0.88 | 0.03 | 2.17 | 2.06 | 1.22 | 0.68 | 0.49 | 1.09 | 0.98 | 1.07 | 2.87 | 0.81 | 0.45 |
| 5.75 | 0 | 1.32 | 0.79 | 0 | 2.85 | 0.83 | 1.16 | 0.74 | 0.37 | 1.21 | 0.83 | 0.98 | 2.51 | 1.05 | 0.76 |
| 5.85 | 0.02 | 1.35 | 0.73 | 0 | 2.16 | 0.28 | 1.14 | 0.81 | 0.20 | 1.22 | 0.57 | 0.70 | 2.66 | 1.37 | 1.13 |
| 5.95 | 0.36 | 1.29 | 0.63 | 0 | 1.75 | 0.28 | 1.09 | 0.89 | 0.25 | 1.08 | 0.52 | 0.52 | 2.47 | 1.68 | 1.41 |

At 600 K:

| r (Å) | F–F | F–Si | F–S | F–Cu | F–Ce | Si–Si | Si–S | Si–Cu | Si–Ce | S–S | S–Cu | S–Ce | Cu–Cu | Cu–Ce | Ce–Ce |
| --- | --- | --- | --- | --- | --- | --- | --- | --- | --- | --- | --- | --- | --- | --- | --- |
| 1.45 | 0 | 0.72 | 0 | 0 | 0 | 0 | 0 | 0 | 0 | 0 | 0 | 0 | 0 | 0 | 0 |
| 1.55 | 0 | 25.04 | 0 | 0 | 0 | 0 | 0 | 0 | 0 | 0 | 0 | 0 | 0 | 0 | 0 |
| 1.65 | 0 | 12.36 | 0 | 0 | 0 | 0 | 0 | 0 | 0 | 0 | 0 | 0 | 0 | 0 | 0 |
| 1.75 | 0 | 0.08 | 0 | 0 | 0 | 0 | 0 | 0 | 0 | 0 | 0 | 0 | 0 | 0 | 0 |
| 1.85 | 0 | 0 | 0 | 0 | 0 | 0 | 0.01 | 0 | 0 | 0 | 0 | 0 | 0 | 0 | 0 |
| 1.95 | 0 | 0 | 0 | 0 | 0 | 0 | 1.11 | 0 | 0 | 0 | 0 | 0 | 0 | 0 | 0 |
| 2.05 | 0 | 0 | 0 | 0 | 0 | 0 | 9.24 | 0 | 0 | 0 | 0.89 | 0 | 0 | 0 | 0 |
| 2.15 | 0 | 0 | 0 | 0 | 0 | 0 | 11.25 | 0 | 0 | 0 | 4.43 | 0 | 0 | 0 | 0 |
| 2.25 | 0 | 0 | 0 | 0 | 0 | 0 | 3.67 | 0 | 0 | 0 | 5.74 | 0 | 0 | 0 | 0 |
| 2.35 | 0 | 0 | 0 | 0.13 | 0 | 0 | 0.54 | 0 | 0 | 0 | 3.83 | 0 | 0 | 0 | 0 |
| 2.45 | 0 | 0 | 0 | 0.18 | 0 | 0 | 0.05 | 0.04 | 0 | 0 | 1.97 | 0 | 0 | 0 | 0 |
| 2.55 | 0 | 0 | 0.02 | 0.44 | 0 | 0 | 0.01 | 0.04 | 0 | 0 | 1.11 | 0.01 | 0 | 0 | 0 |
| 2.65 | 0 | 0 | 0.13 | 0.41 | 0 | 0 | 0 | 0.10 | 0 | 0 | 0.73 | 0.49 | 0 | 0 | 0 |
| 2.75 | 0 | 0 | 0.89 | 0.71 | 0 | 0 | 0 | 0.17 | 0 | 0 | 0.52 | 2.47 | 0 | 0 | 0 |
| 2.85 | 0 | 0 | 1.93 | 1.58 | 0 | 0 | 0 | 0.34 | 0 | 0.03 | 0.57 | 5.25 | 0 | 0 | 0 |
| 2.95 | 0 | 0 | 2.69 | 1.32 | 0 | 0 | 0 | 0.70 | 0 | 0.10 | 0.56 | 6.37 | 0 | 0 | 0 |
| 3.05 | 0 | 0 | 3.60 | 2.24 | 0 | 0 | 0 | 1.40 | 0.01 | 0.42 | 0.38 | 5.16 | 0 | 0 | 0 |
| 3.15 | 0 | 0.02 | 3.19 | 2.31 | 0 | 0 | 0 | 2.15 | 0.01 | 0.91 | 0.43 | 3.34 | 0 | 0 | 0 |
| 3.25 | 0 | 0.06 | 1.87 | 3.07 | 0 | 0.04 | 0.01 | 3.03 | 0.42 | 1.75 | 0.39 | 2.02 | 0 | 0 | 0 |
| 3.35 | 0 | 0.36 | 1.30 | 2.92 | 0 | 0.31 | 0.04 | 3.52 | 1.69 | 2.75 | 0.40 | 1.17 | 0 | 0 | 0 |
| 3.45 | 0 | 0.98 | 1.14 | 2.86 | 0 | 1.38 | 0.16 | 3.91 | 3.59 | 3.41 | 0.43 | 0.81 | 0 | 0 | 0 |
| 3.55 | 0 | 1.14 | 1.14 | 2.73 | 0 | 2.78 | 0.39 | 3.33 | 5.08 | 3.18 | 0.37 | 0.49 | 0 | 0 | 0 |
| 3.65 | 0 | 1.62 | 1.20 | 3.16 | 0 | 2.77 | 0.80 | 2.67 | 5.70 | 2.45 | 0.58 | 0.40 | 0 | 0 | 0 |
| 3.75 | 0 | 1.36 | 1.27 | 3.22 | 0 | 1.79 | 1.06 | 1.59 | 4.84 | 1.77 | 0.71 | 0.30 | 0 | 0.01 | 0 |
| 3.85 | 0 | 1.08 | 1.19 | 2.52 | 0.01 | 0.56 | 1.13 | 1.03 | 3.50 | 1.45 | 0.88 | 0.25 | 0 | 0 | 0 |
| 3.95 | 0 | 0.91 | 1.29 | 2.63 | 0.03 | 0.12 | 1.02 | 0.58 | 2.00 | 1.16 | 0.88 | 0.19 | 0 | 0.06 | 0 |
| 4.05 | 0 | 0.89 | 1.12 | 2.54 | 0.03 | 0.01 | 0.90 | 0.66 | 1.09 | 0.99 | 1.01 | 0.13 | 0 | 0.09 | 0 |
| 4.15 | 0 | 0.98 | 0.93 | 2.31 | 0.22 | 0 | 0.83 | 0.71 | 0.67 | 0.87 | 0.94 | 0.16 | 0 | 0.27 | 0.02 |
| 4.25 | 0 | 0.97 | 0.77 | 2.47 | 0.38 | 0 | 0.86 | 0.67 | 0.58 | 0.77 | 0.97 | 0.19 | 0 | 0.49 | 0.19 |
| 4.35 | 0 | 1.20 | 0.83 | 2.15 | 0.65 | 0 | 0.97 | 1.09 | 0.61 | 0.68 | 0.99 | 0.26 | 0 | 0.76 | 0.64 |
| 4.45 | 0 | 1.14 | 0.73 | 1.89 | 1.30 | 0 | 1.14 | 1.02 | 0.82 | 0.64 | 0.93 | 0.39 | 0 | 1.37 | 1.48 |
| 4.55 | 0 | 1.06 | 0.71 | 1.30 | 2.16 | 0.07 | 1.25 | 1.13 | 0.84 | 0.64 | 1.02 | 0.53 | 0 | 2.31 | 2.17 |
| 4.65 | 0 | 1.07 | 0.71 | 1.68 | 2.55 | 0.23 | 1.09 | 0.85 | 0.68 | 0.61 | 1.15 | 0.63 | 0 | 3.04 | 2.41 |
| 4.75 | 0 | 1.23 | 0.74 | 1.24 | 3.05 | 0.40 | 0.98 | 0.99 | 0.59 | 0.60 | 1.20 | 0.72 | 0.03 | 3.41 | 2.63 |
| 4.85 | 0 | 1.28 | 0.81 | 1.25 | 3.26 | 0.59 | 0.86 | 0.95 | 0.37 | 0.55 | 1.22 | 0.87 | 0 | 3.85 | 2.54 |
| 4.95 | 0 | 1.23 | 0.87 | 1.32 | 3.20 | 0.76 | 0.92 | 0.92 | 0.37 | 0.49 | 1.29 | 0.94 | 0.03 | 3.19 | 2.15 |
| 5.05 | 0 | 1.18 | 0.95 | 1.24 | 2.83 | 0.82 | 0.99 | 0.91 | 0.31 | 0.53 | 1.27 | 1.06 | 0.06 | 2.35 | 1.89 |
| 5.15 | 0 | 1.29 | 1.10 | 0.81 | 2.12 | 1.06 | 1.28 | 1.14 | 0.31 | 0.56 | 1.37 | 1.33 | 0.16 | 1.63 | 1.56 |
| 5.25 | 0 | 1.30 | 1.18 | 0.69 | 1.67 | 1.63 | 1.51 | 1.02 | 0.28 | 0.68 | 1.36 | 1.46 | 0.29 | 1.14 | 1.47 |
| 5.35 | 0 | 1.07 | 1.11 | 0.68 | 1.37 | 2.39 | 1.60 | 1.15 | 0.31 | 0.79 | 1.29 | 1.53 | 0.48 | 1.00 | 1.15 |
| 5.45 | 0 | 1.03 | 0.99 | 0.47 | 1.44 | 2.78 | 1.51 | 1.02 | 0.29 | 0.88 | 1.25 | 1.29 | 0.80 | 0.86 | 1.19 |
| 5.55 | 0.05 | 1.10 | 0.96 | 0.17 | 1.63 | 2.67 | 1.40 | 0.93 | 0.33 | 1.02 | 1.12 | 1.12 | 1.23 | 0.80 | 1.05 |
| 5.65 | 0.11 | 1.08 | 0.93 | 0.11 | 1.87 | 2.13 | 1.28 | 0.87 | 0.43 | 1.08 | 1.05 | 1.07 | 1.80 | 0.96 | 0.91 |
| 5.75 | 0.24 | 1.23 | 0.82 | 0.05 | 2.10 | 1.36 | 1.16 | 0.95 | 0.35 | 1.14 | 0.93 | 0.93 | 1.69 | 1.07 | 0.89 |
| 5.85 | 0.27 | 1.31 | 0.72 | 0.11 | 1.99 | 0.69 | 1.12 | 0.91 | 0.28 | 1.12 | 0.78 | 0.78 | 1.80 | 1.35 | 1.11 |
| 5.95 | 0.77 | 1.25 | 0.70 | 0.06 | 1.60 | 0.47 | 1.02 | 0.87 | 0.41 | 1.12 | 0.67 | 0.69 | 2.03 | 1.41 | 1.10 |

At 925 K:

| r (Å) | F–F | F–Si | F–S | F–Cu | F–Ce | Si–Si | Si–S | Si–Cu | Si–Ce | S–S | S–Cu | S–Ce | Cu–Cu | Cu–Ce | Ce–Ce |
| --- | --- | --- | --- | --- | --- | --- | --- | --- | --- | --- | --- | --- | --- | --- | --- |
| 1.45 | 0 | 1.01 | 0 | 0 | 0 | 0 | 0 | 0 | 0 | 0 | 0 | 0 | 0 | 0 | 0 |
| 1.55 | 0 | 22.43 | 0 | 0 | 0 | 0 | 0 | 0 | 0 | 0 | 0 | 0 | 0 | 0 | 0 |
| 1.65 | 0 | 14.33 | 0 | 0 | 0 | 0 | 0 | 0 | 0 | 0 | 0 | 0 | 0 | 0 | 0 |
| 1.75 | 0 | 0.86 | 0 | 0 | 0 | 0 | 0 | 0 | 0 | 0 | 0 | 0 | 0 | 0 | 0 |
| 1.85 | 0 | 0.04 | 0 | 0 | 0 | 0 | 0.02 | 0 | 0 | 0 | 0 | 0 | 0 | 0 | 0 |
| 1.95 | 0 | 0 | 0 | 0 | 0 | 0 | 1.71 | 0 | 0 | 0 | 0.15 | 0 | 0 | 0 | 0 |
| 2.05 | 0 | 0 | 0 | 0 | 0 | 0 | 8.92 | 0 | 0 | 0 | 1.31 | 0 | 0 | 0 | 0 |
| 2.15 | 0 | 0 | 0 | 0 | 0 | 0 | 10.03 | 0 | 0 | 0 | 4.14 | 0 | 0 | 0 | 0 |
| 2.25 | 0 | 0 | 0 | 0.15 | 0 | 0 | 4.28 | 0 | 0 | 0 | 4.66 | 0 | 0 | 0 | 0 |
| 2.35 | 0 | 0 | 0 | 0.59 | 0 | 0 | 1.04 | 0.02 | 0 | 0 | 3.35 | 0 | 0 | 0 | 0 |
| 2.45 | 0 | 0 | 0.01 | 0.18 | 0 | 0 | 0.19 | 0.06 | 0 | 0 | 2.05 | 0 | 0 | 0 | 0 |
| 2.55 | 0 | 0 | 0.13 | 0.62 | 0 | 0 | 0.03 | 0.19 | 0 | 0 | 1.28 | 0.12 | 0 | 0 | 0 |
| 2.65 | 0 | 0 | 0.35 | 0.78 | 0 | 0 | 0.01 | 0.19 | 0 | 0 | 0.96 | 1.00 | 0.31 | 0 | 0 |
| 2.75 | 0 | 0 | 0.95 | 1.12 | 0 | 0 | 0 | 0.40 | 0 | 0.01 | 0.73 | 3.03 | 0 | 0.02 | 0 |
| 2.85 | 0 | 0 | 2.00 | 1.26 | 0 | 0 | 0 | 0.73 | 0 | 0.04 | 0.66 | 5.01 | 0.18 | 0.02 | 0 |
| 2.95 | 0 | 0 | 2.72 | 1.55 | 0 | 0 | 0 | 1.14 | 0.01 | 0.16 | 0.47 | 5.40 | 0.08 | 0.04 | 0 |
| 3.05 | 0 | 0.08 | 3.15 | 1.69 | 0 | 0.01 | 0.01 | 1.56 | 0.01 | 0.43 | 0.54 | 4.42 | 0.16 | 0 | 0 |
| 3.15 | 0 | 0.17 | 2.92 | 2.40 | 0 | 0.02 | 0.01 | 1.91 | 0.21 | 0.91 | 0.44 | 3.32 | 0.15 | 0.09 | 0 |
| 3.25 | 0 | 0.20 | 2.16 | 2.54 | 0 | 0.16 | 0.02 | 2.52 | 0.64 | 1.75 | 0.60 | 2.05 | 0.14 | 0.21 | 0 |
| 3.35 | 0 | 0.39 | 1.34 | 2.84 | 0 | 0.55 | 0.07 | 2.91 | 1.92 | 2.62 | 0.46 | 1.39 | 0.26 | 0.21 | 0 |
| 3.45 | 0 | 0.88 | 1.23 | 3.01 | 0 | 1.27 | 0.21 | 2.97 | 3.53 | 3.20 | 0.52 | 0.91 | 0.12 | 0.20 | 0 |
| 3.55 | 0 | 1.15 | 1.13 | 2.56 | 0 | 2.16 | 0.39 | 2.73 | 4.64 | 2.99 | 0.63 | 0.65 | 0.06 | 0.23 | 0 |
| 3.65 | 0 | 1.19 | 1.16 | 2.44 | 0.01 | 2.36 | 0.69 | 2.45 | 5.27 | 2.47 | 0.67 | 0.48 | 0.39 | 0.18 | 0 |
| 3.75 | 0 | 1.31 | 1.08 | 2.68 | 0.03 | 1.74 | 0.85 | 1.78 | 4.29 | 1.88 | 0.77 | 0.36 | 0.10 | 0.25 | 0 |
| 3.85 | 0 | 1.27 | 1.07 | 2.10 | 0.04 | 1.02 | 1.01 | 1.19 | 3.57 | 1.46 | 0.77 | 0.31 | 0.25 | 0.29 | 0 |
| 3.95 | 0 | 1.01 | 1.15 | 2.84 | 0.01 | 0.42 | 1.02 | 1.20 | 2.24 | 1.22 | 0.81 | 0.22 | 0.33 | 0.32 | 0.01 |
| 4.05 | 0 | 0.97 | 1.02 | 2.61 | 0.18 | 0.09 | 0.96 | 1.03 | 1.41 | 1.04 | 0.90 | 0.26 | 0.09 | 0.44 | 0.02 |
| 4.15 | 0 | 0.95 | 0.93 | 2.27 | 0.41 | 0.02 | 0.86 | 0.88 | 0.89 | 0.93 | 0.92 | 0.23 | 0.08 | 0.52 | 0.11 |
| 4.25 | 0 | 1.05 | 0.95 | 2.07 | 0.53 | 0 | 0.91 | 0.93 | 0.71 | 0.83 | 0.96 | 0.26 | 0.08 | 0.80 | 0.29 |
| 4.35 | 0 | 1.03 | 0.82 | 2.28 | 0.90 | 0 | 0.96 | 0.91 | 0.72 | 0.74 | 0.91 | 0.31 | 0.04 | 1.24 | 0.66 |
| 4.45 | 0 | 1.30 | 0.78 | 2.11 | 1.25 | 0.03 | 1.06 | 0.83 | 0.63 | 0.66 | 1.01 | 0.42 | 0.22 | 1.64 | 1.24 |
| 4.55 | 0 | 1.16 | 0.83 | 1.57 | 1.70 | 0.09 | 1.11 | 0.86 | 0.63 | 0.62 | 1.01 | 0.52 | 0.07 | 1.92 | 2.00 |
| 4.65 | 0 | 1.04 | 0.75 | 1.36 | 2.17 | 0.19 | 1.07 | 0.99 | 0.70 | 0.60 | 1.01 | 0.65 | 0.03 | 2.05 | 2.39 |
| 4.75 | 0 | 1.02 | 0.78 | 1.65 | 2.71 | 0.30 | 1.02 | 0.83 | 0.62 | 0.59 | 1.09 | 0.71 | 0.13 | 2.61 | 2.49 |
| 4.85 | 0 | 1.12 | 0.93 | 1.18 | 2.79 | 0.56 | 0.99 | 0.75 | 0.43 | 0.56 | 1.10 | 0.79 | 0.03 | 2.48 | 2.51 |
| 4.95 | 0 | 1.09 | 0.88 | 1.20 | 2.77 | 0.70 | 1.02 | 0.94 | 0.38 | 0.57 | 1.19 | 0.92 | 0.12 | 2.60 | 2.10 |
| 5.05 | 0 | 1.11 | 0.96 | 0.96 | 2.51 | 0.90 | 1.12 | 0.89 | 0.36 | 0.56 | 1.20 | 1.09 | 0.12 | 2.30 | 1.73 |
| 5.15 | 0 | 1.37 | 1.06 | 0.84 | 2.22 | 1.21 | 1.25 | 1.01 | 0.35 | 0.61 | 1.27 | 1.28 | 0.19 | 1.88 | 1.53 |
| 5.25 | 0 | 1.15 | 1.06 | 0.70 | 2.20 | 1.51 | 1.41 | 0.98 | 0.31 | 0.67 | 1.26 | 1.35 | 0.16 | 1.43 | 1.46 |
| 5.35 | 0 | 1.25 | 1.04 | 0.68 | 1.84 | 2.06 | 1.46 | 1.05 | 0.34 | 0.75 | 1.25 | 1.24 | 0.38 | 1.18 | 1.18 |
| 5.45 | 0 | 1.01 | 1.07 | 0.62 | 1.98 | 2.44 | 1.48 | 1.01 | 0.35 | 0.84 | 1.17 | 1.30 | 0.69 | 1.23 | 1.19 |
| 5.55 | 0.14 | 1.14 | 0.94 | 0.24 | 1.86 | 2.28 | 1.42 | 1.10 | 0.34 | 0.95 | 1.14 | 1.16 | 0.55 | 1.00 | 1.14 |
| 5.65 | 0.18 | 1.04 | 0.95 | 0.33 | 1.99 | 2.03 | 1.26 | 1.12 | 0.37 | 1.02 | 1.02 | 1.09 | 0.64 | 1.08 | 0.99 |
| 5.75 | 0.24 | 1.21 | 0.84 | 0.25 | 1.73 | 1.60 | 1.19 | 1.02 | 0.38 | 1.07 | 0.98 | 0.98 | 1.06 | 1.12 | 1.01 |
| 5.85 | 0.66 | 1.11 | 0.85 | 0.17 | 1.84 | 1.18 | 1.11 | 1.05 | 0.40 | 1.09 | 0.94 | 0.87 | 1.37 | 1.16 | 1.05 |
| 5.95 | 0.95 | 1.17 | 0.78 | 0.17 | 1.57 | 0.78 | 1.02 | 1.06 | 0.48 | 1.09 | 0.89 | 0.79 | 1.45 | 1.37 | 1.00 |

At 1250 K:

| r (Å) | F–F | F–Si | F–S | F–Cu | F–Ce | Si–Si | Si–S | Si–Cu | Si–Ce | S–S | S–Cu | S–Ce | Cu–Cu | Cu–Ce | Ce–Ce |
| --- | --- | --- | --- | --- | --- | --- | --- | --- | --- | --- | --- | --- | --- | --- | --- |
| 1.45 | 0 | 2.08 | 0 | 0 | 0 | 0 | 0 | 0 | 0 | 0 | 0 | 0 | 0 | 0 | 0 |
| 1.55 | 0 | 21.40 | 0 | 0 | 0 | 0 | 0 | 0 | 0 | 0 | 0 | 0 | 0 | 0 | 0 |
| 1.65 | 0 | 14.54 | 0 | 0 | 0 | 0 | 0 | 0 | 0 | 0 | 0 | 0 | 0 | 0 | 0 |
| 1.75 | 0 | 1.33 | 0 | 0 | 0 | 0 | 0 | 0 | 0 | 0 | 0 | 0 | 0 | 0 | 0 |
| 1.85 | 0 | 0.07 | 0 | 0 | 0 | 0 | 0.09 | 0 | 0 | 0 | 0 | 0 | 0 | 0 | 0 |
| 1.95 | 0 | 0 | 0 | 0 | 0 | 0 | 2.01 | 0 | 0 | 0 | 0.17 | 0 | 0 | 0 | 0 |
| 2.05 | 0 | 0 | 0 | 0 | 0 | 0 | 8.60 | 0 | 0 | 0 | 1.44 | 0 | 0 | 0 | 0 |
| 2.15 | 0 | 0 | 0 | 0.32 | 0 | 0 | 9.32 | 0 | 0 | 0 | 4.07 | 0 | 0 | 0 | 0 |
| 2.25 | 0 | 0 | 0 | 0.22 | 0 | 0 | 4.68 | 0 | 0 | 0 | 3.85 | 0 | 0 | 0 | 0 |
| 2.35 | 0 | 0 | 0.01 | 0.67 | 0 | 0 | 1.54 | 0.05 | 0 | 0 | 3.42 | 0 | 0.13 | 0 | 0 |
| 2.45 | 0 | 0 | 0.03 | 0.37 | 0 | 0 | 0.34 | 0.06 | 0 | 0 | 2.27 | 0.04 | 0 | 0 | 0 |
| 2.55 | 0 | 0 | 0.17 | 0.97 | 0 | 0 | 0.06 | 0.27 | 0 | 0 | 1.54 | 0.28 | 0.23 | 0 | 0 |
| 2.65 | 0 | 0.02 | 0.52 | 0.96 | 0 | 0 | 0.01 | 0.39 | 0 | 0 | 0.98 | 1.44 | 0.32 | 0.03 | 0 |
| 2.75 | 0 | 0 | 1.17 | 0.89 | 0 | 0 | 0.01 | 0.77 | 0 | 0.02 | 0.68 | 3.21 | 0.10 | 0.03 | 0 |
| 2.85 | 0 | 0.06 | 1.91 | 1.93 | 0 | 0 | 0 | 0.56 | 0 | 0.08 | 0.62 | 4.63 | 0.37 | 0.07 | 0 |
| 2.95 | 0 | 0.03 | 2.62 | 2.16 | 0 | 0 | 0 | 1.12 | 0.01 | 0.19 | 0.51 | 4.78 | 0.52 | 0.06 | 0 |
| 3.05 | 0 | 0.11 | 2.91 | 1.97 | 0 | 0 | 0.01 | 1.46 | 0.02 | 0.50 | 0.45 | 4.15 | 0.24 | 0.22 | 0 |
| 3.15 | 0 | 0.24 | 2.66 | 1.93 | 0 | 0.06 | 0.02 | 2.01 | 0.33 | 1.00 | 0.62 | 2.95 | 0.15 | 0.15 | 0 |
| 3.25 | 0 | 0.41 | 2.11 | 2.30 | 0 | 0.28 | 0.04 | 2.40 | 0.89 | 1.81 | 0.54 | 2.29 | 0.50 | 0.28 | 0 |
| 3.35 | 0 | 0.56 | 1.55 | 2.56 | 0 | 0.53 | 0.10 | 2.45 | 1.91 | 2.40 | 0.58 | 1.43 | 0.47 | 0.28 | 0 |
| 3.45 | 0 | 0.76 | 1.29 | 2.39 | 0.05 | 1.47 | 0.21 | 2.48 | 3.21 | 2.81 | 0.60 | 1.06 | 0.25 | 0.39 | 0 |
| 3.55 | 0 | 1.01 | 1.17 | 2.29 | 0.04 | 1.79 | 0.37 | 2.36 | 4.09 | 2.82 | 0.68 | 0.75 | 0.24 | 0.42 | 0 |
| 3.65 | 0 | 1.11 | 1.10 | 2.42 | 0.06 | 2.08 | 0.51 | 2.21 | 4.62 | 2.42 | 0.78 | 0.57 | 0.22 | 0.38 | 0 |
| 3.75 | 0 | 1.13 | 1.10 | 2.61 | 0.05 | 1.76 | 0.74 | 1.81 | 4.13 | 1.89 | 0.70 | 0.46 | 0.32 | 0.55 | 0 |
| 3.85 | 0 | 1.35 | 1.15 | 2.45 | 0.11 | 1.15 | 0.87 | 1.64 | 3.31 | 1.59 | 0.71 | 0.34 | 0.20 | 0.40 | 0.01 |
| 3.95 | 0 | 1.19 | 0.93 | 2.14 | 0.11 | 0.61 | 0.96 | 1.47 | 2.57 | 1.28 | 0.82 | 0.31 | 0.48 | 0.62 | 0.02 |
| 4.05 | 0 | 1.13 | 0.99 | 1.83 | 0.30 | 0.19 | 0.95 | 1.11 | 1.86 | 1.10 | 0.76 | 0.29 | 0.36 | 0.72 | 0.03 |
| 4.15 | 0 | 1.04 | 0.90 | 2.35 | 0.41 | 0.07 | 0.96 | 1.06 | 1.30 | 0.95 | 0.94 | 0.29 | 0.17 | 0.86 | 0.11 |
| 4.25 | 0 | 1.13 | 0.93 | 1.82 | 0.55 | 0.01 | 0.93 | 0.91 | 0.93 | 0.87 | 0.90 | 0.35 | 0.12 | 0.83 | 0.38 |
| 4.35 | 0 | 1.06 | 0.79 | 2.14 | 1.03 | 0.02 | 0.94 | 0.95 | 0.78 | 0.78 | 0.96 | 0.40 | 0.36 | 1.10 | 1.05 |
| 4.45 | 0 | 0.99 | 0.80 | 1.87 | 1.35 | 0.01 | 0.98 | 0.82 | 0.61 | 0.73 | 0.95 | 0.42 | 0.11 | 1.29 | 1.13 |
| 4.55 | 0 | 0.94 | 0.79 | 1.57 | 1.55 | 0.10 | 1.04 | 0.93 | 0.68 | 0.66 | 0.99 | 0.54 | 0.07 | 1.52 | 1.63 |
| 4.65 | 0 | 1.19 | 0.83 | 1.66 | 1.81 | 0.20 | 1.05 | 0.84 | 0.58 | 0.62 | 1.00 | 0.62 | 0.10 | 1.88 | 2.08 |
| 4.75 | 0 | 1.04 | 0.87 | 1.54 | 1.98 | 0.26 | 1.07 | 0.95 | 0.52 | 0.62 | 1.07 | 0.77 | 0.23 | 2.17 | 2.58 |
| 4.85 | 0 | 1.04 | 0.91 | 1.28 | 2.12 | 0.44 | 1.13 | 0.86 | 0.54 | 0.57 | 1.06 | 0.79 | 0.41 | 2.45 | 2.39 |
| 4.95 | 0 | 1.16 | 1.00 | 1.12 | 2.45 | 0.69 | 1.14 | 0.87 | 0.44 | 0.57 | 1.14 | 0.93 | 0.09 | 2.27 | 1.96 |
| 5.05 | 0.03 | 1.08 | 1.07 | 1.00 | 2.22 | 0.99 | 1.25 | 0.92 | 0.39 | 0.61 | 1.23 | 1.04 | 0.26 | 1.96 | 1.79 |
| 5.15 | 0 | 1.18 | 1.00 | 0.65 | 2.47 | 1.08 | 1.27 | 0.85 | 0.32 | 0.65 | 1.21 | 1.08 | 0.25 | 1.83 | 1.64 |
| 5.25 | 0.08 | 1.07 | 1.10 | 0.71 | 2.26 | 1.44 | 1.39 | 0.83 | 0.37 | 0.69 | 1.20 | 1.23 | 0.30 | 1.50 | 1.50 |
| 5.35 | 0.08 | 1.20 | 1.02 | 0.58 | 2.09 | 1.78 | 1.39 | 0.99 | 0.30 | 0.74 | 1.20 | 1.28 | 0.47 | 1.36 | 1.32 |
| 5.45 | 0.15 | 1.11 | 0.95 | 0.57 | 2.00 | 2.10 | 1.38 | 0.95 | 0.37 | 0.80 | 1.20 | 1.18 | 0.58 | 1.30 | 1.19 |
| 5.55 | 0.12 | 1.07 | 1.02 | 0.58 | 2.29 | 2.15 | 1.34 | 1.02 | 0.33 | 0.87 | 1.15 | 1.17 | 0.41 | 1.08 | 0.99 |
| 5.65 | 0.52 | 1.20 | 0.92 | 0.35 | 2.06 | 2.05 | 1.29 | 1.18 | 0.39 | 0.94 | 1.14 | 1.07 | 0.61 | 0.98 | 1.15 |
| 5.75 | 0.70 | 1.03 | 0.90 | 0.44 | 1.90 | 1.70 | 1.20 | 1.05 | 0.42 | 1.01 | 1.09 | 1.03 | 0.75 | 1.08 | 0.94 |
| 5.85 | 0.63 | 1.04 | 0.90 | 0.30 | 1.74 | 1.30 | 1.11 | 1.06 | 0.49 | 1.03 | 1.02 | 0.96 | 0.85 | 1.12 | 1.15 |
| 5.95 | 1.14 | 1.19 | 0.87 | 0.31 | 1.68 | 1.18 | 1.01 | 1.05 | 0.48 | 1.07 | 0.92 | 0.85 | 1.04 | 1.21 | 1.08 |

At 1550 K:

| r (Å) | F–F | F–Si | F–S | F–Cu | F–Ce | Si–Si | Si–S | Si–Cu | Si–Ce | S–S | S–Cu | S–Ce | Cu–Cu | Cu–Ce | Ce–Ce |
| --- | --- | --- | --- | --- | --- | --- | --- | --- | --- | --- | --- | --- | --- | --- | --- |
| 1.45 | 0 | 2.74 | 0 | 0 | 0 | 0 | 0 | 0 | 0 | 0 | 0 | 0 | 0 | 0 | 0 |
| 1.55 | 0 | 18.23 | 0 | 0 | 0 | 0 | 0 | 0 | 0 | 0 | 0 | 0 | 0 | 0 | 0 |
| 1.65 | 0 | 14.77 | 0 | 0 | 0 | 0 | 0 | 0 | 0 | 0 | 0 | 0 | 0 | 0 | 0 |
| 1.75 | 0 | 3.51 | 0 | 0 | 0 | 0 | 0 | 0 | 0 | 0 | 0 | 0 | 0 | 0 | 0 |
| 1.85 | 0 | 0.76 | 0 | 0 | 0 | 0 | 0.25 | 0 | 0 | 0 | 0 | 0 | 0 | 0 | 0 |
| 1.95 | 0 | 0.03 | 0 | 0 | 0 | 0 | 2.59 | 0 | 0 | 0 | 0.35 | 0 | 0 | 0 | 0 |
| 2.05 | 0 | 0 | 0 | 0.37 | 0.04 | 0 | 8.01 | 0 | 0 | 0 | 1.55 | 0 | 0 | 0 | 0 |
| 2.15 | 0 | 0 | 0 | 0.33 | 0 | 0 | 8.81 | 0 | 0 | 0 | 3.13 | 0 | 0 | 0 | 0 |
| 2.25 | 0.31 | 0 | 0 | 0.46 | 0.19 | 0 | 4.80 | 0.10 | 0 | 0 | 3.81 | 0 | 0.31 | 0 | 0 |
| 2.35 | 0.27 | 0.02 | 0.03 | 0.56 | 0.04 | 0 | 1.98 | 0.16 | 0 | 0 | 3.18 | 0 | 0.99 | 0 | 0 |
| 2.45 | 0.39 | 0 | 0.05 | 0.83 | 0.03 | 0 | 0.64 | 0.22 | 0 | 0 | 2.14 | 0.09 | 1.03 | 0 | 0 |
| 2.55 | 0.48 | 0 | 0.24 | 1.01 | 0.12 | 0 | 0.20 | 0.30 | 0 | 0 | 1.69 | 0.55 | 0.12 | 0 | 0 |
| 2.65 | 0.55 | 0.06 | 0.77 | 1.00 | 0.36 | 0 | 0.07 | 0.53 | 0 | 0.01 | 1.25 | 1.89 | 0.66 | 0.05 | 0 |
| 2.75 | 0.51 | 0.15 | 1.38 | 1.18 | 0.13 | 0 | 0.02 | 0.82 | 0.01 | 0.04 | 0.76 | 3.41 | 0.71 | 0.15 | 0 |
| 2.85 | 0.49 | 0.10 | 2.14 | 1.71 | 0.24 | 0 | 0.01 | 1.02 | 0.01 | 0.12 | 0.76 | 4.27 | 0.19 | 0.33 | 0 |
| 2.95 | 0.62 | 0.21 | 2.71 | 1.56 | 0.13 | 0.02 | 0.01 | 1.36 | 0.07 | 0.29 | 0.69 | 4.37 | 0.80 | 0.29 | 0 |
| 3.05 | 0.74 | 0.32 | 2.79 | 1.67 | 0.14 | 0.06 | 0.02 | 1.28 | 0.14 | 0.59 | 0.60 | 3.80 | 0.83 | 0.40 | 0 |
| 3.15 | 0.31 | 0.51 | 2.74 | 1.60 | 0.18 | 0.20 | 0.03 | 1.71 | 0.49 | 1.09 | 0.67 | 2.75 | 0.86 | 0.43 | 0 |
| 3.25 | 0.29 | 0.59 | 2.09 | 1.90 | 0.07 | 0.54 | 0.06 | 2.02 | 1.21 | 1.78 | 0.57 | 1.91 | 0.73 | 0.64 | 0 |
| 3.35 | 0.34 | 0.75 | 1.50 | 1.86 | 0.21 | 0.84 | 0.11 | 1.87 | 1.99 | 2.29 | 0.65 | 1.44 | 0.89 | 0.66 | 0 |
| 3.45 | 0.07 | 0.86 | 1.22 | 2.06 | 0.20 | 1.20 | 0.19 | 1.92 | 2.86 | 2.57 | 0.73 | 0.98 | 0.33 | 0.78 | 0 |
| 3.55 | 0.06 | 0.97 | 1.02 | 2.12 | 0.18 | 1.75 | 0.30 | 2.09 | 3.48 | 2.55 | 0.70 | 0.82 | 0.98 | 0.86 | 0 |
| 3.65 | 0.11 | 1.06 | 0.93 | 1.79 | 0.26 | 1.66 | 0.47 | 1.98 | 3.81 | 2.18 | 0.73 | 0.62 | 0.29 | 0.91 | 0.01 |
| 3.75 | 0.22 | 1.38 | 0.92 | 2.28 | 0.23 | 1.42 | 0.58 | 1.95 | 3.52 | 1.93 | 0.78 | 0.55 | 1.27 | 0.94 | 0 |
| 3.85 | 0.11 | 1.15 | 0.87 | 1.78 | 0.35 | 1.15 | 0.69 | 1.73 | 2.98 | 1.54 | 0.79 | 0.44 | 0.52 | 0.99 | 0.05 |
| 3.95 | 0.15 | 1.07 | 0.98 | 1.74 | 0.38 | 0.70 | 0.78 | 1.39 | 2.55 | 1.32 | 0.79 | 0.43 | 0.79 | 0.78 | 0.06 |
| 4.05 | 0.05 | 1.16 | 0.90 | 1.63 | 0.53 | 0.46 | 0.81 | 1.51 | 2.07 | 1.11 | 0.94 | 0.38 | 0.57 | 1.03 | 0.20 |
| 4.15 | 0.18 | 1.10 | 0.75 | 1.94 | 0.72 | 0.20 | 0.91 | 1.25 | 1.58 | 0.98 | 0.89 | 0.45 | 0.49 | 1.01 | 0.31 |
| 4.25 | 0.04 | 1.06 | 0.76 | 1.57 | 0.84 | 0.10 | 0.93 | 1.16 | 1.46 | 0.92 | 0.95 | 0.42 | 0.34 | 1.32 | 0.53 |
| 4.35 | 0.04 | 1.06 | 0.86 | 1.64 | 0.91 | 0.08 | 0.96 | 1.16 | 1.04 | 0.80 | 0.99 | 0.46 | 0.41 | 1.21 | 0.88 |
| 4.45 | 0.12 | 1.05 | 0.77 | 1.51 | 0.99 | 0.07 | 1.03 | 0.90 | 0.92 | 0.78 | 0.94 | 0.57 | 0.78 | 1.27 | 1.17 |
| 4.55 | 0.15 | 1.10 | 0.89 | 1.40 | 1.17 | 0.14 | 1.07 | 0.79 | 0.77 | 0.74 | 0.89 | 0.60 | 0.75 | 1.40 | 1.69 |
| 4.65 | 0.04 | 1.35 | 0.81 | 1.67 | 1.47 | 0.23 | 1.09 | 0.88 | 0.69 | 0.65 | 0.93 | 0.68 | 0.32 | 1.48 | 1.88 |
| 4.75 | 0.14 | 1.12 | 0.83 | 1.32 | 1.64 | 0.31 | 1.16 | 0.97 | 0.64 | 0.66 | 1.03 | 0.79 | 0.69 | 1.44 | 1.76 |
| 4.85 | 0.10 | 1.16 | 0.85 | 1.55 | 1.74 | 0.49 | 1.19 | 0.79 | 0.47 | 0.65 | 1.09 | 0.87 | 0.59 | 1.36 | 1.99 |
| 4.95 | 0.16 | 1.17 | 1.02 | 1.59 | 1.74 | 0.66 | 1.27 | 0.83 | 0.43 | 0.65 | 1.14 | 0.93 | 0.22 | 1.56 | 1.94 |
| 5.05 | 0.12 | 0.88 | 0.97 | 1.10 | 1.99 | 0.78 | 1.31 | 0.93 | 0.40 | 0.68 | 1.16 | 0.95 | 0.43 | 1.41 | 2.00 |
| 5.15 | 0.18 | 0.99 | 1.06 | 0.98 | 1.80 | 0.94 | 1.33 | 0.91 | 0.35 | 0.68 | 1.14 | 1.05 | 0.47 | 1.28 | 1.71 |
| 5.25 | 0.34 | 1.00 | 1.05 | 0.90 | 1.97 | 1.35 | 1.40 | 0.92 | 0.30 | 0.72 | 1.22 | 1.12 | 0.45 | 1.24 | 1.67 |
| 5.35 | 0.24 | 0.96 | 1.15 | 0.89 | 2.08 | 1.51 | 1.36 | 1.04 | 0.29 | 0.76 | 1.21 | 1.17 | 0.49 | 1.14 | 1.35 |
| 5.45 | 0.68 | 0.91 | 1.10 | 0.91 | 1.82 | 1.65 | 1.28 | 1.02 | 0.33 | 0.83 | 1.09 | 1.14 | 0.73 | 1.02 | 1.37 |
| 5.55 | 0.58 | 0.85 | 1.04 | 0.71 | 1.80 | 1.76 | 1.24 | 1.00 | 0.38 | 0.88 | 1.18 | 1.10 | 0.35 | 1.07 | 1.16 |
| 5.65 | 0.63 | 0.86 | 1.12 | 0.85 | 1.82 | 1.65 | 1.15 | 1.13 | 0.44 | 0.92 | 1.05 | 1.06 | 0.58 | 0.97 | 1.17 |
| 5.75 | 0.84 | 1.09 | 0.97 | 0.68 | 1.84 | 1.69 | 1.13 | 1.11 | 0.47 | 0.97 | 1.11 | 0.98 | 0.70 | 1.01 | 1.07 |
| 5.85 | 1.04 | 1.00 | 1.01 | 0.63 | 1.73 | 1.47 | 1.06 | 1.02 | 0.51 | 0.99 | 1.05 | 1.01 | 0.52 | 0.97 | 0.96 |
| 5.95 | 1.07 | 0.92 | 1.01 | 0.58 | 1.50 | 1.32 | 1.03 | 0.99 | 0.59 | 1.04 | 0.97 | 0.94 | 0.79 | 1.01 | 0.94 |

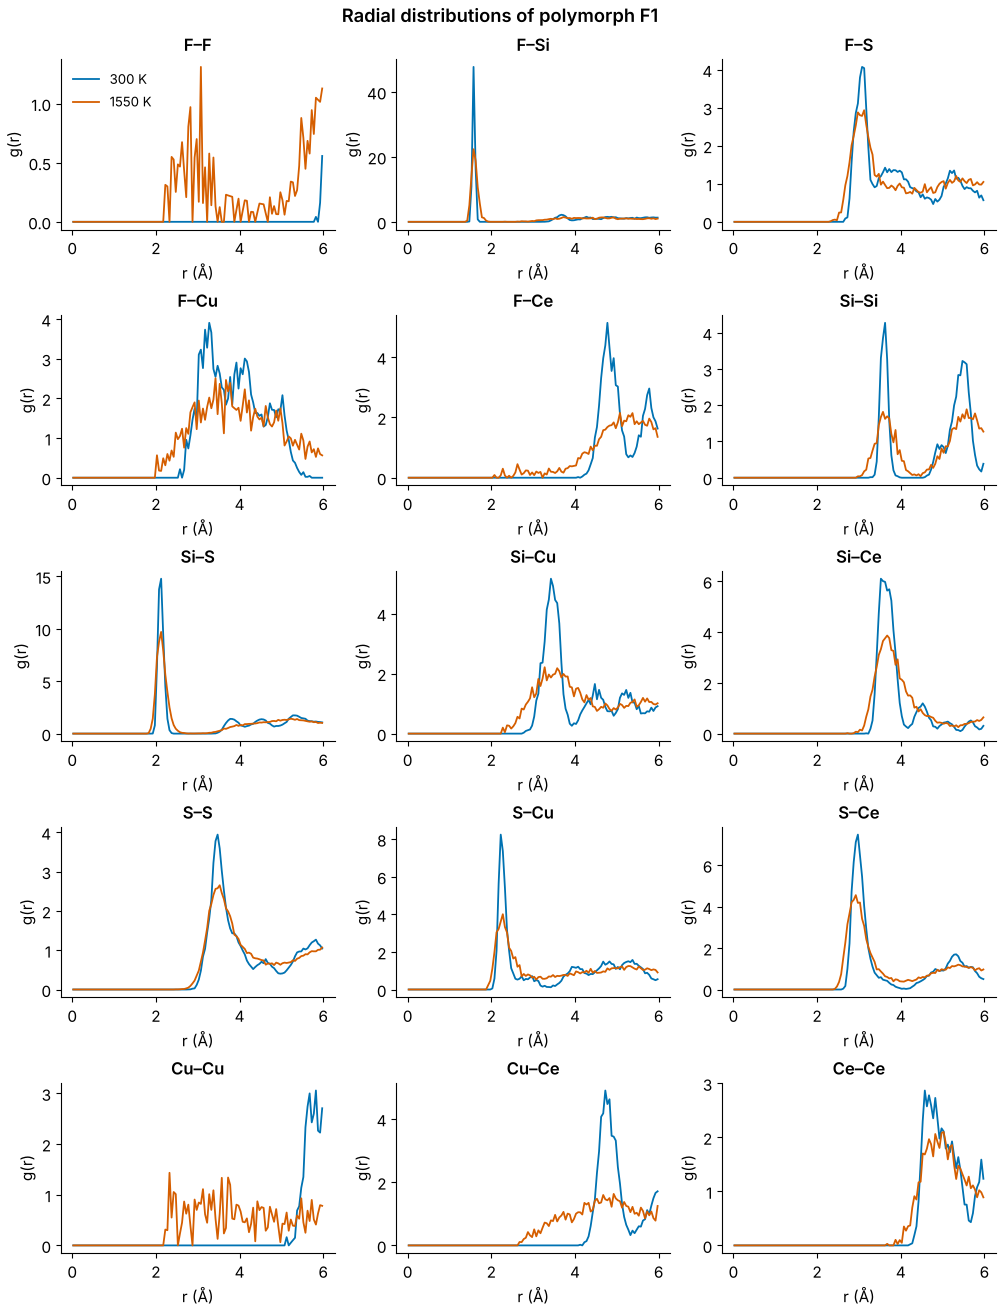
The radial distribution of each pair of elements in polymorph F1, at 300 and 1550 K.

The number of neighbours is the integral of 4πr²ρ g(r) out to the minimum after the first peak, on the finer steps. A peak under 0.8 doesn't count, and a pair is left out unless g(r), smoothed, then falls to under 1 and under 0.6 of the peak within the range gathered.

| T (K) | Pair | Peak (Å) | Height | Minimum (Å) | Of the second round the first | Of the first round the second |
| --- | --- | --- | --- | --- | --- | --- |
| 300 | F–Si | 1.58 | 47.7 | 1.85 | 1.00 | 0.33 |
| 600 | F–Si | 1.58 | 34.8 | 1.90 | 1.00 | 0.33 |
| 925 | F–Si | 1.58 | 29.0 | 2.00 | 1.00 | 0.33 |
| 1250 | F–Si | 1.58 | 27.6 | 2.00 | 1.00 | 0.33 |
| 1550 | F–Si | 1.58 | 22.4 | 2.10 | 1.00 | 0.33 |
| 300 | F–S | 3.08 | 4.1 | 4.80 | 11.83 | 1.31 |
| 600 | F–S | 3.08 | 3.8 | 4.60 | 10.62 | 1.18 |
| 925 | F–S | 3.08 | 3.2 | 4.70 | 10.88 | 1.21 |
| 1250 | F–S | 3.08 | 3.2 | 4.55 | 9.77 | 1.09 |
| 1550 | F–S | 3.12 | 2.9 | 4.20 | 7.54 | 0.84 |
| 300 | F–Ce | 4.78 | 5.1 | 5.35 | 4.02 | 2.01 |
| 300 | Si–Si | 3.62 | 4.3 | 4.15 | 1.33 | 1.33 |
| 600 | Si–Si | 3.58 | 3.0 | 4.25 | 1.33 | 1.33 |
| 925 | Si–Si | 3.62 | 2.6 | 4.35 | 1.33 | 1.33 |
| 1250 | Si–Si | 3.62 | 2.4 | 4.35 | 1.33 | 1.33 |
| 1550 | Si–Si | 3.58 | 1.8 | 4.40 | 1.34 | 1.34 |
| 300 | Si–S | 2.12 | 14.8 | 2.55 | 3.67 | 1.22 |
| 600 | Si–S | 2.12 | 12.8 | 2.70 | 3.67 | 1.22 |
| 925 | Si–S | 2.08 | 11.0 | 2.90 | 3.67 | 1.22 |
| 1250 | Si–S | 2.08 | 10.2 | 2.90 | 3.67 | 1.22 |
| 1550 | Si–S | 2.12 | 9.7 | 2.90 | 3.66 | 1.22 |
| 300 | Si–Cu | 3.43 | 5.2 | 4.00 | 1.02 | 3.05 |
| 600 | Si–Cu | 3.48 | 3.9 | 4.00 | 1.00 | 3.01 |
| 925 | Si–Cu | 3.38 | 3.1 | 4.85 | 1.46 | 4.38 |
| 1250 | Si–Cu | 3.43 | 2.8 | 5.25 | 1.73 | 5.19 |
| 1550 | Si–Cu | 3.58 | 2.2 | 4.90 | 1.42 | 4.25 |
| 300 | Si–Ce | 3.53 | 6.1 | 4.20 | 2.69 | 4.04 |
| 600 | Si–Ce | 3.62 | 5.8 | 5.45 | 3.65 | 5.48 |
| 925 | Si–Ce | 3.62 | 5.4 | 5.30 | 3.52 | 5.28 |
| 1250 | Si–Ce | 3.62 | 4.9 | 5.35 | 3.50 | 5.25 |
| 1550 | Si–Ce | 3.68 | 3.9 | 5.40 | 3.44 | 5.16 |
| 300 | S–S | 3.48 | 3.9 | 5.00 | 11.89 | 11.89 |
| 600 | S–S | 3.48 | 3.6 | 5.00 | 11.80 | 11.80 |
| 925 | S–S | 3.48 | 3.3 | 4.90 | 11.24 | 11.24 |
| 1250 | S–S | 3.53 | 2.9 | 4.95 | 11.28 | 11.28 |
| 1550 | S–S | 3.53 | 2.7 | 4.75 | 10.06 | 10.06 |
| 300 | S–Cu | 2.23 | 8.2 | 3.40 | 0.44 | 4.00 |
| 600 | S–Cu | 2.23 | 6.0 | 3.15 | 0.41 | 3.68 |
| 925 | S–Cu | 2.23 | 4.9 | 3.20 | 0.41 | 3.66 |
| 1250 | S–Cu | 2.18 | 4.4 | 3.05 | 0.37 | 3.33 |
| 1550 | S–Cu | 2.27 | 4.0 | 3.30 | 0.41 | 3.72 |
| 300 | S–Ce | 2.98 | 7.5 | 4.15 | 1.89 | 8.50 |
| 600 | S–Ce | 2.93 | 6.4 | 4.10 | 1.88 | 8.46 |
| 925 | S–Ce | 2.93 | 5.5 | 4.00 | 1.83 | 8.25 |
| 1250 | S–Ce | 2.88 | 4.9 | 4.10 | 1.83 | 8.25 |
| 1550 | S–Ce | 2.93 | 4.6 | 4.05 | 1.74 | 7.82 |
| 1550 | Cu–Cu | 2.33 | 1.4 | 2.60 | 0.04 | 0.04 |
| 300 | Cu–Ce | 4.73 | 4.9 | 5.40 | 4.05 | 2.03 |
| 600 | Cu–Ce | 4.88 | 3.9 | 5.55 | 4.31 | 2.15 |
| 300 | Ce–Ce | 4.58 | 2.9 | 5.70 | 4.02 | 4.02 |
| 600 | Ce–Ce | 4.88 | 2.7 | 5.70 | 3.99 | 3.99 |
| 925 | Ce–Ce | 4.83 | 2.6 | 5.70 | 3.86 | 3.86 |

### Vibrational spectra

Each element's spectrum is the power of the Fourier transform of its velocities, in overlapping windows of 4 ps, with the frequencies corrected for the time step. For comparison the 768 harmonic modes of the same box were found at 0 K by finite displacements, up to 27.3 THz, and none is imaginary beyond 0.3i THz. The difference between the two is from expansion and anharmonic motion.

The spectrum of F in 1/THz, smoothed by a Gaussian of σ = 0.30 THz, up to 31.2 THz and without the empty rows:

| THz | Harmonic | 300 K | 600 K | 925 K | 1250 K | 1550 K |
| --- | --- | --- | --- | --- | --- | --- |
| 0.25 | 0.003 | 0.003 | 0.003 | 0.004 | 0.006 | 0.010 |
| 0.75 | 0.019 | 0.020 | 0.020 | 0.022 | 0.025 | 0.031 |
| 1.25 | 0.055 | 0.055 | 0.052 | 0.053 | 0.050 | 0.054 |
| 1.75 | 0.074 | 0.078 | 0.070 | 0.063 | 0.062 | 0.069 |
| 2.25 | 0.051 | 0.063 | 0.066 | 0.069 | 0.075 | 0.082 |
| 2.75 | 0.062 | 0.072 | 0.083 | 0.093 | 0.104 | 0.099 |
| 3.25 | 0.122 | 0.124 | 0.127 | 0.125 | 0.125 | 0.108 |
| 3.75 | 0.155 | 0.147 | 0.130 | 0.125 | 0.115 | 0.098 |
| 4.25 | 0.139 | 0.130 | 0.114 | 0.109 | 0.097 | 0.090 |
| 4.75 | 0.113 | 0.091 | 0.086 | 0.085 | 0.082 | 0.091 |
| 5.25 | 0.056 | 0.064 | 0.073 | 0.079 | 0.085 | 0.093 |
| 5.75 | 0.092 | 0.098 | 0.093 | 0.087 | 0.089 | 0.085 |
| 6.25 | 0.085 | 0.084 | 0.080 | 0.077 | 0.080 | 0.080 |
| 6.75 | 0.067 | 0.067 | 0.073 | 0.078 | 0.075 | 0.078 |
| 7.25 | 0.065 | 0.060 | 0.072 | 0.078 | 0.078 | 0.083 |
| 7.75 | 0.060 | 0.071 | 0.079 | 0.081 | 0.088 | 0.092 |
| 8.25 | 0.119 | 0.111 | 0.106 | 0.102 | 0.104 | 0.103 |
| 8.75 | 0.137 | 0.116 | 0.097 | 0.091 | 0.081 | 0.082 |
| 9.25 | 0.035 | 0.042 | 0.042 | 0.048 | 0.045 | 0.049 |
| 9.75 | 0.012 | 0.018 | 0.019 | 0.022 | 0.023 | 0.028 |
| 10.25 | 0.012 | 0.010 | 0.010 | 0.014 | 0.016 | 0.019 |
| 10.75 | 0.002 | 0.007 | 0.010 | 0.014 | 0.016 | 0.015 |
| 11.25 | 0.009 | 0.013 | 0.014 | 0.013 | 0.013 | 0.012 |
| 11.75 | 0.013 | 0.009 | 0.008 | 0.009 | 0.009 | 0.011 |
| 12.25 | 0.003 | 0.004 | 0.005 | 0.009 | 0.012 | 0.014 |
| 12.75 | 0.005 | 0.014 | 0.015 | 0.018 | 0.016 | 0.014 |
| 13.25 | 0.027 | 0.027 | 0.019 | 0.015 | 0.011 | 0.010 |
| 13.75 | 0.011 | 0.009 | 0.007 | 0.006 | 0.006 | 0.007 |
| 14.25 | 0.002 | 0.002 | 0.003 | 0.004 | 0.005 | 0.006 |
| 14.75 | 0.000 | 0.001 | 0.002 | 0.003 | 0.004 | 0.005 |
| 15.25 | 0.001 | 0.002 | 0.003 | 0.003 | 0.004 | 0.005 |
| 15.75 | 0.003 | 0.003 | 0.003 | 0.003 | 0.004 | 0.005 |
| 16.25 | 0.002 | 0.002 | 0.002 | 0.003 | 0.005 | 0.005 |
| 16.75 | 0.001 | 0.002 | 0.003 | 0.005 | 0.006 | 0.005 |
| 17.25 | 0.001 | 0.004 | 0.007 | 0.008 | 0.007 | 0.006 |
| 17.75 | 0.009 | 0.010 | 0.011 | 0.008 | 0.006 | 0.006 |
| 18.25 | 0.014 | 0.007 | 0.006 | 0.004 | 0.004 | 0.005 |
| 18.75 | 0.004 | 0.002 | 0.002 | 0.002 | 0.003 | 0.004 |
| 19.25 | 0.000 | 0.001 | 0.001 | 0.002 | 0.002 | 0.004 |
| 19.75 | 0.000 | 0.000 | 0.001 | 0.001 | 0.002 | 0.004 |
| 20.25 | 0.000 | 0.000 | 0.001 | 0.001 | 0.002 | 0.004 |
| 20.75 | 0.000 | 0.000 | 0.001 | 0.001 | 0.002 | 0.005 |
| 21.25 | 0.000 | 0.000 | 0.001 | 0.001 | 0.002 | 0.005 |
| 21.75 | 0.000 | 0.000 | 0.001 | 0.001 | 0.002 | 0.006 |
| 22.25 | 0.000 | 0.000 | 0.001 | 0.002 | 0.003 | 0.008 |
| 22.75 | 0.000 | 0.000 | 0.001 | 0.002 | 0.003 | 0.009 |
| 23.25 | 0.000 | 0.001 | 0.002 | 0.003 | 0.004 | 0.012 |
| 23.75 | 0.000 | 0.001 | 0.002 | 0.004 | 0.007 | 0.016 |
| 24.25 | 0.000 | 0.001 | 0.003 | 0.006 | 0.012 | 0.022 |
| 24.75 | 0.000 | 0.001 | 0.004 | 0.011 | 0.020 | 0.030 |
| 25.25 | 0.000 | 0.003 | 0.007 | 0.020 | 0.037 | 0.042 |
| 25.75 | 0.000 | 0.006 | 0.020 | 0.043 | 0.067 | 0.053 |
| 26.25 | 0.001 | 0.025 | 0.075 | 0.090 | 0.084 | 0.049 |
| 26.75 | 0.056 | 0.127 | 0.152 | 0.101 | 0.063 | 0.032 |
| 27.25 | 0.236 | 0.150 | 0.081 | 0.046 | 0.026 | 0.015 |
| 27.75 | 0.065 | 0.029 | 0.016 | 0.013 | 0.009 | 0.006 |
| 28.25 | 0.001 | 0.005 | 0.005 | 0.005 | 0.004 | 0.003 |
| 28.75 | 0.000 | 0.002 | 0.002 | 0.002 | 0.002 | 0.002 |
| 29.25 | 0.000 | 0.001 | 0.001 | 0.001 | 0.001 | 0.001 |
| 29.75 | 0.000 | 0.000 | 0.001 | 0.001 | 0.001 | 0.001 |
| 30.25 | 0.000 | 0.000 | 0.001 | 0.001 | 0.001 | 0.001 |
| 30.75 | 0.000 | 0.000 | 0.000 | 0.001 | 0.001 | 0.001 |

The spectrum of Si in 1/THz, smoothed by a Gaussian of σ = 0.30 THz, up to 31.2 THz and without the empty rows:

| THz | Harmonic | 300 K | 600 K | 925 K | 1250 K | 1550 K |
| --- | --- | --- | --- | --- | --- | --- |
| 0.25 | 0.003 | 0.001 | 0.002 | 0.002 | 0.003 | 0.006 |
| 0.75 | 0.009 | 0.009 | 0.010 | 0.011 | 0.014 | 0.018 |
| 1.25 | 0.022 | 0.023 | 0.023 | 0.024 | 0.026 | 0.030 |
| 1.75 | 0.028 | 0.030 | 0.031 | 0.030 | 0.032 | 0.037 |
| 2.25 | 0.030 | 0.034 | 0.035 | 0.036 | 0.041 | 0.043 |
| 2.75 | 0.036 | 0.041 | 0.044 | 0.047 | 0.051 | 0.050 |
| 3.25 | 0.053 | 0.055 | 0.058 | 0.059 | 0.059 | 0.058 |
| 3.75 | 0.068 | 0.069 | 0.068 | 0.068 | 0.066 | 0.061 |
| 4.25 | 0.086 | 0.085 | 0.077 | 0.072 | 0.067 | 0.060 |
| 4.75 | 0.078 | 0.072 | 0.061 | 0.058 | 0.056 | 0.055 |
| 5.25 | 0.038 | 0.042 | 0.044 | 0.046 | 0.047 | 0.050 |
| 5.75 | 0.045 | 0.047 | 0.045 | 0.044 | 0.044 | 0.046 |
| 6.25 | 0.043 | 0.044 | 0.041 | 0.040 | 0.042 | 0.043 |
| 6.75 | 0.042 | 0.043 | 0.043 | 0.040 | 0.042 | 0.043 |
| 7.25 | 0.047 | 0.042 | 0.043 | 0.045 | 0.043 | 0.044 |
| 7.75 | 0.035 | 0.037 | 0.041 | 0.043 | 0.042 | 0.043 |
| 8.25 | 0.041 | 0.039 | 0.039 | 0.037 | 0.037 | 0.039 |
| 8.75 | 0.039 | 0.032 | 0.029 | 0.028 | 0.028 | 0.031 |
| 9.25 | 0.010 | 0.014 | 0.016 | 0.017 | 0.019 | 0.023 |
| 9.75 | 0.009 | 0.011 | 0.011 | 0.012 | 0.015 | 0.019 |
| 10.25 | 0.012 | 0.008 | 0.009 | 0.012 | 0.017 | 0.020 |
| 10.75 | 0.003 | 0.008 | 0.013 | 0.018 | 0.020 | 0.023 |
| 11.25 | 0.012 | 0.018 | 0.020 | 0.021 | 0.021 | 0.025 |
| 11.75 | 0.020 | 0.016 | 0.015 | 0.016 | 0.020 | 0.028 |
| 12.25 | 0.007 | 0.007 | 0.010 | 0.018 | 0.030 | 0.039 |
| 12.75 | 0.004 | 0.014 | 0.023 | 0.035 | 0.045 | 0.049 |
| 13.25 | 0.023 | 0.039 | 0.046 | 0.054 | 0.055 | 0.056 |
| 13.75 | 0.054 | 0.061 | 0.062 | 0.064 | 0.063 | 0.065 |
| 14.25 | 0.057 | 0.067 | 0.070 | 0.064 | 0.071 | 0.080 |
| 14.75 | 0.067 | 0.070 | 0.063 | 0.071 | 0.088 | 0.095 |
| 15.25 | 0.067 | 0.068 | 0.078 | 0.097 | 0.106 | 0.099 |
| 15.75 | 0.087 | 0.111 | 0.113 | 0.122 | 0.106 | 0.101 |
| 16.25 | 0.139 | 0.151 | 0.123 | 0.114 | 0.109 | 0.099 |
| 16.75 | 0.153 | 0.104 | 0.095 | 0.117 | 0.117 | 0.088 |
| 17.25 | 0.048 | 0.103 | 0.142 | 0.129 | 0.097 | 0.069 |
| 17.75 | 0.174 | 0.167 | 0.145 | 0.089 | 0.061 | 0.051 |
| 18.25 | 0.173 | 0.085 | 0.060 | 0.037 | 0.031 | 0.033 |
| 18.75 | 0.034 | 0.017 | 0.016 | 0.015 | 0.016 | 0.020 |
| 19.25 | 0.001 | 0.005 | 0.007 | 0.009 | 0.010 | 0.013 |
| 19.75 | 0.000 | 0.003 | 0.005 | 0.006 | 0.007 | 0.009 |
| 20.25 | 0.000 | 0.002 | 0.003 | 0.004 | 0.005 | 0.007 |
| 20.75 | 0.000 | 0.001 | 0.002 | 0.003 | 0.003 | 0.006 |
| 21.25 | 0.000 | 0.001 | 0.001 | 0.002 | 0.003 | 0.005 |
| 21.75 | 0.000 | 0.001 | 0.001 | 0.002 | 0.003 | 0.005 |
| 22.25 | 0.000 | 0.001 | 0.001 | 0.002 | 0.002 | 0.005 |
| 22.75 | 0.000 | 0.000 | 0.001 | 0.002 | 0.002 | 0.005 |
| 23.25 | 0.000 | 0.000 | 0.001 | 0.002 | 0.003 | 0.005 |
| 23.75 | 0.000 | 0.001 | 0.001 | 0.002 | 0.003 | 0.006 |
| 24.25 | 0.000 | 0.001 | 0.001 | 0.003 | 0.005 | 0.008 |
| 24.75 | 0.000 | 0.001 | 0.002 | 0.004 | 0.007 | 0.010 |
| 25.25 | 0.000 | 0.001 | 0.003 | 0.007 | 0.011 | 0.013 |
| 25.75 | 0.000 | 0.002 | 0.006 | 0.013 | 0.019 | 0.015 |
| 26.25 | 0.000 | 0.007 | 0.022 | 0.025 | 0.023 | 0.014 |
| 26.75 | 0.016 | 0.035 | 0.042 | 0.028 | 0.017 | 0.010 |
| 27.25 | 0.066 | 0.041 | 0.023 | 0.013 | 0.008 | 0.005 |
| 27.75 | 0.018 | 0.008 | 0.005 | 0.005 | 0.004 | 0.003 |
| 28.25 | 0.000 | 0.002 | 0.002 | 0.002 | 0.002 | 0.002 |
| 28.75 | 0.000 | 0.001 | 0.001 | 0.002 | 0.002 | 0.002 |
| 29.25 | 0.000 | 0.001 | 0.001 | 0.001 | 0.002 | 0.002 |
| 29.75 | 0.000 | 0.000 | 0.001 | 0.001 | 0.001 | 0.002 |
| 30.25 | 0.000 | 0.000 | 0.001 | 0.001 | 0.001 | 0.001 |
| 30.75 | 0.000 | 0.000 | 0.001 | 0.001 | 0.001 | 0.001 |
| 31.25 | 0.000 | 0.000 | 0.001 | 0.001 | 0.001 | 0.001 |

The spectrum of S in 1/THz, smoothed by a Gaussian of σ = 0.30 THz, up to 31.2 THz and without the empty rows:

| THz | Harmonic | 300 K | 600 K | 925 K | 1250 K | 1550 K |
| --- | --- | --- | --- | --- | --- | --- |
| 0.25 | 0.004 | 0.002 | 0.003 | 0.003 | 0.006 | 0.012 |
| 0.75 | 0.017 | 0.016 | 0.018 | 0.020 | 0.025 | 0.034 |
| 1.25 | 0.041 | 0.041 | 0.042 | 0.044 | 0.047 | 0.055 |
| 1.75 | 0.056 | 0.056 | 0.057 | 0.052 | 0.057 | 0.067 |
| 2.25 | 0.051 | 0.057 | 0.058 | 0.058 | 0.065 | 0.075 |
| 2.75 | 0.048 | 0.056 | 0.062 | 0.069 | 0.077 | 0.084 |
| 3.25 | 0.061 | 0.070 | 0.076 | 0.084 | 0.089 | 0.092 |
| 3.75 | 0.083 | 0.091 | 0.093 | 0.101 | 0.101 | 0.094 |
| 4.25 | 0.111 | 0.116 | 0.110 | 0.111 | 0.104 | 0.096 |
| 4.75 | 0.118 | 0.114 | 0.103 | 0.103 | 0.098 | 0.097 |
| 5.25 | 0.101 | 0.101 | 0.097 | 0.098 | 0.099 | 0.100 |
| 5.75 | 0.124 | 0.121 | 0.109 | 0.099 | 0.101 | 0.100 |
| 6.25 | 0.099 | 0.099 | 0.099 | 0.095 | 0.100 | 0.098 |
| 6.75 | 0.088 | 0.098 | 0.103 | 0.102 | 0.104 | 0.099 |
| 7.25 | 0.121 | 0.107 | 0.110 | 0.112 | 0.106 | 0.100 |
| 7.75 | 0.090 | 0.094 | 0.104 | 0.107 | 0.101 | 0.098 |
| 8.25 | 0.096 | 0.095 | 0.098 | 0.093 | 0.089 | 0.085 |
| 8.75 | 0.105 | 0.078 | 0.074 | 0.069 | 0.068 | 0.065 |
| 9.25 | 0.032 | 0.041 | 0.047 | 0.047 | 0.049 | 0.046 |
| 9.75 | 0.038 | 0.046 | 0.044 | 0.037 | 0.037 | 0.037 |
| 10.25 | 0.068 | 0.041 | 0.035 | 0.032 | 0.035 | 0.038 |
| 10.75 | 0.018 | 0.025 | 0.033 | 0.041 | 0.044 | 0.043 |
| 11.25 | 0.030 | 0.045 | 0.052 | 0.056 | 0.049 | 0.044 |
| 11.75 | 0.066 | 0.054 | 0.046 | 0.043 | 0.037 | 0.038 |
| 12.25 | 0.033 | 0.024 | 0.021 | 0.027 | 0.032 | 0.035 |
| 12.75 | 0.008 | 0.024 | 0.030 | 0.035 | 0.035 | 0.032 |
| 13.25 | 0.039 | 0.045 | 0.039 | 0.035 | 0.029 | 0.026 |
| 13.75 | 0.031 | 0.031 | 0.028 | 0.025 | 0.023 | 0.023 |
| 14.25 | 0.020 | 0.022 | 0.023 | 0.020 | 0.020 | 0.022 |
| 14.75 | 0.019 | 0.020 | 0.017 | 0.018 | 0.021 | 0.023 |
| 15.25 | 0.017 | 0.015 | 0.018 | 0.021 | 0.023 | 0.023 |
| 15.75 | 0.018 | 0.023 | 0.024 | 0.025 | 0.022 | 0.022 |
| 16.25 | 0.028 | 0.030 | 0.025 | 0.023 | 0.022 | 0.021 |
| 16.75 | 0.031 | 0.021 | 0.019 | 0.023 | 0.024 | 0.018 |
| 17.25 | 0.009 | 0.020 | 0.029 | 0.026 | 0.020 | 0.014 |
| 17.75 | 0.034 | 0.033 | 0.030 | 0.019 | 0.013 | 0.011 |
| 18.25 | 0.036 | 0.018 | 0.013 | 0.008 | 0.007 | 0.007 |
| 18.75 | 0.007 | 0.004 | 0.003 | 0.003 | 0.003 | 0.004 |
| 19.25 | 0.000 | 0.001 | 0.002 | 0.002 | 0.002 | 0.003 |
| 19.75 | 0.000 | 0.001 | 0.001 | 0.001 | 0.002 | 0.002 |
| 20.25 | 0.000 | 0.000 | 0.001 | 0.001 | 0.001 | 0.001 |
| 20.75 | 0.000 | 0.000 | 0.000 | 0.001 | 0.001 | 0.001 |
| 21.25 | 0.000 | 0.000 | 0.000 | 0.001 | 0.001 | 0.001 |
| 21.75 | 0.000 | 0.000 | 0.000 | 0.000 | 0.001 | 0.001 |
| 22.25 | 0.000 | 0.000 | 0.000 | 0.000 | 0.001 | 0.001 |
| 22.75 | 0.000 | 0.000 | 0.000 | 0.000 | 0.000 | 0.001 |
| 23.25 | 0.000 | 0.000 | 0.000 | 0.000 | 0.000 | 0.001 |
| 23.75 | 0.000 | 0.000 | 0.000 | 0.000 | 0.000 | 0.001 |
| 24.25 | 0.000 | 0.000 | 0.000 | 0.000 | 0.000 | 0.001 |
| 24.75 | 0.000 | 0.000 | 0.000 | 0.000 | 0.000 | 0.001 |
| 25.25 | 0.000 | 0.000 | 0.000 | 0.000 | 0.000 | 0.001 |

The spectrum of Cu in 1/THz, smoothed by a Gaussian of σ = 0.30 THz, up to 31.2 THz and without the empty rows:

| THz | Harmonic | 300 K | 600 K | 925 K | 1250 K | 1550 K |
| --- | --- | --- | --- | --- | --- | --- |
| 0.25 | 0.011 | 0.016 | 0.045 | 0.095 | 0.124 | 0.154 |
| 0.75 | 0.062 | 0.116 | 0.172 | 0.252 | 0.282 | 0.293 |
| 1.25 | 0.256 | 0.355 | 0.365 | 0.368 | 0.352 | 0.368 |
| 1.75 | 0.435 | 0.370 | 0.356 | 0.300 | 0.302 | 0.311 |
| 2.25 | 0.250 | 0.225 | 0.210 | 0.216 | 0.202 | 0.203 |
| 2.75 | 0.173 | 0.159 | 0.152 | 0.153 | 0.130 | 0.123 |
| 3.25 | 0.139 | 0.121 | 0.123 | 0.109 | 0.094 | 0.080 |
| 3.75 | 0.110 | 0.120 | 0.105 | 0.080 | 0.075 | 0.058 |
| 4.25 | 0.109 | 0.113 | 0.086 | 0.065 | 0.060 | 0.047 |
| 4.75 | 0.107 | 0.087 | 0.065 | 0.051 | 0.046 | 0.039 |
| 5.25 | 0.058 | 0.050 | 0.042 | 0.035 | 0.036 | 0.032 |
| 5.75 | 0.041 | 0.035 | 0.032 | 0.027 | 0.031 | 0.027 |
| 6.25 | 0.031 | 0.026 | 0.024 | 0.021 | 0.025 | 0.023 |
| 6.75 | 0.015 | 0.017 | 0.018 | 0.018 | 0.020 | 0.020 |
| 7.25 | 0.015 | 0.015 | 0.016 | 0.017 | 0.017 | 0.018 |
| 7.75 | 0.013 | 0.016 | 0.015 | 0.017 | 0.017 | 0.017 |
| 8.25 | 0.023 | 0.018 | 0.015 | 0.016 | 0.017 | 0.017 |
| 8.75 | 0.022 | 0.015 | 0.015 | 0.016 | 0.019 | 0.018 |
| 9.25 | 0.006 | 0.015 | 0.018 | 0.019 | 0.023 | 0.018 |
| 9.75 | 0.023 | 0.031 | 0.025 | 0.022 | 0.024 | 0.017 |
| 10.25 | 0.064 | 0.034 | 0.026 | 0.020 | 0.019 | 0.016 |
| 10.75 | 0.019 | 0.016 | 0.019 | 0.017 | 0.015 | 0.013 |
| 11.25 | 0.002 | 0.007 | 0.014 | 0.013 | 0.011 | 0.010 |
| 11.75 | 0.004 | 0.006 | 0.011 | 0.010 | 0.008 | 0.008 |
| 12.25 | 0.002 | 0.004 | 0.006 | 0.006 | 0.006 | 0.006 |
| 12.75 | 0.000 | 0.002 | 0.004 | 0.004 | 0.004 | 0.005 |
| 13.25 | 0.001 | 0.002 | 0.003 | 0.003 | 0.003 | 0.004 |
| 13.75 | 0.000 | 0.001 | 0.002 | 0.002 | 0.003 | 0.003 |
| 14.25 | 0.000 | 0.001 | 0.002 | 0.002 | 0.002 | 0.002 |
| 14.75 | 0.000 | 0.001 | 0.001 | 0.002 | 0.002 | 0.002 |
| 15.25 | 0.000 | 0.001 | 0.001 | 0.001 | 0.001 | 0.002 |
| 15.75 | 0.000 | 0.001 | 0.001 | 0.001 | 0.001 | 0.001 |
| 16.25 | 0.000 | 0.001 | 0.001 | 0.001 | 0.001 | 0.001 |
| 16.75 | 0.000 | 0.000 | 0.001 | 0.001 | 0.001 | 0.001 |
| 17.25 | 0.000 | 0.000 | 0.000 | 0.001 | 0.001 | 0.001 |
| 17.75 | 0.000 | 0.000 | 0.000 | 0.000 | 0.001 | 0.001 |
| 18.25 | 0.000 | 0.000 | 0.000 | 0.000 | 0.001 | 0.001 |

The spectrum of Ce in 1/THz, smoothed by a Gaussian of σ = 0.30 THz, up to 31.2 THz and without the empty rows:

| THz | Harmonic | 300 K | 600 K | 925 K | 1250 K | 1550 K |
| --- | --- | --- | --- | --- | --- | --- |
| 0.25 | 0.023 | 0.013 | 0.017 | 0.020 | 0.032 | 0.065 |
| 0.75 | 0.097 | 0.092 | 0.106 | 0.119 | 0.153 | 0.197 |
| 1.25 | 0.200 | 0.216 | 0.247 | 0.270 | 0.289 | 0.287 |
| 1.75 | 0.267 | 0.295 | 0.324 | 0.310 | 0.307 | 0.291 |
| 2.25 | 0.310 | 0.327 | 0.317 | 0.298 | 0.289 | 0.269 |
| 2.75 | 0.273 | 0.267 | 0.258 | 0.245 | 0.242 | 0.213 |
| 3.25 | 0.207 | 0.196 | 0.189 | 0.186 | 0.173 | 0.159 |
| 3.75 | 0.160 | 0.154 | 0.137 | 0.144 | 0.127 | 0.120 |
| 4.25 | 0.122 | 0.129 | 0.114 | 0.111 | 0.095 | 0.088 |
| 4.75 | 0.113 | 0.098 | 0.079 | 0.076 | 0.067 | 0.064 |
| 5.25 | 0.055 | 0.055 | 0.050 | 0.052 | 0.051 | 0.051 |
| 5.75 | 0.055 | 0.051 | 0.044 | 0.043 | 0.042 | 0.040 |
| 6.25 | 0.036 | 0.032 | 0.031 | 0.030 | 0.030 | 0.030 |
| 6.75 | 0.016 | 0.017 | 0.019 | 0.019 | 0.020 | 0.023 |
| 7.25 | 0.013 | 0.013 | 0.014 | 0.016 | 0.015 | 0.018 |
| 7.75 | 0.008 | 0.009 | 0.011 | 0.013 | 0.013 | 0.015 |
| 8.25 | 0.008 | 0.009 | 0.010 | 0.011 | 0.011 | 0.013 |
| 8.75 | 0.011 | 0.008 | 0.008 | 0.009 | 0.009 | 0.009 |
| 9.25 | 0.004 | 0.004 | 0.005 | 0.006 | 0.006 | 0.007 |
| 9.75 | 0.002 | 0.003 | 0.004 | 0.004 | 0.004 | 0.005 |
| 10.25 | 0.003 | 0.003 | 0.003 | 0.003 | 0.003 | 0.004 |
| 10.75 | 0.001 | 0.001 | 0.002 | 0.002 | 0.002 | 0.003 |
| 11.25 | 0.000 | 0.001 | 0.001 | 0.002 | 0.002 | 0.002 |
| 11.75 | 0.000 | 0.001 | 0.001 | 0.001 | 0.002 | 0.002 |
| 12.25 | 0.000 | 0.000 | 0.001 | 0.001 | 0.001 | 0.002 |
| 12.75 | 0.000 | 0.000 | 0.001 | 0.001 | 0.001 | 0.002 |
| 13.25 | 0.000 | 0.000 | 0.001 | 0.001 | 0.001 | 0.001 |
| 13.75 | 0.000 | 0.001 | 0.001 | 0.001 | 0.001 | 0.001 |
| 14.25 | 0.000 | 0.001 | 0.001 | 0.001 | 0.001 | 0.001 |
| 14.75 | 0.000 | 0.001 | 0.001 | 0.001 | 0.001 | 0.001 |
| 15.25 | 0.000 | 0.000 | 0.000 | 0.001 | 0.001 | 0.001 |
| 15.75 | 0.000 | 0.000 | 0.001 | 0.001 | 0.001 | 0.001 |
| 16.25 | 0.001 | 0.001 | 0.001 | 0.001 | 0.001 | 0.001 |
| 16.75 | 0.001 | 0.001 | 0.001 | 0.001 | 0.001 | 0.001 |
| 17.25 | 0.000 | 0.000 | 0.001 | 0.001 | 0.001 | 0.000 |
| 17.75 | 0.001 | 0.001 | 0.001 | 0.000 | 0.000 | 0.000 |
| 18.25 | 0.001 | 0.000 | 0.000 | 0.000 | 0.000 | 0.000 |

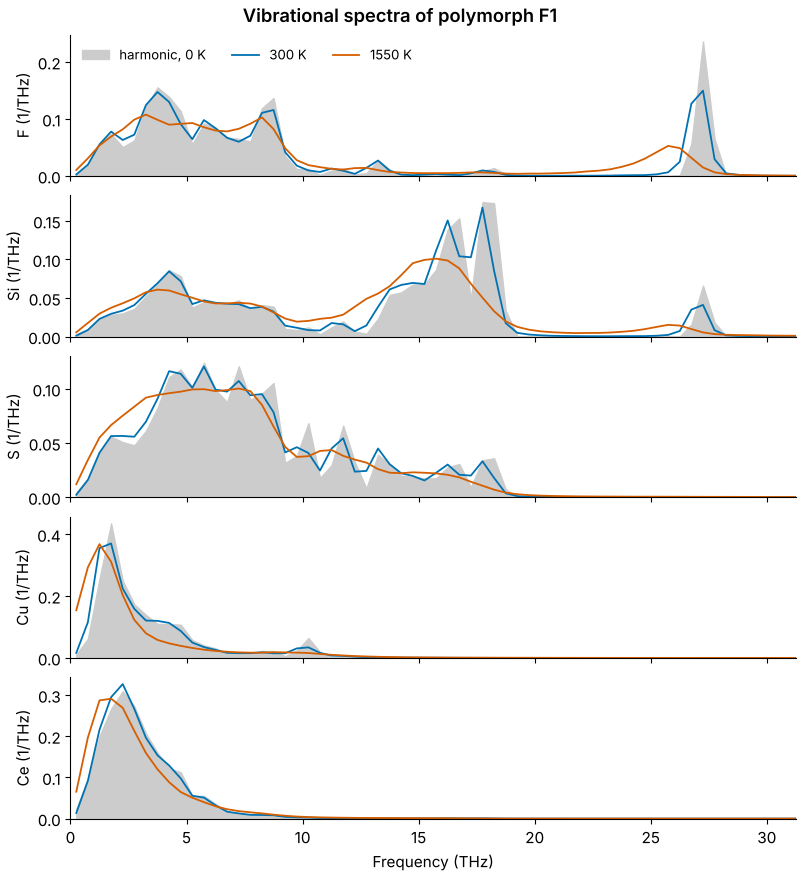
Each element's vibrational spectrum in polymorph F1, from its velocities at 300 and 1550 K, over the harmonic spectrum of the same box at 0 K (grey). Each curve has an area of 1.

Each element's mean frequency is the first moment of its spectrum before smoothing, from 0.2 THz to a quarter above the highest harmonic mode. Broad tails count in it, so it can rise while the peaks fall. The table has it in THz, with the error from the scatter between parts of the run, and its change from the harmonic one.

| Element | Harmonic | 300 K | 600 K | 925 K | 1250 K | 1550 K |
| --- | --- | --- | --- | --- | --- | --- |
| F | 9.70 | 9.61 ± 0.26 (−0.9%) | 9.83 ± 0.32 (+1.4%) | 9.60 ± 0.15 (−1.0%) | 9.48 ± 0.21 (−2.3%) | 9.15 ± 0.12 (−5.7%) |
| Si | 12.54 | 12.37 ± 0.10 (−1.4%) | 12.39 ± 0.12 (−1.2%) | 12.21 ± 0.10 (−2.6%) | 12.00 ± 0.04 (−4.3%) | 11.75 ± 0.06 (−6.3%) |
| S | 7.73 | 7.65 ± 0.06 (−1.1%) | 7.63 ± 0.04 (−1.4%) | 7.54 ± 0.05 (−2.5%) | 7.39 ± 0.03 (−4.4%) | 7.22 ± 0.03 (−6.7%) |
| Cu | 3.35 | 3.23 ± 0.13 (−3.8%) | 3.13 ± 0.06 (−6.7%) | 2.93 ± 0.08 (−12.6%) | 2.91 ± 0.06 (−13.4%) | 2.75 ± 0.08 (−18.0%) |
| Ce | 3.00 | 2.99 ± 0.05 (−0.3%) | 2.92 ± 0.04 (−2.9%) | 2.92 ± 0.01 (−2.8%) | 2.84 ± 0.02 (−5.4%) | 2.80 ± 0.02 (−6.8%) |

In the heating the potential warned, for 1% of the configurations, that its answers are less reliable.

In the runs beside the melt the potential warned, for 43% of the configurations, that its answers are less reliable.

## The melt of Ce2CuSi3S9F

Classical molecular dynamics of the melt in a learned interatomic potential, with diffusion from mean squared displacements and viscosity from the Green–Kubo relation. A melt has no memory of a polymorph, so this holds for the composition. The box holds 256 atoms for 82 ps, so the melt cannot part into two liquids or lose a gas as a real one might, and diffusion in so small a box is somewhat too slow. The nuclei are classical, and the potential has no explicit electrons.

A box of 256 atoms was melted at 2200 K and drawn out into a cube. Copies were run at 1.05, 1.2 and 1.35 times 1680 K, from which a slab of polymorph F1 showed signs of melting beside its melt in the runs on the crystal. The melting point may lie well below that. Each settled for 12 ps and was measured for 20 ps at zero pressure, and then ran for 50 ps at its mean volume with a weak thermostat. The time step was 2 fs.

A run is left out if it swelled to over 2.5 times the volume of the crystal at rest, as when something boils off, or if its volume drifted steadily by over 6% from the first three tenths of the measured stretch to the last three. So is any run hotter than one that swelled.

| T (K) | Volume over the crystal's | Drift (%) | Kept |
| --- | --- | --- | --- |
| 1760 | 1.16 ± 0.02 | 2.0 | yes |
| 2020 | 1.20 ± 0.02 | -1.2 | yes |
| 2270 | 1.26 ± 0.02 | -2.3 | yes |

### Density and heat capacity

The enthalpy is measured from the crystal at rest, whose volume is 22.00 Å³ per atom. Errors are from five blocks, and are doubled, since a melt's blocks are correlated. The density is 1.66054 × 45.973/V, where 45.973 is the mean atomic mass.

| T set (K) | T found (K) | Enthalpy (meV/atom) | V (Å³/atom) | Density (g/cm³) |
| --- | --- | --- | --- | --- |
| 1760 | 1758 | 616.6 ± 16.4 | 25.43 ± 0.35 | 3.002 ± 0.041 |
| 2020 | 1985 | 697.9 ± 9.5 | 26.35 ± 0.36 | 2.897 ± 0.040 |
| 2270 | 2240 | 808.0 ± 5.6 | 27.70 ± 0.38 | 2.756 ± 0.038 |

A melt that is still settling, or boiling, shows a drift. These are successive tenths of each measured stretch, as the enthalpy and V.

| Tenth | 1760 K | 2020 K | 2270 K |
| --- | --- | --- | --- |
| 1 | 579.8, 24.97 | 688.2, 26.48 | 816.0, 28.74 |
| 2 | 608.4, 24.75 | 701.0, 27.39 | 804.7, 28.07 |
| 3 | 633.2, 25.29 | 702.9, 26.27 | 826.0, 27.15 |
| 4 | 625.9, 25.98 | 722.6, 25.77 | 806.4, 28.17 |
| 5 | 601.4, 25.97 | 705.8, 26.30 | 790.3, 27.50 |
| 6 | 603.4, 25.51 | 692.4, 26.05 | 829.6, 27.55 |
| 7 | 631.6, 25.38 | 699.0, 26.04 | 823.8, 27.76 |
| 8 | 645.0, 25.03 | 700.6, 25.99 | 781.4, 27.45 |
| 9 | 629.9, 25.66 | 689.8, 26.33 | 789.9, 27.57 |
| 10 | 607.9, 25.81 | 676.6, 26.87 | 811.9, 27.00 |

A straight line's slope is Σ (T − T̄) y / Σ (T − T̄)², with the temperatures found, and its error is from the points' errors or their scatter, whichever is larger. With y = ln V the expansion is 20.61/116293 = 177 ± 40 × 10⁻⁶/K, and with y the enthalpy the heat capacity is 46246/116293 = 0.3977 meV/K per atom, or 4.61 ± 0.41 k.

### Structure

g(r) is the density of one element's atoms at a distance r from another's, over their mean density. It was gathered in steps of 0.05 Å, and is printed in steps of 0.1 Å from the first that isn't empty.

At 1760 K:

| r (Å) | F–F | F–Si | F–S | F–Cu | F–Ce | Si–Si | Si–S | Si–Cu | Si–Ce | S–S | S–Cu | S–Ce | Cu–Cu | Cu–Ce | Ce–Ce |
| --- | --- | --- | --- | --- | --- | --- | --- | --- | --- | --- | --- | --- | --- | --- | --- |
| 1.45 | 0 | 1.09 | 0 | 0 | 0 | 0 | 0 | 0 | 0 | 0 | 0 | 0 | 0 | 0 | 0 |
| 1.55 | 0 | 8.84 | 0 | 0 | 0 | 0 | 0 | 0 | 0 | 0 | 0 | 0 | 0 | 0 | 0 |
| 1.65 | 0 | 8.87 | 0 | 0 | 0 | 0 | 0 | 0 | 0 | 0 | 0 | 0 | 0 | 0 | 0 |
| 1.75 | 0 | 3.25 | 0 | 0.05 | 0 | 0 | 0 | 0 | 0 | 0 | 0 | 0 | 0 | 0 | 0 |
| 1.85 | 0 | 0.76 | 0 | 0.09 | 0.05 | 0 | 0.24 | 0 | 0 | 0 | 0.04 | 0 | 0 | 0 | 0 |
| 1.95 | 0 | 0.24 | 0 | 0.09 | 0.42 | 0 | 3.05 | 0 | 0 | 0.04 | 0.40 | 0 | 0 | 0 | 0 |
| 2.05 | 0 | 0.05 | 0 | 0.04 | 2.33 | 0.07 | 7.79 | 0 | 0 | 0.08 | 1.86 | 0 | 0.08 | 0 | 0 |
| 2.15 | 0.07 | 0.04 | 0 | 0.18 | 4.91 | 0.19 | 8.57 | 0.02 | 0 | 0.08 | 3.22 | 0 | 0.07 | 0 | 0 |
| 2.25 | 1.08 | 0.01 | 0 | 0.22 | 5.99 | 0.43 | 5.06 | 0.13 | 0 | 0.05 | 3.69 | 0 | 0.38 | 0 | 0 |
| 2.35 | 1.82 | 0.02 | 0.05 | 0.29 | 5.89 | 0.70 | 2.27 | 0.24 | 0 | 0.02 | 3.48 | 0.04 | 1.06 | 0 | 0 |
| 2.45 | 2.05 | 0.05 | 0.12 | 0.46 | 3.95 | 0.66 | 0.93 | 0.35 | 0 | 0.01 | 2.28 | 0.21 | 0.75 | 0 | 0 |
| 2.55 | 2.79 | 0.04 | 0.35 | 0.49 | 2.81 | 0.29 | 0.27 | 0.57 | 0 | 0.01 | 1.66 | 1.02 | 1.30 | 0.01 | 0 |
| 2.65 | 2.12 | 0.06 | 0.59 | 0.51 | 1.77 | 0.48 | 0.14 | 0.71 | 0 | 0.03 | 1.34 | 2.20 | 1.43 | 0.07 | 0 |
| 2.75 | 1.88 | 0.11 | 1.19 | 0.99 | 1.20 | 0.66 | 0.08 | 0.90 | 0 | 0.08 | 0.95 | 3.46 | 1.08 | 0.16 | 0 |
| 2.85 | 1.67 | 0.22 | 1.75 | 0.72 | 0.86 | 0.86 | 0.07 | 1.12 | 0.01 | 0.22 | 0.78 | 3.78 | 1.92 | 0.42 | 0 |
| 2.95 | 1.12 | 0.29 | 2.00 | 0.65 | 0.68 | 0.75 | 0.08 | 1.28 | 0.12 | 0.45 | 0.69 | 3.69 | 1.30 | 0.63 | 0 |
| 3.05 | 0.90 | 0.28 | 2.24 | 0.59 | 0.61 | 0.84 | 0.11 | 1.58 | 0.28 | 0.80 | 0.70 | 2.95 | 1.25 | 0.92 | 0 |
| 3.15 | 1.08 | 0.53 | 1.99 | 0.62 | 0.40 | 0.98 | 0.15 | 1.71 | 0.54 | 1.27 | 0.71 | 2.29 | 0.79 | 1.07 | 0 |
| 3.25 | 0.71 | 0.64 | 1.85 | 0.95 | 0.46 | 0.95 | 0.22 | 1.55 | 1.05 | 1.71 | 0.67 | 1.69 | 1.25 | 1.13 | 0 |
| 3.35 | 0.69 | 0.65 | 1.59 | 0.79 | 0.48 | 1.25 | 0.29 | 1.77 | 1.47 | 2.17 | 0.66 | 1.27 | 1.35 | 1.42 | 0.01 |
| 3.45 | 0.54 | 0.69 | 1.43 | 0.96 | 0.41 | 1.20 | 0.39 | 1.80 | 1.83 | 2.32 | 0.70 | 0.93 | 1.28 | 1.23 | 0.01 |
| 3.55 | 1.16 | 0.66 | 1.20 | 0.85 | 0.46 | 1.15 | 0.44 | 1.82 | 2.14 | 2.35 | 0.79 | 0.74 | 1.23 | 1.24 | 0.06 |
| 3.65 | 0.83 | 0.71 | 1.11 | 1.01 | 0.42 | 1.15 | 0.56 | 1.56 | 2.29 | 2.16 | 0.78 | 0.66 | 1.17 | 1.53 | 0.11 |
| 3.75 | 0.71 | 0.87 | 1.02 | 0.97 | 0.42 | 0.92 | 0.61 | 1.47 | 2.22 | 1.87 | 0.81 | 0.51 | 1.01 | 1.15 | 0.15 |
| 3.85 | 0.52 | 0.93 | 0.97 | 1.23 | 0.46 | 0.70 | 0.72 | 1.38 | 1.97 | 1.54 | 0.85 | 0.50 | 1.22 | 1.35 | 0.40 |
| 3.95 | 0.62 | 0.98 | 0.96 | 1.02 | 0.55 | 0.48 | 0.76 | 1.30 | 1.97 | 1.28 | 0.84 | 0.48 | 1.14 | 1.32 | 0.65 |
| 4.05 | 0.55 | 0.99 | 0.88 | 0.93 | 0.61 | 0.39 | 0.85 | 1.14 | 1.67 | 1.12 | 0.87 | 0.47 | 0.81 | 1.46 | 0.78 |
| 4.15 | 0.69 | 1.13 | 0.79 | 1.08 | 0.77 | 0.27 | 0.86 | 1.04 | 1.65 | 0.98 | 0.86 | 0.51 | 0.97 | 1.54 | 1.12 |
| 4.25 | 0.58 | 1.14 | 0.84 | 1.24 | 0.76 | 0.24 | 0.90 | 0.91 | 1.66 | 0.88 | 0.91 | 0.51 | 1.09 | 1.32 | 1.33 |
| 4.35 | 0.51 | 1.12 | 0.81 | 1.17 | 0.81 | 0.28 | 0.95 | 0.86 | 1.59 | 0.82 | 0.91 | 0.56 | 0.89 | 1.35 | 1.47 |
| 4.45 | 0.75 | 1.19 | 0.77 | 1.29 | 0.97 | 0.29 | 0.98 | 0.78 | 1.39 | 0.75 | 0.91 | 0.62 | 0.80 | 1.40 | 1.63 |
| 4.55 | 0.72 | 1.22 | 0.84 | 1.06 | 0.99 | 0.34 | 1.04 | 0.85 | 1.40 | 0.72 | 1.01 | 0.67 | 1.05 | 1.33 | 1.64 |
| 4.65 | 0.61 | 1.39 | 0.85 | 1.21 | 1.01 | 0.39 | 1.06 | 0.84 | 1.27 | 0.71 | 0.96 | 0.71 | 0.77 | 1.26 | 1.54 |
| 4.75 | 0.83 | 1.36 | 0.83 | 1.30 | 1.05 | 0.44 | 1.10 | 0.78 | 1.14 | 0.67 | 1.00 | 0.83 | 0.73 | 1.25 | 1.46 |
| 4.85 | 0.83 | 1.21 | 0.87 | 1.38 | 1.14 | 0.49 | 1.15 | 0.72 | 1.02 | 0.68 | 1.02 | 0.88 | 0.81 | 1.29 | 1.49 |
| 4.95 | 0.81 | 1.21 | 0.92 | 1.19 | 1.11 | 0.53 | 1.20 | 0.73 | 0.87 | 0.70 | 1.10 | 0.89 | 0.69 | 1.12 | 1.40 |
| 5.05 | 0.91 | 1.21 | 0.95 | 1.22 | 1.02 | 0.68 | 1.25 | 0.83 | 0.81 | 0.72 | 1.14 | 1.01 | 0.85 | 1.10 | 1.28 |
| 5.15 | 0.77 | 1.19 | 1.02 | 1.33 | 1.10 | 0.78 | 1.28 | 0.85 | 0.66 | 0.73 | 1.15 | 1.06 | 0.87 | 1.12 | 1.26 |
| 5.25 | 1.01 | 1.11 | 1.00 | 1.25 | 1.14 | 0.83 | 1.27 | 0.96 | 0.70 | 0.80 | 1.13 | 1.15 | 0.60 | 1.05 | 1.20 |
| 5.35 | 0.94 | 1.10 | 0.99 | 1.24 | 1.17 | 0.97 | 1.22 | 0.78 | 0.66 | 0.85 | 1.15 | 1.15 | 0.83 | 0.92 | 1.25 |
| 5.45 | 0.84 | 1.11 | 0.98 | 1.11 | 1.02 | 1.02 | 1.17 | 0.86 | 0.62 | 0.88 | 1.13 | 1.15 | 0.83 | 1.05 | 1.31 |
| 5.55 | 1.06 | 1.09 | 1.00 | 1.18 | 1.18 | 1.01 | 1.13 | 0.90 | 0.62 | 0.94 | 1.12 | 1.19 | 0.92 | 0.89 | 1.40 |
| 5.65 | 0.83 | 1.07 | 1.00 | 1.03 | 1.20 | 1.19 | 1.08 | 1.00 | 0.66 | 0.95 | 1.09 | 1.19 | 0.85 | 0.87 | 1.08 |
| 5.75 | 1.09 | 0.98 | 1.05 | 1.07 | 1.09 | 1.16 | 0.99 | 1.02 | 0.71 | 0.98 | 1.07 | 1.20 | 0.91 | 0.87 | 1.00 |
| 5.85 | 0.93 | 0.95 | 1.09 | 1.06 | 1.18 | 1.15 | 0.96 | 1.00 | 0.71 | 1.03 | 1.03 | 1.14 | 0.75 | 0.91 | 0.94 |
| 5.95 | 0.94 | 0.96 | 1.07 | 1.01 | 1.08 | 1.23 | 0.90 | 1.01 | 0.77 | 1.05 | 0.99 | 1.16 | 0.80 | 0.88 | 0.94 |

At 2020 K:

| r (Å) | F–F | F–Si | F–S | F–Cu | F–Ce | Si–Si | Si–S | Si–Cu | Si–Ce | S–S | S–Cu | S–Ce | Cu–Cu | Cu–Ce | Ce–Ce |
| --- | --- | --- | --- | --- | --- | --- | --- | --- | --- | --- | --- | --- | --- | --- | --- |
| 1.35 | 0 | 0.03 | 0 | 0 | 0 | 0 | 0 | 0 | 0 | 0 | 0 | 0 | 0 | 0 | 0 |
| 1.45 | 0 | 1.24 | 0 | 0 | 0 | 0 | 0 | 0 | 0 | 0 | 0 | 0 | 0 | 0 | 0 |
| 1.55 | 0 | 10.08 | 0 | 0 | 0 | 0 | 0 | 0 | 0 | 0 | 0 | 0 | 0 | 0 | 0 |
| 1.65 | 0 | 9.98 | 0 | 0 | 0 | 0 | 0 | 0 | 0 | 0 | 0 | 0 | 0 | 0 | 0 |
| 1.75 | 0 | 4.30 | 0 | 0 | 0 | 0 | 0.01 | 0 | 0 | 0 | 0 | 0 | 0 | 0 | 0 |
| 1.85 | 0 | 1.05 | 0 | 0 | 0.07 | 0 | 0.43 | 0 | 0 | 0 | 0.03 | 0 | 0 | 0 | 0 |
| 1.95 | 0 | 0.26 | 0 | 0.13 | 0.55 | 0 | 3.39 | 0 | 0 | 0.02 | 0.55 | 0 | 0 | 0 | 0 |
| 2.05 | 0.32 | 0.14 | 0 | 0.16 | 2.42 | 0.02 | 7.77 | 0.05 | 0 | 0.07 | 1.81 | 0 | 0.16 | 0 | 0 |
| 2.15 | 0.50 | 0.06 | 0 | 0.29 | 4.11 | 0.10 | 7.95 | 0.16 | 0 | 0.05 | 3.21 | 0 | 0.28 | 0 | 0 |
| 2.25 | 1.72 | 0.03 | 0.01 | 0.39 | 4.51 | 0.21 | 5.06 | 0.36 | 0 | 0.03 | 3.56 | 0.01 | 0.39 | 0 | 0 |
| 2.35 | 2.55 | 0.06 | 0.05 | 0.42 | 4.44 | 0.27 | 2.44 | 0.55 | 0 | 0.02 | 3.06 | 0.08 | 0.67 | 0 | 0 |
| 2.45 | 2.74 | 0.04 | 0.13 | 0.47 | 3.25 | 0.27 | 1.07 | 0.66 | 0 | 0.01 | 2.38 | 0.40 | 0.72 | 0 | 0 |
| 2.55 | 2.79 | 0.07 | 0.34 | 0.72 | 2.47 | 0.27 | 0.49 | 0.85 | 0 | 0.02 | 1.69 | 1.31 | 0.77 | 0.03 | 0 |
| 2.65 | 2.83 | 0.10 | 0.79 | 0.57 | 1.69 | 0.58 | 0.23 | 0.91 | 0 | 0.05 | 1.33 | 2.49 | 1.11 | 0.13 | 0 |
| 2.75 | 2.18 | 0.09 | 1.16 | 0.67 | 1.28 | 0.66 | 0.14 | 0.99 | 0.02 | 0.12 | 1.09 | 3.42 | 1.01 | 0.23 | 0 |
| 2.85 | 2.03 | 0.14 | 1.75 | 0.62 | 0.92 | 0.88 | 0.11 | 1.21 | 0.04 | 0.26 | 0.94 | 3.60 | 1.24 | 0.40 | 0 |
| 2.95 | 1.00 | 0.20 | 2.18 | 0.81 | 0.67 | 0.96 | 0.12 | 1.52 | 0.20 | 0.49 | 0.82 | 3.43 | 0.85 | 0.60 | 0 |
| 3.05 | 0.94 | 0.37 | 2.08 | 0.67 | 0.64 | 0.89 | 0.14 | 1.57 | 0.37 | 0.85 | 0.71 | 2.82 | 1.00 | 0.87 | 0 |
| 3.15 | 1.15 | 0.41 | 1.93 | 0.86 | 0.50 | 0.84 | 0.15 | 1.80 | 0.66 | 1.24 | 0.71 | 2.16 | 0.84 | 0.98 | 0 |
| 3.25 | 0.85 | 0.43 | 1.91 | 0.83 | 0.48 | 0.95 | 0.22 | 1.84 | 1.06 | 1.69 | 0.69 | 1.65 | 0.89 | 1.02 | 0.02 |
| 3.35 | 0.65 | 0.45 | 1.55 | 0.99 | 0.42 | 1.00 | 0.28 | 1.68 | 1.44 | 2.01 | 0.68 | 1.26 | 0.90 | 1.19 | 0.01 |
| 3.45 | 0.88 | 0.51 | 1.34 | 0.94 | 0.37 | 1.06 | 0.32 | 1.81 | 1.71 | 2.25 | 0.76 | 0.98 | 0.90 | 1.32 | 0.04 |
| 3.55 | 0.88 | 0.70 | 1.09 | 1.09 | 0.48 | 1.07 | 0.40 | 1.70 | 1.92 | 2.25 | 0.80 | 0.77 | 1.09 | 1.27 | 0.09 |
| 3.65 | 0.60 | 0.76 | 1.07 | 1.25 | 0.50 | 1.07 | 0.48 | 1.57 | 2.11 | 2.09 | 0.75 | 0.63 | 0.88 | 1.29 | 0.16 |
| 3.75 | 0.74 | 0.71 | 0.93 | 1.13 | 0.43 | 0.87 | 0.57 | 1.37 | 1.98 | 1.79 | 0.78 | 0.58 | 1.12 | 1.34 | 0.35 |
| 3.85 | 1.00 | 0.80 | 0.91 | 1.13 | 0.54 | 0.75 | 0.70 | 1.36 | 1.81 | 1.53 | 0.81 | 0.57 | 1.27 | 1.36 | 0.46 |
| 3.95 | 0.71 | 0.96 | 0.90 | 1.27 | 0.62 | 0.54 | 0.74 | 1.31 | 1.75 | 1.31 | 0.81 | 0.50 | 0.64 | 1.32 | 0.85 |
| 4.05 | 0.47 | 0.96 | 0.84 | 1.22 | 0.66 | 0.49 | 0.79 | 1.25 | 1.57 | 1.17 | 0.83 | 0.52 | 0.88 | 1.26 | 1.04 |
| 4.15 | 0.72 | 1.01 | 0.86 | 1.51 | 0.64 | 0.44 | 0.87 | 1.06 | 1.58 | 1.02 | 0.89 | 0.55 | 1.11 | 1.31 | 1.20 |
| 4.25 | 0.80 | 1.20 | 0.78 | 1.35 | 0.79 | 0.40 | 0.90 | 1.01 | 1.54 | 0.94 | 0.85 | 0.54 | 0.72 | 1.40 | 1.46 |
| 4.35 | 0.83 | 1.13 | 0.80 | 1.15 | 0.85 | 0.30 | 0.94 | 0.82 | 1.41 | 0.84 | 0.92 | 0.54 | 0.90 | 1.13 | 1.41 |
| 4.45 | 0.76 | 1.22 | 0.81 | 1.03 | 0.84 | 0.40 | 1.02 | 0.80 | 1.40 | 0.80 | 0.89 | 0.60 | 0.86 | 1.28 | 1.58 |
| 4.55 | 1.08 | 1.26 | 0.83 | 1.26 | 0.83 | 0.39 | 1.05 | 0.84 | 1.31 | 0.76 | 0.96 | 0.67 | 0.76 | 1.19 | 1.60 |
| 4.65 | 0.95 | 1.22 | 0.81 | 1.23 | 1.10 | 0.53 | 1.11 | 0.75 | 1.25 | 0.72 | 0.96 | 0.71 | 0.90 | 1.19 | 1.49 |
| 4.75 | 0.85 | 1.33 | 0.83 | 1.47 | 0.97 | 0.51 | 1.14 | 0.70 | 1.16 | 0.71 | 1.02 | 0.76 | 0.76 | 1.20 | 1.48 |
| 4.85 | 0.78 | 1.28 | 0.89 | 1.25 | 1.17 | 0.58 | 1.14 | 0.83 | 1.05 | 0.73 | 1.03 | 0.85 | 0.93 | 1.25 | 1.48 |
| 4.95 | 0.78 | 1.20 | 0.85 | 1.18 | 1.24 | 0.72 | 1.22 | 0.80 | 0.88 | 0.71 | 1.16 | 0.93 | 0.81 | 1.25 | 1.46 |
| 5.05 | 0.82 | 1.18 | 0.94 | 1.26 | 1.16 | 0.78 | 1.23 | 0.77 | 0.91 | 0.74 | 1.09 | 0.94 | 0.78 | 1.13 | 1.40 |
| 5.15 | 0.78 | 1.11 | 0.98 | 1.34 | 1.11 | 0.85 | 1.25 | 0.80 | 0.82 | 0.77 | 1.14 | 1.05 | 0.63 | 1.15 | 1.20 |
| 5.25 | 0.74 | 1.05 | 0.97 | 1.06 | 1.21 | 0.92 | 1.24 | 0.89 | 0.72 | 0.82 | 1.10 | 1.12 | 0.90 | 1.05 | 1.30 |
| 5.35 | 1.10 | 0.97 | 1.01 | 1.04 | 1.09 | 0.98 | 1.21 | 0.81 | 0.69 | 0.82 | 1.15 | 1.17 | 0.79 | 1.05 | 1.21 |
| 5.45 | 0.77 | 1.01 | 1.01 | 0.99 | 1.10 | 1.02 | 1.17 | 0.91 | 0.70 | 0.87 | 1.12 | 1.18 | 0.74 | 0.89 | 1.21 |
| 5.55 | 0.86 | 1.01 | 1.01 | 1.05 | 1.12 | 1.15 | 1.13 | 0.94 | 0.66 | 0.93 | 1.11 | 1.18 | 0.98 | 0.88 | 1.23 |
| 5.65 | 0.97 | 1.00 | 1.00 | 0.93 | 1.12 | 1.19 | 1.08 | 0.93 | 0.69 | 0.95 | 1.11 | 1.20 | 0.85 | 0.95 | 1.09 |
| 5.75 | 0.87 | 1.03 | 1.06 | 0.90 | 1.10 | 1.20 | 1.02 | 0.99 | 0.74 | 0.98 | 1.06 | 1.14 | 0.94 | 0.88 | 1.03 |
| 5.85 | 0.79 | 0.93 | 1.08 | 1.06 | 1.06 | 1.22 | 1.00 | 0.99 | 0.76 | 1.00 | 1.00 | 1.16 | 0.83 | 0.88 | 1.05 |
| 5.95 | 1.06 | 0.98 | 1.11 | 0.93 | 1.11 | 1.24 | 0.95 | 0.93 | 0.78 | 1.03 | 0.98 | 1.17 | 0.80 | 0.90 | 0.96 |

At 2270 K:

| r (Å) | F–F | F–Si | F–S | F–Cu | F–Ce | Si–Si | Si–S | Si–Cu | Si–Ce | S–S | S–Cu | S–Ce | Cu–Cu | Cu–Ce | Ce–Ce |
| --- | --- | --- | --- | --- | --- | --- | --- | --- | --- | --- | --- | --- | --- | --- | --- |
| 1.35 | 0 | 0.03 | 0 | 0 | 0 | 0 | 0 | 0 | 0 | 0 | 0 | 0 | 0 | 0 | 0 |
| 1.45 | 0 | 1.72 | 0 | 0 | 0 | 0 | 0 | 0 | 0 | 0 | 0 | 0 | 0 | 0 | 0 |
| 1.55 | 0 | 7.97 | 0 | 0 | 0 | 0 | 0 | 0 | 0 | 0 | 0 | 0 | 0 | 0 | 0 |
| 1.65 | 0 | 8.74 | 0 | 0.07 | 0 | 0 | 0 | 0 | 0 | 0 | 0 | 0 | 0 | 0 | 0 |
| 1.75 | 0 | 3.99 | 0 | 0 | 0 | 0 | 0.03 | 0 | 0 | 0 | 0 | 0 | 0 | 0 | 0 |
| 1.85 | 0 | 1.39 | 0 | 0.15 | 0.23 | 0 | 0.72 | 0 | 0 | 0.01 | 0.15 | 0 | 0 | 0 | 0 |
| 1.95 | 0 | 0.43 | 0 | 0.32 | 1.20 | 0 | 3.86 | 0 | 0 | 0.06 | 0.68 | 0 | 0 | 0 | 0 |
| 2.05 | 0.33 | 0.15 | 0 | 0.12 | 2.98 | 0.02 | 7.24 | 0.05 | 0 | 0.11 | 1.88 | 0 | 0.17 | 0 | 0 |
| 2.15 | 0.75 | 0.13 | 0.01 | 0.38 | 4.98 | 0.13 | 7.45 | 0.22 | 0 | 0.12 | 3.28 | 0 | 0.23 | 0 | 0 |
| 2.25 | 1.66 | 0.12 | 0.04 | 0.39 | 5.12 | 0.33 | 4.94 | 0.54 | 0 | 0.06 | 3.46 | 0.02 | 0.70 | 0 | 0 |
| 2.35 | 2.88 | 0.05 | 0.07 | 0.35 | 4.95 | 0.40 | 2.40 | 0.62 | 0 | 0.04 | 3.02 | 0.14 | 0.77 | 0 | 0 |
| 2.45 | 2.99 | 0.06 | 0.25 | 0.32 | 3.78 | 0.41 | 1.25 | 0.77 | 0 | 0.03 | 2.27 | 0.56 | 1.70 | 0.03 | 0 |
| 2.55 | 2.34 | 0.08 | 0.41 | 0.52 | 2.80 | 0.45 | 0.67 | 0.95 | 0 | 0.04 | 1.83 | 1.44 | 1.78 | 0.09 | 0 |
| 2.65 | 2.16 | 0.13 | 0.76 | 0.38 | 1.76 | 0.56 | 0.39 | 1.22 | 0 | 0.10 | 1.31 | 2.55 | 1.15 | 0.11 | 0 |
| 2.75 | 1.72 | 0.20 | 1.28 | 0.30 | 1.40 | 0.64 | 0.24 | 1.32 | 0.01 | 0.16 | 1.06 | 3.42 | 1.12 | 0.30 | 0 |
| 2.85 | 1.96 | 0.25 | 1.63 | 0.68 | 0.93 | 0.71 | 0.19 | 1.43 | 0.11 | 0.30 | 0.93 | 3.53 | 1.35 | 0.38 | 0 |
| 2.95 | 1.50 | 0.28 | 1.87 | 0.55 | 0.88 | 0.94 | 0.17 | 1.42 | 0.24 | 0.53 | 0.85 | 3.19 | 1.22 | 0.68 | 0 |
| 3.05 | 1.44 | 0.34 | 2.04 | 0.74 | 0.64 | 0.87 | 0.18 | 1.74 | 0.44 | 0.85 | 0.89 | 2.68 | 1.25 | 0.80 | 0 |
| 3.15 | 1.28 | 0.46 | 1.92 | 0.62 | 0.54 | 0.91 | 0.22 | 1.70 | 0.70 | 1.26 | 0.67 | 2.13 | 1.31 | 0.99 | 0 |
| 3.25 | 1.17 | 0.53 | 1.60 | 0.63 | 0.58 | 0.85 | 0.28 | 1.41 | 1.07 | 1.61 | 0.74 | 1.63 | 1.47 | 1.32 | 0.01 |
| 3.35 | 1.10 | 0.68 | 1.44 | 0.78 | 0.56 | 0.99 | 0.34 | 1.66 | 1.41 | 1.91 | 0.79 | 1.36 | 1.29 | 0.98 | 0.02 |
| 3.45 | 1.00 | 0.71 | 1.32 | 0.65 | 0.56 | 0.96 | 0.40 | 1.57 | 1.67 | 2.03 | 0.77 | 1.05 | 1.37 | 1.26 | 0.03 |
| 3.55 | 1.06 | 0.66 | 1.16 | 0.67 | 0.43 | 0.90 | 0.43 | 1.67 | 1.87 | 2.08 | 0.79 | 0.86 | 1.15 | 1.16 | 0.11 |
| 3.65 | 1.03 | 0.77 | 1.12 | 0.69 | 0.48 | 0.94 | 0.48 | 1.58 | 1.98 | 2.03 | 0.79 | 0.70 | 1.04 | 1.12 | 0.25 |
| 3.75 | 1.03 | 0.84 | 1.06 | 0.83 | 0.59 | 0.94 | 0.61 | 1.48 | 1.97 | 1.78 | 0.81 | 0.64 | 1.11 | 1.29 | 0.46 |
| 3.85 | 0.88 | 0.84 | 0.99 | 0.87 | 0.57 | 0.68 | 0.67 | 1.37 | 1.79 | 1.56 | 0.84 | 0.58 | 1.00 | 1.22 | 0.60 |
| 3.95 | 0.75 | 0.88 | 0.91 | 1.02 | 0.63 | 0.61 | 0.74 | 1.30 | 1.82 | 1.35 | 0.83 | 0.54 | 0.90 | 1.15 | 0.83 |
| 4.05 | 1.23 | 0.99 | 0.87 | 0.97 | 0.68 | 0.52 | 0.78 | 1.31 | 1.68 | 1.18 | 0.88 | 0.56 | 1.14 | 1.06 | 0.95 |
| 4.15 | 1.19 | 1.05 | 0.85 | 0.91 | 0.64 | 0.48 | 0.81 | 1.12 | 1.65 | 1.05 | 0.90 | 0.56 | 1.15 | 1.22 | 1.24 |
| 4.25 | 0.84 | 1.18 | 0.79 | 0.94 | 0.83 | 0.46 | 0.87 | 1.05 | 1.58 | 0.92 | 0.92 | 0.61 | 1.11 | 1.19 | 1.51 |
| 4.35 | 0.95 | 1.08 | 0.85 | 1.17 | 0.80 | 0.52 | 0.91 | 0.99 | 1.48 | 0.87 | 0.87 | 0.62 | 0.72 | 1.18 | 1.42 |
| 4.45 | 0.82 | 1.06 | 0.87 | 1.08 | 0.91 | 0.46 | 1.03 | 0.92 | 1.34 | 0.82 | 1.03 | 0.65 | 0.98 | 1.19 | 1.48 |
| 4.55 | 1.07 | 1.17 | 0.81 | 1.19 | 0.89 | 0.49 | 0.99 | 0.85 | 1.32 | 0.79 | 0.98 | 0.70 | 0.78 | 1.22 | 1.58 |
| 4.65 | 1.19 | 1.22 | 0.85 | 1.06 | 0.88 | 0.48 | 1.03 | 0.77 | 1.23 | 0.78 | 0.99 | 0.71 | 0.86 | 1.08 | 1.49 |
| 4.75 | 1.14 | 1.28 | 0.87 | 1.13 | 1.01 | 0.55 | 1.11 | 0.77 | 1.21 | 0.74 | 1.03 | 0.75 | 0.78 | 1.33 | 1.50 |
| 4.85 | 0.99 | 1.20 | 0.87 | 1.09 | 1.05 | 0.59 | 1.15 | 0.83 | 1.06 | 0.76 | 1.09 | 0.86 | 1.04 | 1.10 | 1.47 |
| 4.95 | 0.84 | 1.17 | 0.91 | 1.05 | 1.07 | 0.69 | 1.17 | 0.78 | 0.93 | 0.78 | 1.10 | 0.89 | 0.89 | 1.14 | 1.37 |
| 5.05 | 0.98 | 1.30 | 0.95 | 1.04 | 1.14 | 0.75 | 1.18 | 0.87 | 0.91 | 0.79 | 1.09 | 0.98 | 0.86 | 1.10 | 1.46 |
| 5.15 | 0.97 | 1.10 | 0.89 | 1.06 | 1.10 | 0.75 | 1.23 | 0.82 | 0.87 | 0.82 | 1.10 | 1.05 | 0.72 | 1.00 | 1.38 |
| 5.25 | 1.09 | 1.06 | 0.98 | 0.97 | 1.26 | 0.87 | 1.20 | 0.83 | 0.79 | 0.83 | 1.16 | 1.03 | 0.75 | 0.96 | 1.34 |
| 5.35 | 1.04 | 1.04 | 0.99 | 1.00 | 1.15 | 0.94 | 1.17 | 0.95 | 0.76 | 0.86 | 1.12 | 1.10 | 0.95 | 0.96 | 1.22 |
| 5.45 | 0.89 | 1.09 | 0.98 | 0.96 | 1.12 | 0.94 | 1.13 | 0.93 | 0.70 | 0.89 | 1.16 | 1.15 | 0.89 | 1.01 | 1.29 |
| 5.55 | 0.82 | 1.08 | 0.96 | 1.10 | 1.19 | 1.00 | 1.10 | 0.92 | 0.75 | 0.92 | 1.09 | 1.12 | 0.92 | 0.99 | 1.21 |
| 5.65 | 0.93 | 0.94 | 0.97 | 0.99 | 1.18 | 1.07 | 1.06 | 0.96 | 0.78 | 0.94 | 1.06 | 1.15 | 1.05 | 0.85 | 1.07 |
| 5.75 | 1.09 | 1.00 | 1.03 | 0.95 | 1.14 | 1.09 | 1.03 | 0.87 | 0.69 | 0.97 | 1.03 | 1.16 | 0.86 | 0.88 | 1.12 |
| 5.85 | 1.03 | 0.91 | 1.01 | 0.86 | 1.13 | 1.11 | 0.98 | 0.97 | 0.77 | 0.97 | 1.04 | 1.16 | 0.95 | 0.87 | 0.97 |
| 5.95 | 0.91 | 1.01 | 1.06 | 0.87 | 0.94 | 1.20 | 0.98 | 1.04 | 0.78 | 1.01 | 1.01 | 1.18 | 0.89 | 0.92 | 0.95 |

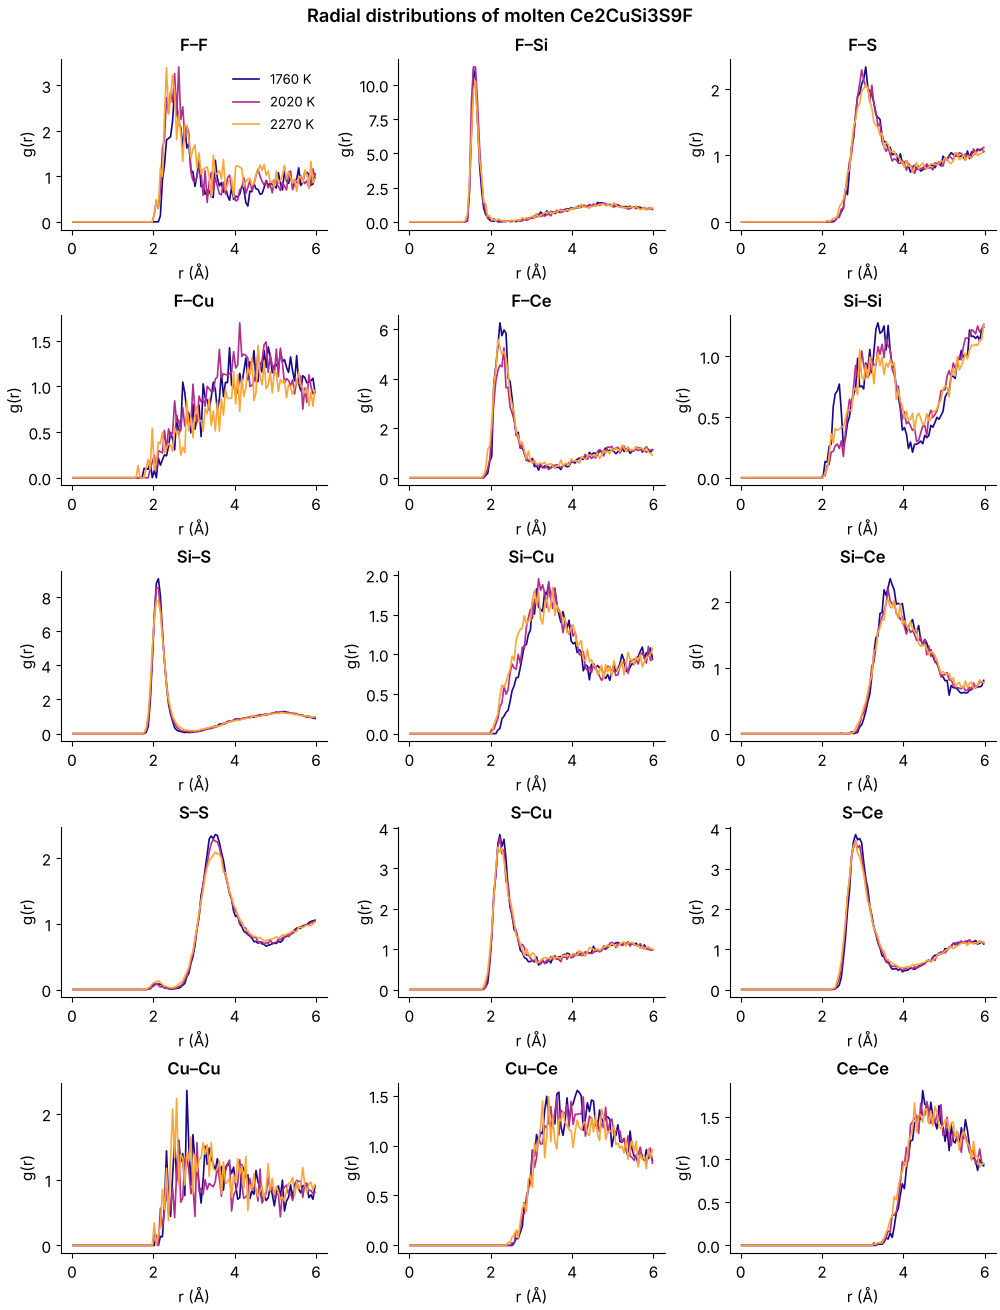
The radial distribution of each pair of elements in molten Ce2CuSi3S9F, at 1760, 2020 and 2270 K.

The number of neighbours is the integral of 4πr²ρ g(r) out to the minimum after the first peak, on the finer steps. A peak under 0.8 doesn't count, and a pair is left out unless g(r), smoothed, then falls to under 1 and under 0.6 of the peak within the range gathered.

| T (K) | Pair | Peak (Å) | Height | Minimum (Å) | Of the second round the first | Of the first round the second |
| --- | --- | --- | --- | --- | --- | --- |
| 1760 | F–F | 2.53 | 2.9 | 3.40 | 0.41 | 0.41 |
| 2020 | F–F | 2.62 | 3.4 | 4.05 | 0.68 | 0.68 |
| 2270 | F–F | 2.33 | 3.4 | 3.90 | 0.67 | 0.67 |
| 1760 | F–Si | 1.58 | 11.2 | 2.30 | 0.57 | 0.19 |
| 2020 | F–Si | 1.58 | 11.3 | 2.50 | 0.66 | 0.22 |
| 2270 | F–Si | 1.62 | 10.3 | 2.40 | 0.57 | 0.19 |
| 1760 | F–S | 3.08 | 2.3 | 4.45 | 7.86 | 0.87 |
| 2020 | F–S | 2.98 | 2.3 | 4.35 | 7.02 | 0.78 |
| 2270 | F–S | 3.08 | 2.1 | 4.25 | 6.25 | 0.69 |
| 1760 | F–Ce | 2.23 | 6.2 | 3.70 | 1.30 | 0.65 |
| 2020 | F–Ce | 2.33 | 5.2 | 3.45 | 1.02 | 0.51 |
| 2270 | F–Ce | 2.18 | 5.6 | 3.60 | 1.19 | 0.59 |
| 1760 | Si–Si | 3.38 | 1.3 | 4.25 | 1.52 | 1.52 |
| 2020 | Si–Si | 2.98 | 1.0 | 4.35 | 1.49 | 1.49 |
| 2270 | Si–Si | 3.38 | 1.0 | 4.55 | 1.59 | 1.59 |
| 1760 | Si–S | 2.12 | 9.1 | 2.90 | 3.68 | 1.23 |
| 2020 | Si–S | 2.08 | 8.6 | 2.95 | 3.66 | 1.22 |
| 2270 | Si–S | 2.12 | 7.8 | 3.00 | 3.57 | 1.19 |
| 1760 | Si–Cu | 3.43 | 1.9 | 4.90 | 1.20 | 3.61 |
| 2020 | Si–Cu | 3.18 | 2.0 | 4.75 | 1.12 | 3.37 |
| 2270 | Si–Cu | 3.08 | 1.8 | 4.80 | 1.13 | 3.39 |
| 1760 | Si–Ce | 3.68 | 2.4 | 5.50 | 3.54 | 5.30 |
| 2020 | Si–Ce | 3.62 | 2.2 | 5.60 | 3.47 | 5.20 |
| 2270 | Si–Ce | 3.62 | 2.0 | 5.75 | 3.58 | 5.37 |
| 1760 | S–S | 3.53 | 2.4 | 4.80 | 9.80 | 9.80 |
| 2020 | S–S | 3.48 | 2.3 | 4.75 | 9.25 | 9.25 |
| 2270 | S–S | 3.53 | 2.1 | 4.80 | 9.02 | 9.02 |
| 1760 | S–Cu | 2.23 | 3.8 | 3.30 | 0.42 | 3.79 |
| 2020 | S–Cu | 2.23 | 3.8 | 3.25 | 0.40 | 3.60 |
| 2270 | S–Cu | 2.18 | 3.5 | 3.20 | 0.38 | 3.39 |
| 1760 | S–Ce | 2.83 | 3.8 | 4.00 | 1.52 | 6.84 |
| 2020 | S–Ce | 2.83 | 3.7 | 4.00 | 1.47 | 6.63 |
| 2270 | S–Ce | 2.83 | 3.7 | 4.00 | 1.42 | 6.41 |
| 2270 | Cu–Cu | 2.58 | 2.2 | 4.55 | 0.89 | 0.89 |

The same integral, out to about a covalent bond's length, shows bonds between elements that were given negative nominal charges, which those charges don't allow for. The crystal's are counted for as many atoms. All runs began from one melt, so any beyond the crystal's may have formed while that was made.

| T (K) | Pair | Within (Å) | Bonds in the box |
| --- | --- | --- | --- |
| crystal at rest | S–S | 2.40 | 0.0 |
| 1760 | S–S | 2.40 | 2.5 |
| 2020 | S–S | 2.40 | 1.7 |
| 2270 | S–S | 2.40 | 3.4 |

### Diffusion

The mean squared displacement of F, in Å²:

| Time (ps) | 1760 K | 2020 K | 2270 K |
| --- | --- | --- | --- |
| 0.1 | 0.71 | 0.85 | 1.05 |
| 0.2 | 1.11 | 1.51 | 1.91 |
| 0.3 | 1.42 | 2.04 | 2.69 |
| 0.4 | 1.67 | 2.49 | 3.37 |
| 0.7 | 2.18 | 3.59 | 5.13 |
| 1.2 | 2.79 | 5.04 | 7.61 |
| 1.9 | 3.57 | 6.64 | 10.79 |
| 3.1 | 4.94 | 9.08 | 15.84 |
| 5.0 | 6.72 | 12.74 | 22.80 |
| 7.5 | 9.04 | 16.62 | 32.08 |
| 10.0 | 11.21 | 20.01 | 40.27 |
| 12.5 | 13.62 | 22.61 | 50.85 |
| 15.0 | 16.41 | 26.52 | 59.38 |
| 17.5 | 18.88 | 29.95 | 66.65 |
| 20.0 | 21.65 | 32.63 | 76.08 |

The mean squared displacement of Si, in Å²:

| Time (ps) | 1760 K | 2020 K | 2270 K |
| --- | --- | --- | --- |
| 0.1 | 0.31 | 0.40 | 0.51 |
| 0.2 | 0.51 | 0.70 | 0.97 |
| 0.3 | 0.67 | 0.96 | 1.41 |
| 0.4 | 0.78 | 1.19 | 1.81 |
| 0.7 | 1.02 | 1.73 | 2.87 |
| 1.2 | 1.32 | 2.48 | 4.48 |
| 1.9 | 1.71 | 3.48 | 6.66 |
| 3.1 | 2.36 | 5.21 | 10.44 |
| 5.0 | 3.23 | 7.79 | 16.33 |
| 7.5 | 4.21 | 10.72 | 23.16 |
| 10.0 | 5.07 | 13.92 | 30.01 |
| 12.5 | 5.76 | 17.44 | 36.31 |
| 15.0 | 6.70 | 20.91 | 42.44 |
| 17.5 | 7.31 | 24.33 | 50.57 |
| 20.0 | 8.40 | 28.31 | 55.68 |

The mean squared displacement of S, in Å²:

| Time (ps) | 1760 K | 2020 K | 2270 K |
| --- | --- | --- | --- |
| 0.1 | 0.47 | 0.58 | 0.71 |
| 0.2 | 0.80 | 1.05 | 1.38 |
| 0.3 | 1.02 | 1.41 | 1.95 |
| 0.4 | 1.20 | 1.72 | 2.46 |
| 0.7 | 1.58 | 2.47 | 3.82 |
| 1.2 | 2.06 | 3.54 | 5.81 |
| 1.9 | 2.68 | 4.91 | 8.39 |
| 3.1 | 3.70 | 7.20 | 12.66 |
| 5.0 | 5.09 | 10.47 | 19.11 |
| 7.5 | 6.70 | 14.60 | 27.08 |
| 10.0 | 8.00 | 18.60 | 34.74 |
| 12.5 | 9.15 | 23.02 | 42.74 |
| 15.0 | 10.34 | 26.74 | 51.19 |
| 17.5 | 11.54 | 30.69 | 59.36 |
| 20.0 | 12.88 | 34.92 | 65.80 |

The mean squared displacement of Cu, in Å²:

| Time (ps) | 1760 K | 2020 K | 2270 K |
| --- | --- | --- | --- |
| 0.1 | 0.50 | 0.60 | 0.70 |
| 0.2 | 1.44 | 1.77 | 2.11 |
| 0.3 | 2.32 | 2.93 | 3.61 |
| 0.4 | 3.00 | 3.94 | 4.98 |
| 0.7 | 4.49 | 6.38 | 8.58 |
| 1.2 | 6.66 | 9.98 | 13.98 |
| 1.9 | 9.53 | 14.99 | 21.22 |
| 3.1 | 14.15 | 23.76 | 33.79 |
| 5.0 | 20.86 | 37.65 | 54.97 |
| 7.5 | 28.96 | 57.17 | 82.50 |
| 10.0 | 35.66 | 75.34 | 110.44 |
| 12.5 | 43.51 | 96.00 | 136.46 |
| 15.0 | 49.68 | 115.02 | 156.87 |
| 17.5 | 57.71 | 133.05 | 172.59 |
| 20.0 | 66.02 | 151.05 | 194.77 |

The mean squared displacement of Ce, in Å²:

| Time (ps) | 1760 K | 2020 K | 2270 K |
| --- | --- | --- | --- |
| 0.1 | 0.23 | 0.28 | 0.32 |
| 0.2 | 0.58 | 0.74 | 0.88 |
| 0.3 | 0.87 | 1.14 | 1.42 |
| 0.4 | 1.08 | 1.49 | 1.91 |
| 0.7 | 1.52 | 2.30 | 3.21 |
| 1.2 | 2.07 | 3.35 | 5.13 |
| 1.9 | 2.80 | 4.75 | 7.58 |
| 3.1 | 4.09 | 7.13 | 11.73 |
| 5.0 | 5.95 | 10.65 | 18.54 |
| 7.5 | 8.44 | 14.58 | 27.51 |
| 10.0 | 10.72 | 18.11 | 35.82 |
| 12.5 | 12.80 | 21.67 | 43.92 |
| 15.0 | 14.96 | 25.29 | 51.66 |
| 17.5 | 17.37 | 28.60 | 59.84 |
| 20.0 | 20.00 | 32.41 | 68.29 |

D is a sixth of the slope between a tenth and four tenths of the run, with an error from resampling the atoms. The table has it in 10⁻⁵ cm²/s, which is a tenth of an Å²/ps.

| Element | 1760 K | 2020 K | 2270 K |
| --- | --- | --- | --- |
| F | 1.66 ± 0.30 | 2.21 ± 0.35 | 5.91 ± 1.02 |
| Si | 0.56 ± 0.07 | 2.28 ± 0.19 | 4.41 ± 0.48 |
| S | 0.84 ± 0.05 | 2.71 ± 0.13 | 5.26 ± 0.30 |
| Cu | 4.93 ± 0.97 | 12.66 ± 2.67 | 15.38 ± 1.70 |
| Ce | 1.53 ± 0.23 | 2.39 ± 0.25 | 5.47 ± 0.60 |

### Viscosity

The viscosity is V/kT times the integral of a shear stress's correlation with itself. Five independent shear stresses were followed, each in two halves of the run, and the error is the standard error of those ten. The table has the integral in mPa s against its upper limit.

| Limit (ps) | 1760 K | 2020 K | 2270 K |
| --- | --- | --- | --- |
| 0.2 | 1.76 ± 0.10 | 1.52 ± 0.08 | 1.08 ± 0.07 |
| 0.4 | 2.37 ± 0.19 | 1.91 ± 0.15 | 1.31 ± 0.13 |
| 0.6 | 2.82 ± 0.25 | 2.16 ± 0.17 | 1.42 ± 0.16 |
| 0.8 | 3.21 ± 0.31 | 2.36 ± 0.26 | 1.51 ± 0.18 |
| 1.0 | 3.53 ± 0.35 | 2.55 ± 0.31 | 1.61 ± 0.18 |
| 1.2 | 3.78 ± 0.41 | 2.69 ± 0.33 | 1.72 ± 0.19 |
| 1.4 | 4.01 ± 0.49 | 2.85 ± 0.35 | 1.76 ± 0.21 |
| 1.6 | 4.25 ± 0.55 | 2.94 ± 0.39 | 1.83 ± 0.25 |
| 1.8 | 4.46 ± 0.59 | 3.04 ± 0.42 | 1.94 ± 0.28 |
| 2.0 | 4.52 ± 0.64 | 3.12 ± 0.47 | 2.00 ± 0.29 |
| 2.2 | 4.62 ± 0.72 | 3.22 ± 0.48 | 2.04 ± 0.29 |
| 2.4 | 4.68 ± 0.79 | 3.30 ± 0.52 | 2.04 ± 0.30 |
| 2.6 | 4.81 ± 0.83 | 3.34 ± 0.52 | 2.04 ± 0.32 |
| 2.8 | 4.90 ± 0.89 | 3.42 ± 0.54 | 2.06 ± 0.34 |
| 3.0 | 4.97 ± 0.97 | 3.37 ± 0.56 | 2.06 ± 0.36 |
| 3.2 | 5.02 ± 1.06 | 3.42 ± 0.59 | 1.99 ± 0.37 |
| 3.4 | 5.08 ± 1.14 | 3.58 ± 0.65 | 1.95 ± 0.35 |
| 3.6 | 5.16 ± 1.19 | 3.81 ± 0.72 | 1.95 ± 0.36 |
| 3.8 | 5.23 ± 1.23 | 3.98 ± 0.73 | 1.90 ± 0.37 |
| 4.0 | 5.32 ± 1.31 | 4.09 ± 0.75 | 1.91 ± 0.41 |

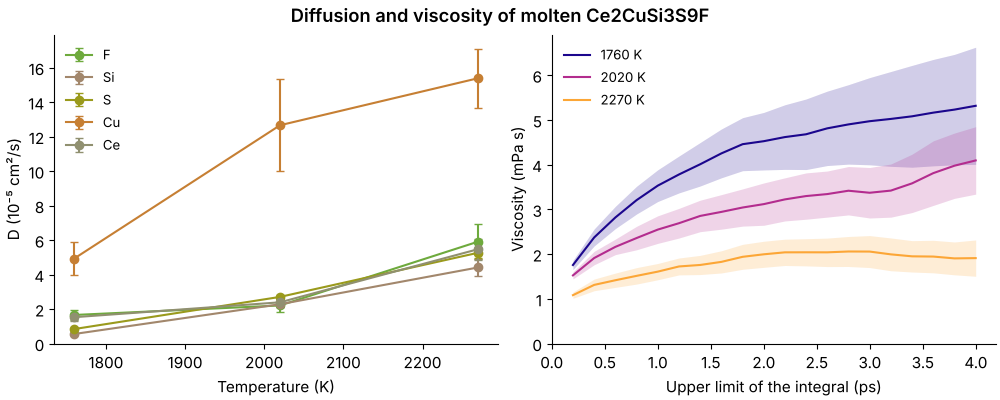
Each element's diffusion coefficient in molten Ce2CuSi3S9F against temperature (left), and the Green–Kubo integral of its shear stress with its standard error (right). Its noise grows with the limit, so a viscosity is read from the first stretch that rises by under 15%, if there is one, and leaves out any later drift.

Noise grows with the limit, so the value taken is the mean over the first stretch, from 0.6, 1, 1.4 or 2 ps to twice that, in which the integral rises by under 15%. Half that stretch's change is added to its error in quadrature. Failing such a stretch the last is used, and gives only a lower limit if the rise is larger than the error. At 1760 K it is 4.94 ± 1.06 mPa s, from 2 to 4 ps. At 2020 K it is over 3.51 ± 0.77 mPa s, from 2 to 4 ps. At 2270 K it is 1.99 ± 0.34 mPa s, from 2 to 4 ps.

In the runs of the melt the potential warned, for 22% of the configurations, that its answers are less reliable.

## Ion migration in Ce2CuSi3S9F, polymorph F1

Barriers to a vacancy's hops by the climbing-image nudged elastic band, and its diffusion by molecular dynamics, in a learned interatomic potential that is given the cell's charge. It asks whether any ion moves easily enough to conduct. Only single vacancies are followed. Interstitials, the cost of making a vacancy, its trapping by dopants, grain boundaries and electronic conduction are left out, and the nuclei are classical. Runs with vacancies were made only for Cu, which needn't be the most mobile ion. No barrier was checked in DFT.

Polymorph F1 has several orderings. Only F1-1 was run, and it stands for orderings that have 100% of the weight at 300 K. No run is long enough for the orderings to come to equilibrium, so each keeps the one that it began with unless atoms are seen to move.

### The cell

The hops below are between the numbered atoms of the cell as the potential relaxed it.

Relaxed again in the learned potential, the cell has 32 atoms, with a = 7.057, b = 9.590 and c = 10.921 Å, α = 90.0°, β = 90.0° and γ = 107.7°. Its volume is 22.001 Å³ per atom, 1.1% less than in r²SCAN+rVV10. This is the smallest cell with its shortest edges, and all directions below refer to it.

(This table is printed above, under “Molecular dynamics of Ce2CuSi3S9F, polymorph F1”.)

### Hops of a Cu vacancy

Taking out one Cu ion leaves a cell of charge -1, by the nominal charges, and that was given to the potential. The box was 2×2×1 cells, with 128 sites and a width of 10.9 Å. All energies are differences at one charge. In P2_1 the cell's 2 Cu sites are of 1 kind, with 1 distinct hop of up to 6.5 Å. All were calculated. A longer hop, or a way through another element's sites, can be easier, so the barriers below are upper bounds in that respect.

For each hop both ends were relaxed, and a band of seven images between them was relaxed with its highest image climbing to the saddle, until no nudged force was over 0.03 eV/Å. Each band follows, with the moving ion's fractional coordinates. Energies are measured from the lowest point of all the bands, which is the vacancy's lowest form and can lie between two sites. A band can settle on a ridge or fail to converge, so those that failed, and those within 0.25 eV of the highest crossing, were tried twice more from other starts. The lowest is kept.

Hop 1 takes the ion from the site of atom 28 in cell [0 1 −1] to that of atom 27. At the highest image its neighbours are S at 2.15, S at 2.19, Si at 2.94, S at 3.02, S at 3.05, F at 3.21 Å. The tries that converged had saddles at 0.611, 0.610 and 0.609 eV.

| Path (Å) | x | y | z | Energy (eV) |
| --- | --- | --- | --- | --- |
| 0.00 | 0.626 | 1.044 | -0.087 | 0.000 |
| 0.94 | 0.586 | 1.017 | -0.030 | 0.265 |
| 1.88 | 0.556 | 0.976 | 0.046 | 0.243 |
| 2.82 | 0.558 | 0.965 | 0.112 | 0.095 |
| 3.77 | 0.573 | 0.994 | 0.182 | 0.243 |
| 4.71 | 0.579 | 1.030 | 0.250 | 0.337 |
| 5.64 | 0.514 | 1.017 | 0.312 | 0.609 |
| 6.65 | 0.427 | 0.986 | 0.378 | 0.238 |
| 7.66 | 0.374 | 0.955 | 0.414 | 0.002 |

A hop's forward barrier is its saddle less its start, and its backward one the saddle less its end. The last column is the furthest that any other atom ends from where it began, which is large when the hop rearranges its surroundings.

| Hop | Length (Å) | Start (eV) | Saddle (eV) | End (eV) | Forward (eV) | Back (eV) | Steps | Others move (Å) |
| --- | --- | --- | --- | --- | --- | --- | --- | --- |
| 1 | 5.74 | 0.000 | 0.609 | 0.002 | 0.609 | 0.607 | 90 | 0.25 |

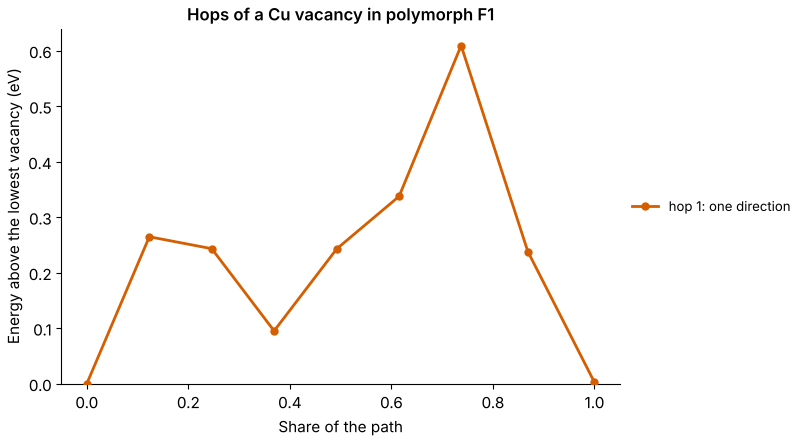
The energy along 1 hop of a Cu vacancy in polymorph F1, with a point for each image of the band.

The ends also give a vacancy's energy on each kind of site. Where the lowest and highest differ, the vacancy can relax in more than one way.

| Atoms | Lowest end (eV) | Highest end (eV) |
| --- | --- | --- |
| 27 and 28 | 0.000 | 0.002 |

An easy hop may only rattle a vacancy between two sites. So the hops and their copies under the symmetry were added in order of their saddles, until they joined a site to its own image in another cell. That saddle, measured from the lowest vacancy, is the barrier to crossing the crystal.

| Crosses | Barrier (eV) | Set by hop |
| --- | --- | --- |
| along [0 0 1] | 0.609 | 1 |

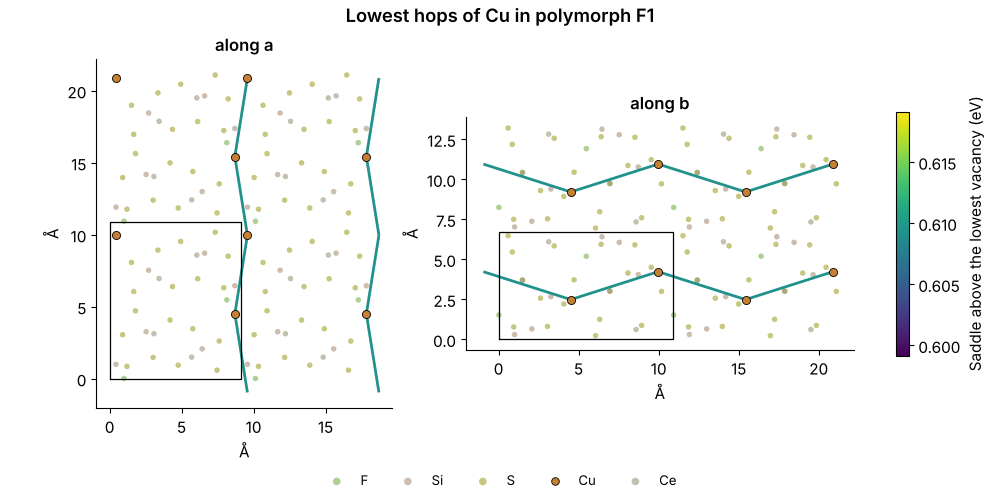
The Cu sites of polymorph F1 (outlined) and the hops between them whose saddles lie at most 0.61 eV above the lowest vacancy, drawn as straight lines and coloured by that height. They cross the crystal along [0 0 1]. The black outline is the smallest cell (a, b, c = 7.06, 9.59, 10.92 Å; α, β, γ = 90°, 90°, 108°), whose axes needn't be the conventional cell's. Hops that overlap in projection may lie at different depths.

A vacancy's strain and charge reach its images, so the limiting hop was found again in 3×2×2 cells (384 sites, 18.3 Å wide). The largest of the changes in a hop's forward barrier, its backward barrier and its saddle's height above the band's lowest point is taken as the error, or 0.01 eV if it's less.

| Hop | The band's energies in the larger box (eV) | Forward and back there (eV) | In the first box (eV) |
| --- | --- | --- | --- |
| 1 | 0.000, 0.235, 0.294, 0.061, 0.184, 0.287, 0.572, 0.229, -0.005 | 0.572, 0.577 | 0.609, 0.607 |

A Cu vacancy crosses the crystal along [0 0 1] over 0.61 ± 0.04 eV. The error is the change in the limiting hop's own barrier in a larger box,
  though a way in more directions may need an earlier row's hop too, and share its error. It leaves out any change in that hop's height above the lowest vacancy, and the potential's own error. No chain of the hops tried crosses it in another direction.

With no vacancies put in, the molecular dynamics of the perfect crystal resolved a D for Cu at 1550 K. At 1550 K it was 2.3 × 10⁻⁵ cm²/s, with 14 of 16 atoms beyond 2 Å and 9 beyond 6 Å. Of the other atoms 6% went beyond 2 Å.

A check of the limiting hop in r²SCAN+rVV10 was tried, and did not finish.

### Hops of an F vacancy

Taking out one F ion leaves a cell of charge +1, by the nominal charges, and that was given to the potential. The box was 2×2×1 cells, with 128 sites and a width of 10.9 Å. All energies are differences at one charge. In P2_1 the cell's 2 F sites are of 1 kind, with 1 distinct hop of up to 6.5 Å. All were calculated. A longer hop, or a way through another element's sites, can be easier, so the barriers below are upper bounds in that respect.

For each hop both ends were relaxed, and a band of seven images between them was relaxed with its highest image climbing to the saddle, until no nudged force was over 0.03 eV/Å. Each band follows, with the moving ion's fractional coordinates. Energies are measured from the lowest point of all the bands, which is the vacancy's lowest form and can lie between two sites. A band can settle on a ridge or fail to converge, so those that failed, and those within 0.25 eV of the highest crossing, were tried twice more from other starts. The lowest is kept.

Hop 1 takes the ion from the site of atom 2 in cell [1 1 0] to that of atom 1. At the highest image its neighbours are Si at 1.55, S at 2.58, S at 2.72, Si at 2.82, S at 3.08, Cu at 3.11 Å. The tries that converged had saddles at 3.317 and 3.369 eV.

| Path (Å) | x | y | z | Energy (eV) |
| --- | --- | --- | --- | --- |
| 0.00 | 1.228 | 1.104 | 0.006 | 0.000 |
| 2.42 | 1.236 | 1.043 | 0.100 | 1.186 |
| 4.84 | 1.019 | 0.938 | 0.191 | 3.317 |
| 6.55 | 0.845 | 0.897 | 0.231 | 1.971 |
| 8.26 | 0.770 | 0.894 | 0.228 | 0.526 |
| 9.96 | 0.769 | 0.896 | 0.285 | 0.656 |
| 11.66 | 0.801 | 0.911 | 0.349 | 1.698 |
| 13.36 | 0.808 | 0.899 | 0.469 | 0.482 |
| 15.06 | 0.774 | 0.894 | 0.505 | 0.005 |

A hop's forward barrier is its saddle less its start, and its backward one the saddle less its end. The last column is the furthest that any other atom ends from where it began, which is large when the hop rearranges its surroundings.

| Hop | Length (Å) | Start (eV) | Saddle (eV) | End (eV) | Forward (eV) | Back (eV) | Steps | Others move (Å) |
| --- | --- | --- | --- | --- | --- | --- | --- | --- |
| 1 | 6.35 | 0.000 | 3.317 | 0.005 | 3.317 | 3.312 | 220 | 0.48 |

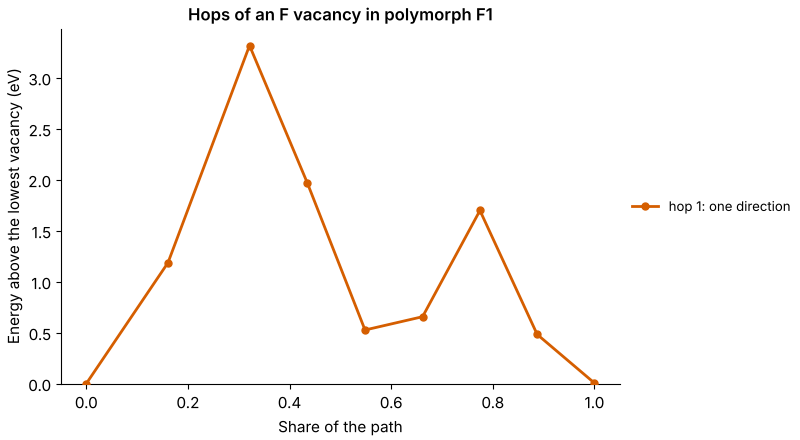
The energy along 1 hop of an F vacancy in polymorph F1, with a point for each image of the band.

The ends also give a vacancy's energy on each kind of site. Where the lowest and highest differ, the vacancy can relax in more than one way.

| Atoms | Lowest end (eV) | Highest end (eV) |
| --- | --- | --- |
| 1 and 2 | 0.000 | 0.005 |

An easy hop may only rattle a vacancy between two sites. So the hops and their copies under the symmetry were added in order of their saddles, until they joined a site to its own image in another cell. That saddle, measured from the lowest vacancy, is the barrier to crossing the crystal.

| Crosses | Barrier (eV) | Set by hop |
| --- | --- | --- |
| along [0 0 1] | 3.317 | 1 |

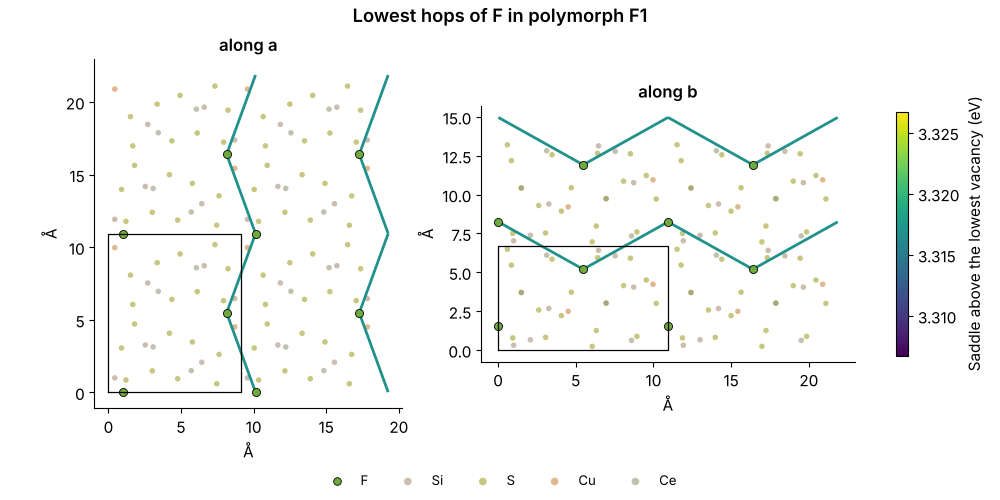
The F sites of polymorph F1 (outlined) and the hops between them whose saddles lie at most 3.32 eV above the lowest vacancy, drawn as straight lines and coloured by that height. They cross the crystal along [0 0 1]. The black outline is the smallest cell (a, b, c = 7.06, 9.59, 10.92 Å; α, β, γ = 90°, 90°, 108°), whose axes needn't be the conventional cell's. Hops that overlap in projection may lie at different depths.

A vacancy's strain and charge reach its images, so the limiting hop was found again in 3×2×2 cells (384 sites, 18.3 Å wide). The largest of the changes in a hop's forward barrier, its backward barrier and its saddle's height above the band's lowest point is taken as the error, or 0.01 eV if it's less.

| Hop | The band's energies in the larger box (eV) | Forward and back there (eV) | In the first box (eV) |
| --- | --- | --- | --- |
| 1 | 0.000, 1.329, 3.114, 2.164, 0.506, 0.522, 2.406, 0.416, 0.000 | 3.114, 3.114 | 3.317, 3.312 |

An F vacancy crosses the crystal along [0 0 1] over 3.32 ± 0.20 eV. The error is the change in the limiting hop's own barrier in a larger box,
  though a way in more directions may need an earlier row's hop too, and share its error. It leaves out any change in that hop's height above the lowest vacancy, and the potential's own error. No chain of the hops tried crosses it in another direction.

With no vacancies put in, no diffusion of F through the framework was resolved in 40 ps at up to 1550 K.

### Hops of a Ce vacancy

Taking out one Ce ion leaves a cell of charge -3, by the nominal charges, and that was given to the potential. The box was 2×2×1 cells, with 128 sites and a width of 10.9 Å. All energies are differences at one charge. In P2_1 the cell's 4 Ce sites are of 2 kinds, with 6 distinct hops of up to 6.5 Å. All were calculated. A longer hop, or a way through another element's sites, can be easier, so the barriers below are upper bounds in that respect.

For each hop both ends were relaxed, and a band of seven images between them was relaxed with its highest image climbing to the saddle, until no nudged force was over 0.03 eV/Å. Each band follows, with the moving ion's fractional coordinates. Energies are measured from the lowest point of all the bands, which is the vacancy's lowest form and can lie between two sites. A band can settle on a ridge or fail to converge, so those that failed, and those within 0.25 eV of the highest crossing, were tried twice more from other starts. The lowest is kept.

Hop 1 takes the ion from the site of atom 31 in cell [0 0 0] to that of atom 29. At the highest image its neighbours are S at 2.66, S at 2.74, S at 2.79, S at 2.90, Si at 3.08, S at 3.16 Å. The tries that converged had saddles at 2.007, 2.006 and 2.003 eV.

| Path (Å) | x | y | z | Energy (eV) |
| --- | --- | --- | --- | --- |
| 0.00 | 0.554 | 0.623 | 0.137 | 0.000 |
| 0.96 | 0.568 | 0.621 | 0.139 | 0.105 |
| 1.92 | 0.604 | 0.614 | 0.142 | 0.509 |
| 2.91 | 0.681 | 0.580 | 0.141 | 1.576 |
| 3.90 | 0.747 | 0.516 | 0.136 | 2.003 |
| 5.01 | 0.770 | 0.431 | 0.161 | 1.634 |
| 6.11 | 0.818 | 0.392 | 0.217 | 1.120 |
| 7.20 | 0.879 | 0.372 | 0.267 | 0.387 |
| 8.31 | 0.906 | 0.362 | 0.296 | 0.199 |

Hop 2 takes the ion from the site of atom 32 in cell [1 0 0] to that of atom 30. At the highest image its neighbours are S at 2.68, S at 2.81, S at 2.81, S at 2.99, S at 3.01, Si at 3.03 Å. The tries that converged had saddles at 2.092, 2.098 and 2.094 eV.

| Path (Å) | x | y | z | Energy (eV) |
| --- | --- | --- | --- | --- |
| 0.00 | 1.087 | 0.656 | 0.775 | 0.199 |
| 1.05 | 1.072 | 0.649 | 0.764 | 0.362 |
| 2.09 | 1.009 | 0.625 | 0.747 | 1.147 |
| 3.14 | 0.891 | 0.599 | 0.714 | 2.040 |
| 4.17 | 0.801 | 0.582 | 0.664 | 2.092 |
| 5.50 | 0.681 | 0.498 | 0.618 | 1.660 |
| 6.83 | 0.561 | 0.430 | 0.623 | 0.724 |
| 8.17 | 0.478 | 0.390 | 0.642 | 0.086 |
| 9.51 | 0.469 | 0.385 | 0.642 | 0.000 |

Hop 3 takes the ion from the site of atom 30 in cell [0 0 0] to that of atom 29. At the highest image its neighbours are S at 2.66, S at 2.67, S at 2.74, S at 2.93, Si at 3.00, S at 3.30 Å. The tries that converged had saddles at 2.437, 2.443 and 2.437 eV.

| Path (Å) | x | y | z | Energy (eV) |
| --- | --- | --- | --- | --- |
| 0.00 | 0.459 | 0.376 | 0.628 | 0.000 |
| 0.96 | 0.494 | 0.384 | 0.603 | 0.180 |
| 1.93 | 0.566 | 0.411 | 0.562 | 0.687 |
| 2.91 | 0.635 | 0.455 | 0.510 | 1.198 |
| 3.90 | 0.679 | 0.477 | 0.464 | 1.833 |
| 4.88 | 0.749 | 0.456 | 0.410 | 2.437 |
| 6.01 | 0.854 | 0.425 | 0.361 | 1.373 |
| 7.14 | 0.899 | 0.380 | 0.328 | 0.442 |
| 8.27 | 0.909 | 0.347 | 0.304 | 0.199 |

Hop 5 takes the ion from the site of atom 31 in cell [0 0 1] to that of atom 30. At the highest image its neighbours are F at 2.64, S at 2.71, S at 2.71, S at 2.74, S at 2.84, S at 3.12 Å. The tries that converged had saddles at 2.226, 2.222 and 2.225 eV.

| Path (Å) | x | y | z | Energy (eV) |
| --- | --- | --- | --- | --- |
| 0.00 | 0.546 | 0.621 | 1.133 | 0.199 |
| 1.43 | 0.475 | 0.580 | 1.098 | 0.749 |
| 2.86 | 0.373 | 0.478 | 1.027 | 1.843 |
| 4.30 | 0.372 | 0.426 | 0.966 | 2.222 |
| 5.77 | 0.397 | 0.362 | 0.907 | 1.815 |
| 7.25 | 0.400 | 0.335 | 0.878 | 1.531 |
| 8.71 | 0.421 | 0.346 | 0.786 | 1.615 |
| 10.17 | 0.444 | 0.363 | 0.684 | 0.654 |
| 11.63 | 0.454 | 0.379 | 0.633 | 0.199 |

A hop's forward barrier is its saddle less its start, and its backward one the saddle less its end. The last column is the furthest that any other atom ends from where it began, which is large when the hop rearranges its surroundings.

| Hop | Length (Å) | Start (eV) | Saddle (eV) | End (eV) | Forward (eV) | Back (eV) | Steps | Others move (Å) |
| --- | --- | --- | --- | --- | --- | --- | --- | --- |
| 1 | 4.57 | 0.000 | 2.003 | 0.199 | 2.003 | 1.804 | 163 | 0.70 |
| 2 | 4.81 | 0.199 | 2.092 | 0.000 | 1.894 | 2.092 | 143 | 0.74 |
| 3 | 5.10 | 0.000 | 2.437 | 0.199 | 2.436 | 2.238 | 126 | 0.55 |
| 4 | 5.35 | did not converge |  |  |  |  |  |  |
| 5 | 5.91 | 0.199 | 2.222 | 0.199 | 2.023 | 2.023 | 262 | 0.65 |
| 6 | 6.23 | did not converge |  |  |  |  |  |  |

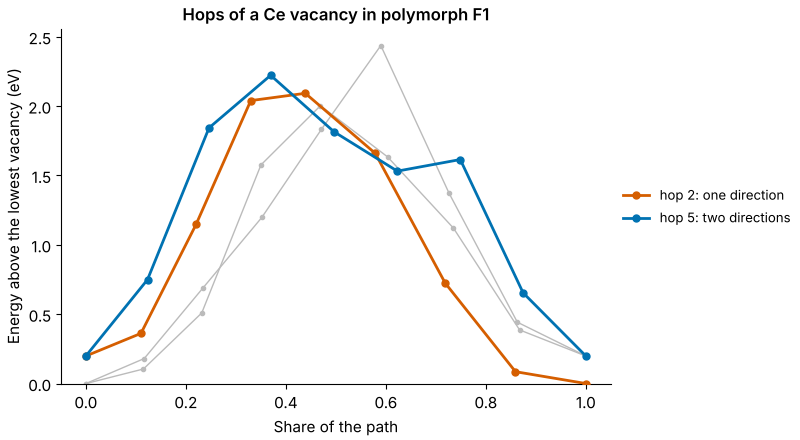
The energy along 4 hops of a Ce vacancy in polymorph F1, with a point for each image of the band. The coloured ones are those that first open a way across the crystal.

The ends also give a vacancy's energy on each kind of site. Where the lowest and highest differ, the vacancy can relax in more than one way.

| Atoms | Lowest end (eV) | Highest end (eV) |
| --- | --- | --- |
| 29 and 32 | 0.000 | 0.000 |
| 30 and 31 | 0.199 | 0.199 |

An easy hop may only rattle a vacancy between two sites. So the hops and their copies under the symmetry were added in order of their saddles, until they joined a site to its own image in another cell. That saddle, measured from the lowest vacancy, is the barrier to crossing the crystal.

| Crosses | Barrier (eV) | Set by hop |
| --- | --- | --- |
| along [1 0 0] | 2.092 | 2 |
| within the (0 1 0) planes | 2.222 | 5 |

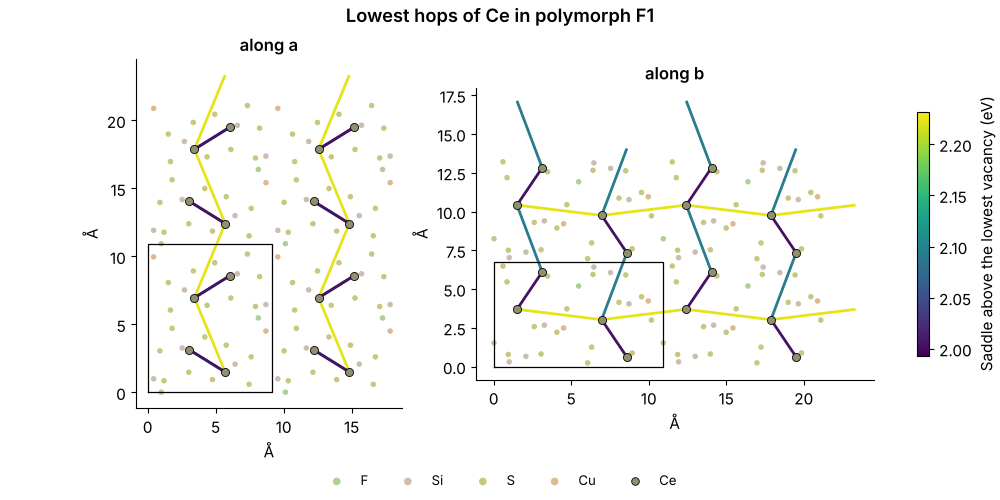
The Ce sites of polymorph F1 (outlined) and the hops between them whose saddles lie at most 2.22 eV above the lowest vacancy, drawn as straight lines and coloured by that height. They cross the crystal within the (0 1 0) planes. The black outline is the smallest cell (a, b, c = 7.06, 9.59, 10.92 Å; α, β, γ = 90°, 90°, 108°), whose axes needn't be the conventional cell's. Hops that overlap in projection may lie at different depths.

A vacancy's strain and charge reach its images, so the limiting hops were found again in 3×2×2 cells (384 sites, 18.3 Å wide). The largest of the changes in a hop's forward barrier, its backward barrier and its saddle's height above the band's lowest point is taken as the error, or 0.01 eV if it's less.

| Hop | The band's energies in the larger box (eV) | Forward and back there (eV) | In the first box (eV) |
| --- | --- | --- | --- |
| 2 | 0.000, 0.059, 0.446, 1.418, 1.846, 1.706, 0.816, 0.086, -0.129 | 1.846, 1.975 | 1.894, 2.092 |
| 5 | 0.000, 0.339, 1.577, 1.653, 1.578, 1.058, 1.041, 0.364, 0.000 | 1.653, 1.653 | 2.023, 2.023 |

A Ce vacancy crosses the crystal along [1 0 0] over 2.09 ± 0.12 eV and within the (0 1 0) planes over 2.22 ± 0.37 eV. The error is the change in the limiting hop's own barrier in a larger box,
  though a way in more directions may need an earlier row's hop too, and share its error. It leaves out any change in that hop's height above the lowest vacancy, and the potential's own error. No chain of the hops tried crosses it in the third direction. Of the 6 bands, 2 did not converge and are left out, so an easier way may exist.

With no vacancies put in, no diffusion of Ce through the framework was resolved in 40 ps at up to 1550 K.

### Hops of an S vacancy

Taking out one S ion leaves a cell of charge +2, by the nominal charges, and that was given to the potential. The box was 2×2×1 cells, with 128 sites and a width of 10.9 Å. All energies are differences at one charge. In P2_1 the cell's 18 S sites are of 9 kinds, with 125 distinct hops of up to 6.5 Å. The shortest, and any others needed to join the sites, were calculated, 42 in all. A longer hop, or a way through another element's sites, can be easier, so the barriers below are upper bounds in that respect.

For each hop both ends were relaxed, and a band of seven images between them was relaxed with its highest image climbing to the saddle, until no nudged force was over 0.03 eV/Å. Each band follows, with the moving ion's fractional coordinates. Energies are measured from the lowest point of all the bands, which is the vacancy's lowest form and can lie between two sites. A band can settle on a ridge or fail to converge, so those that failed, and those within 0.25 eV of the highest crossing, were tried twice more from other starts. The lowest is kept.

Hop 1 takes the ion from the site of atom 25 in cell [0 0 0] to that of atom 23. At the highest image its neighbours are Si at 2.20, Cu at 2.27, Si at 2.80, Ce at 3.05, F at 3.18, F at 3.19 Å.

| Path (Å) | x | y | z | Energy (eV) |
| --- | --- | --- | --- | --- |
| 0.00 | 0.768 | 0.136 | 0.109 | 1.557 |
| 1.80 | 0.752 | 0.141 | 0.122 | 1.343 |
| 3.61 | 0.739 | 0.153 | 0.118 | 1.751 |
| 5.42 | 0.676 | 0.162 | 0.128 | 1.395 |
| 7.22 | 0.655 | 0.221 | 0.148 | 1.977 |
| 8.45 | 0.619 | 0.273 | 0.146 | 1.347 |
| 9.68 | 0.602 | 0.304 | 0.151 | 1.083 |
| 10.91 | 0.593 | 0.319 | 0.151 | 0.995 |
| 12.16 | 0.597 | 0.319 | 0.149 | 1.365 |

Hop 2 takes the ion from the site of atom 25 in cell [−1 0 0] to that of atom 12. At the highest image its neighbours are Si at 2.00, Ce at 3.03, F at 3.16, Cu at 3.33, S at 3.51, S at 3.62 Å.

| Path (Å) | x | y | z | Energy (eV) |
| --- | --- | --- | --- | --- |
| 0.00 | -0.138 | 0.120 | 0.113 | 1.762 |
| 0.60 | -0.136 | 0.100 | 0.151 | 1.912 |
| 1.20 | -0.099 | 0.096 | 0.190 | 2.075 |
| 1.75 | -0.043 | 0.102 | 0.215 | 2.033 |
| 2.31 | 0.013 | 0.120 | 0.229 | 1.514 |
| 2.87 | 0.058 | 0.130 | 0.239 | 0.978 |
| 3.44 | 0.068 | 0.130 | 0.247 | 1.050 |
| 4.00 | 0.076 | 0.128 | 0.252 | 1.352 |
| 4.56 | 0.084 | 0.127 | 0.257 | 1.366 |

Hop 3 takes the ion from the site of atom 12 in cell [0 0 0] to that of atom 11. At the highest image its neighbours are Si at 2.14, F at 2.92, Ce at 2.93, Si at 2.94, Cu at 3.06, S at 3.40 Å.

| Path (Å) | x | y | z | Energy (eV) |
| --- | --- | --- | --- | --- |
| 0.00 | 0.105 | 0.098 | 0.287 | 2.389 |
| 1.51 | 0.103 | 0.102 | 0.293 | 1.878 |
| 3.02 | 0.072 | 0.117 | 0.360 | 3.660 |
| 3.85 | 0.052 | 0.118 | 0.399 | 3.272 |
| 4.68 | 0.062 | 0.153 | 0.453 | 3.005 |
| 5.53 | 0.055 | 0.173 | 0.505 | 2.831 |
| 6.37 | 0.037 | 0.186 | 0.544 | 1.942 |
| 7.22 | 0.040 | 0.191 | 0.552 | 1.784 |
| 8.07 | 0.037 | 0.189 | 0.553 | 1.762 |

Hop 4 takes the ion from the site of atom 21 in cell [0 0 1] to that of atom 18. At the highest image its neighbours are Ce at 2.87, Ce at 2.93, Si at 3.09, Ce at 3.22, S at 3.54, Si at 3.55 Å. The tries that converged had saddles at 2.594 and 2.594 eV.

| Path (Å) | x | y | z | Energy (eV) |
| --- | --- | --- | --- | --- |
| 0.00 | 0.123 | 0.529 | 1.065 | 0.807 |
| 1.17 | 0.117 | 0.523 | 1.061 | 0.843 |
| 2.33 | 0.107 | 0.522 | 1.045 | 1.161 |
| 3.50 | 0.092 | 0.470 | 0.989 | 2.594 |
| 4.60 | 0.052 | 0.433 | 0.940 | 1.787 |
| 5.69 | 0.064 | 0.424 | 0.909 | 1.691 |
| 6.78 | 0.091 | 0.410 | 0.876 | 1.504 |
| 7.87 | 0.123 | 0.392 | 0.840 | 1.082 |
| 8.95 | 0.126 | 0.380 | 0.821 | 0.944 |

Hop 6 takes the ion from the site of atom 19 in cell [0 0 0] to that of atom 10. At the highest image its neighbours are Si at 2.03, Ce at 3.00, Ce at 3.26, S at 3.41, F at 3.42, S at 3.45 Å. The tries that converged had saddles at 2.388, 2.388 and 2.387 eV.

| Path (Å) | x | y | z | Energy (eV) |
| --- | --- | --- | --- | --- |
| 0.00 | 0.864 | 0.656 | 0.310 | 2.387 |
| 0.90 | 0.866 | 0.664 | 0.306 | 1.697 |
| 1.80 | 0.868 | 0.665 | 0.304 | 0.806 |
| 2.72 | 0.865 | 0.680 | 0.297 | 0.718 |
| 3.63 | 0.864 | 0.738 | 0.267 | 0.790 |
| 4.55 | 0.875 | 0.784 | 0.207 | 1.021 |
| 5.48 | 0.886 | 0.803 | 0.188 | 1.162 |
| 6.41 | 0.893 | 0.799 | 0.178 | 0.860 |
| 7.33 | 0.910 | 0.803 | 0.145 | 0.807 |

Hop 7 takes the ion from the site of atom 16 in cell [0 0 0] to that of atom 12. At the highest image its neighbours are Si at 1.97, Cu at 2.76, S at 3.15, S at 3.35, S at 3.42, Si at 3.44 Å.

| Path (Å) | x | y | z | Energy (eV) |
| --- | --- | --- | --- | --- |
| 0.00 | 0.528 | 0.190 | 0.432 | 1.762 |
| 0.52 | 0.510 | 0.184 | 0.429 | 1.793 |
| 1.04 | 0.466 | 0.168 | 0.422 | 1.963 |
| 1.54 | 0.406 | 0.148 | 0.411 | 2.299 |
| 2.03 | 0.346 | 0.128 | 0.391 | 2.642 |
| 2.52 | 0.290 | 0.112 | 0.367 | 2.783 |
| 3.31 | 0.233 | 0.098 | 0.325 | 2.455 |
| 4.10 | 0.186 | 0.093 | 0.296 | 1.411 |
| 4.90 | 0.149 | 0.101 | 0.288 | 1.303 |

Hop 8 takes the ion from the site of atom 14 in cell [0 0 1] to that of atom 13. At the highest image its neighbours are Si at 2.19, Ce at 2.87, Si at 3.15, S at 3.22, S at 3.24, Cu at 3.25 Å.

| Path (Å) | x | y | z | Energy (eV) |
| --- | --- | --- | --- | --- |
| 0.00 | 0.395 | 0.838 | 1.237 | 1.296 |
| 1.15 | 0.391 | 0.836 | 1.254 | 1.700 |
| 2.30 | 0.388 | 0.834 | 1.254 | 1.706 |
| 3.45 | 0.407 | 0.848 | 1.190 | 1.885 |
| 4.58 | 0.413 | 0.843 | 1.114 | 2.398 |
| 5.72 | 0.407 | 0.818 | 1.034 | 2.737 |
| 6.73 | 0.437 | 0.808 | 0.971 | 1.896 |
| 7.75 | 0.438 | 0.808 | 0.947 | 1.278 |
| 8.77 | 0.437 | 0.797 | 0.937 | 1.148 |

Hop 9 takes the ion from the site of atom 22 in cell [−1 0 0] to that of atom 18. At the highest image its neighbours are Si at 2.02, Ce at 2.86, S at 3.06, S at 3.07, Ce at 3.17, S at 3.57 Å. The tries that converged had saddles at 1.269, 1.269 and 1.269 eV.

| Path (Å) | x | y | z | Energy (eV) |
| --- | --- | --- | --- | --- |
| 0.00 | -0.101 | 0.485 | 0.606 | 0.808 |
| 0.79 | -0.087 | 0.478 | 0.614 | 0.863 |
| 1.58 | -0.028 | 0.471 | 0.633 | 1.147 |
| 2.39 | 0.045 | 0.458 | 0.666 | 1.269 |
| 2.86 | 0.060 | 0.446 | 0.694 | 1.240 |
| 3.34 | 0.074 | 0.432 | 0.725 | 1.134 |
| 3.82 | 0.091 | 0.418 | 0.757 | 1.026 |
| 4.29 | 0.106 | 0.405 | 0.783 | 0.958 |
| 4.77 | 0.116 | 0.397 | 0.799 | 0.943 |

Hop 10 takes the ion from the site of atom 20 in cell [0 0 0] to that of atom 13. At the highest image its neighbours are Si at 2.10, Cu at 2.36, Ce at 2.96, Ce at 3.05, S at 3.35, S at 3.37 Å. The tries that converged had saddles at 1.890, 1.890 and 1.890 eV.

| Path (Å) | x | y | z | Energy (eV) |
| --- | --- | --- | --- | --- |
| 0.00 | 0.641 | 0.543 | 0.896 | 1.297 |
| 0.75 | 0.597 | 0.556 | 0.901 | 1.389 |
| 1.49 | 0.529 | 0.584 | 0.907 | 1.557 |
| 2.23 | 0.485 | 0.635 | 0.915 | 1.561 |
| 2.98 | 0.466 | 0.693 | 0.925 | 1.527 |
| 3.73 | 0.457 | 0.758 | 0.934 | 1.429 |
| 4.49 | 0.455 | 0.807 | 0.939 | 1.413 |
| 5.26 | 0.458 | 0.803 | 0.941 | 1.484 |
| 6.05 | 0.467 | 0.791 | 0.939 | 1.890 |

Hop 11 takes the ion from the site of atom 21 in cell [0 0 1] to that of atom 13. At the highest image its neighbours are Si at 2.16, Ce at 2.90, Si at 2.90, Ce at 2.96, S at 3.25, S at 3.33 Å. The tries that converged had saddles at 1.666, 1.665 and 1.664 eV.

| Path (Å) | x | y | z | Energy (eV) |
| --- | --- | --- | --- | --- |
| 0.00 | 0.155 | 0.544 | 1.063 | 1.297 |
| 0.72 | 0.178 | 0.562 | 1.043 | 1.373 |
| 1.43 | 0.216 | 0.595 | 1.018 | 1.471 |
| 2.15 | 0.258 | 0.634 | 0.996 | 1.580 |
| 2.88 | 0.298 | 0.667 | 0.975 | 1.664 |
| 4.04 | 0.375 | 0.732 | 0.942 | 1.356 |
| 5.18 | 0.404 | 0.762 | 0.935 | 0.973 |
| 6.30 | 0.425 | 0.779 | 0.933 | 0.998 |
| 7.38 | 0.424 | 0.782 | 0.930 | 0.942 |

Hop 12 takes the ion from the site of atom 22 in cell [0 0 0] to that of atom 15. At the highest image its neighbours are Si at 2.04, Ce at 2.86, Ce at 2.99, S at 3.07, S at 3.38, S at 3.40 Å. The tries that converged had saddles at 1.594, 1.595 and 1.594 eV.

| Path (Å) | x | y | z | Energy (eV) |
| --- | --- | --- | --- | --- |
| 0.00 | 0.875 | 0.484 | 0.600 | 1.149 |
| 1.07 | 0.855 | 0.445 | 0.642 | 1.340 |
| 2.14 | 0.816 | 0.388 | 0.694 | 1.594 |
| 3.34 | 0.746 | 0.321 | 0.750 | 1.515 |
| 4.55 | 0.645 | 0.229 | 0.754 | 1.261 |
| 5.75 | 0.607 | 0.176 | 0.747 | 0.948 |
| 6.96 | 0.610 | 0.168 | 0.743 | 1.112 |
| 8.15 | 0.606 | 0.162 | 0.742 | 1.060 |
| 9.33 | 0.590 | 0.164 | 0.729 | 0.943 |

Hop 13 takes the ion from the site of atom 23 in cell [0 0 0] to that of atom 17. At the highest image its neighbours are Si at 2.06, Ce at 2.83, Ce at 3.02, F at 3.07, S at 3.11, S at 3.46 Å. The tries that converged had saddles at 1.889, 1.889 and 1.890 eV.

| Path (Å) | x | y | z | Energy (eV) |
| --- | --- | --- | --- | --- |
| 0.00 | 0.547 | 0.344 | 0.145 | 1.889 |
| 1.04 | 0.546 | 0.342 | 0.151 | 1.464 |
| 2.08 | 0.536 | 0.349 | 0.165 | 1.423 |
| 3.12 | 0.482 | 0.363 | 0.207 | 1.669 |
| 4.17 | 0.371 | 0.378 | 0.237 | 1.662 |
| 5.24 | 0.346 | 0.420 | 0.310 | 1.410 |
| 6.32 | 0.340 | 0.443 | 0.350 | 1.346 |
| 7.40 | 0.346 | 0.452 | 0.356 | 1.563 |
| 8.48 | 0.340 | 0.458 | 0.365 | 1.558 |

Hop 15 takes the ion from the site of atom 24 in cell [0 0 0] to that of atom 17. At the highest image its neighbours are Ce at 2.49, Si at 3.42, F at 3.43, S at 3.52, S at 3.59, S at 3.62 Å.

| Path (Å) | x | y | z | Energy (eV) |
| --- | --- | --- | --- | --- |
| 0.00 | 0.445 | 0.654 | 0.630 | 1.889 |
| 0.82 | 0.445 | 0.653 | 0.631 | 1.480 |
| 1.64 | 0.441 | 0.643 | 0.621 | 1.488 |
| 2.46 | 0.417 | 0.606 | 0.568 | 2.885 |
| 3.31 | 0.380 | 0.557 | 0.514 | 4.441 |
| 4.16 | 0.362 | 0.512 | 0.462 | 3.934 |
| 5.03 | 0.348 | 0.469 | 0.410 | 1.896 |
| 5.90 | 0.337 | 0.466 | 0.387 | 1.642 |
| 6.78 | 0.329 | 0.463 | 0.373 | 1.557 |

Hop 16 takes the ion from the site of atom 17 in cell [0 0 0] to that of atom 12. At the highest image its neighbours are Si at 1.99, Ce at 2.73, S at 3.04, S at 3.35, S at 3.57, S at 3.61 Å.

| Path (Å) | x | y | z | Energy (eV) |
| --- | --- | --- | --- | --- |
| 0.00 | 0.335 | 0.478 | 0.389 | 1.762 |
| 0.72 | 0.323 | 0.452 | 0.388 | 1.870 |
| 1.46 | 0.286 | 0.402 | 0.387 | 2.328 |
| 2.19 | 0.231 | 0.340 | 0.377 | 2.984 |
| 2.93 | 0.173 | 0.273 | 0.354 | 3.280 |
| 4.14 | 0.114 | 0.183 | 0.310 | 2.932 |
| 5.35 | 0.107 | 0.122 | 0.278 | 1.723 |
| 6.57 | 0.103 | 0.093 | 0.279 | 1.413 |
| 7.80 | 0.106 | 0.091 | 0.278 | 1.889 |

Hop 17 takes the ion from the site of atom 24 in cell [0 0 0] to that of atom 13. At the highest image its neighbours are Si at 1.98, Ce at 2.80, S at 3.04, F at 3.11, S at 3.39, S at 3.42 Å. The tries that converged had saddles at 1.968, 1.968 and 1.969 eV.

| Path (Å) | x | y | z | Energy (eV) |
| --- | --- | --- | --- | --- |
| 0.00 | 0.435 | 0.660 | 0.635 | 1.306 |
| 0.84 | 0.437 | 0.688 | 0.658 | 1.414 |
| 1.68 | 0.433 | 0.743 | 0.694 | 1.803 |
| 2.52 | 0.426 | 0.801 | 0.737 | 1.968 |
| 3.54 | 0.418 | 0.842 | 0.810 | 1.809 |
| 4.57 | 0.424 | 0.850 | 0.884 | 1.495 |
| 5.62 | 0.447 | 0.835 | 0.930 | 1.327 |
| 6.69 | 0.440 | 0.819 | 0.934 | 1.613 |
| 7.75 | 0.445 | 0.813 | 0.935 | 1.560 |

Hop 18 takes the ion from the site of atom 26 in cell [0 −1 0] to that of atom 11. At the highest image its neighbours are Si at 2.06, Cu at 2.21, Ce at 3.00, S at 3.11, F at 3.15, S at 3.18 Å.

| Path (Å) | x | y | z | Energy (eV) |
| --- | --- | --- | --- | --- |
| 0.00 | 0.194 | -0.117 | 0.589 | 2.389 |
| 1.29 | 0.157 | -0.133 | 0.581 | 1.165 |
| 2.56 | 0.180 | -0.096 | 0.584 | 1.367 |
| 3.85 | 0.244 | -0.043 | 0.587 | 1.698 |
| 5.15 | 0.211 | 0.054 | 0.581 | 1.635 |
| 6.46 | 0.160 | 0.101 | 0.573 | 0.893 |
| 7.75 | 0.091 | 0.157 | 0.568 | 0.000 |
| 9.04 | 0.061 | 0.183 | 0.552 | 0.101 |
| 10.32 | 0.043 | 0.183 | 0.555 | 1.367 |

Hop 19 takes the ion from the site of atom 14 in cell [1 0 0] to that of atom 10. At the highest image its neighbours are Si at 2.04, Cu at 2.24, Ce at 2.93, S at 3.41, S at 3.45, S at 3.59 Å.

| Path (Å) | x | y | z | Energy (eV) |
| --- | --- | --- | --- | --- |
| 0.00 | 1.386 | 0.841 | 0.234 | 2.388 |
| 1.89 | 1.390 | 0.836 | 0.235 | 0.728 |
| 3.79 | 1.379 | 0.840 | 0.250 | 1.031 |
| 5.71 | 1.388 | 0.833 | 0.246 | 0.812 |
| 7.62 | 1.375 | 0.838 | 0.235 | 1.761 |
| 9.55 | 1.288 | 0.886 | 0.190 | 1.059 |
| 11.49 | 1.221 | 0.900 | 0.103 | 0.992 |
| 13.44 | 1.108 | 0.872 | 0.046 | 1.225 |
| 15.40 | 0.967 | 0.815 | 0.036 | 1.148 |

Hop 20 takes the ion from the site of atom 23 in cell [0 0 0] to that of atom 12. At the highest image its neighbours are Si at 2.02, F at 2.87, Si at 2.95, Ce at 3.04, S at 3.36, S at 3.49 Å. The tries that converged had saddles at 2.019 and 2.009 eV.

| Path (Å) | x | y | z | Energy (eV) |
| --- | --- | --- | --- | --- |
| 0.00 | 0.508 | 0.323 | 0.135 | 1.762 |
| 0.69 | 0.461 | 0.304 | 0.130 | 1.822 |
| 1.38 | 0.418 | 0.279 | 0.129 | 2.009 |
| 2.42 | 0.387 | 0.223 | 0.130 | 1.622 |
| 3.48 | 0.353 | 0.153 | 0.162 | 1.724 |
| 4.55 | 0.288 | 0.091 | 0.216 | 1.799 |
| 5.64 | 0.182 | 0.060 | 0.266 | 1.655 |
| 6.75 | 0.128 | 0.091 | 0.283 | 1.614 |
| 7.85 | 0.121 | 0.095 | 0.283 | 1.560 |

Hop 22 takes the ion from the site of atom 15 in cell [0 1 0] to that of atom 9. At the highest image its neighbours are Si at 2.09, Cu at 2.16, Ce at 2.96, S at 3.31, S at 3.51, S at 3.52 Å.

| Path (Å) | x | y | z | Energy (eV) |
| --- | --- | --- | --- | --- |
| 0.00 | 0.626 | 1.155 | 0.729 | 1.762 |
| 1.40 | 0.697 | 1.104 | 0.704 | 1.480 |
| 2.80 | 0.717 | 1.091 | 0.700 | 0.986 |
| 4.22 | 0.730 | 1.090 | 0.717 | 1.135 |
| 5.65 | 0.736 | 1.088 | 0.719 | 1.069 |
| 7.08 | 0.741 | 1.077 | 0.718 | 0.807 |
| 8.49 | 0.787 | 1.057 | 0.738 | 1.136 |
| 9.91 | 0.797 | 0.969 | 0.769 | 1.136 |
| 11.30 | 0.822 | 0.948 | 0.775 | 1.148 |

Hop 24 takes the ion from the site of atom 19 in cell [−1 0 0] to that of atom 14. At the highest image its neighbours are Si at 1.95, S at 3.09, S at 3.25, S at 3.50, S at 3.55, S at 3.57 Å. The tries that converged had saddles at 1.826, 1.827 and 1.824 eV.

| Path (Å) | x | y | z | Energy (eV) |
| --- | --- | --- | --- | --- |
| 0.00 | -0.154 | 0.638 | 0.317 | 1.148 |
| 0.73 | -0.113 | 0.640 | 0.326 | 1.241 |
| 1.45 | -0.035 | 0.650 | 0.340 | 1.469 |
| 2.18 | 0.052 | 0.670 | 0.344 | 1.673 |
| 2.90 | 0.145 | 0.708 | 0.334 | 1.824 |
| 4.18 | 0.295 | 0.771 | 0.293 | 1.174 |
| 5.46 | 0.388 | 0.829 | 0.253 | 0.718 |
| 6.75 | 0.402 | 0.838 | 0.249 | 0.930 |
| 8.04 | 0.410 | 0.839 | 0.241 | 0.807 |

Hop 25 takes the ion from the site of atom 23 in cell [0 0 0] to that of atom 19. At the highest image its neighbours are Si at 2.40, Si at 2.46, Ce at 2.83, Ce at 2.84, S at 3.15, S at 3.26 Å. The tries that converged had saddles at 2.457, 2.462 and 2.462 eV.

| Path (Å) | x | y | z | Energy (eV) |
| --- | --- | --- | --- | --- |
| 0.00 | 0.595 | 0.347 | 0.153 | 0.807 |
| 0.69 | 0.611 | 0.363 | 0.162 | 0.851 |
| 1.38 | 0.640 | 0.391 | 0.178 | 1.010 |
| 2.09 | 0.676 | 0.430 | 0.206 | 1.372 |
| 2.78 | 0.708 | 0.474 | 0.241 | 1.947 |
| 3.46 | 0.745 | 0.519 | 0.266 | 2.457 |
| 4.22 | 0.795 | 0.562 | 0.286 | 2.016 |
| 4.96 | 0.824 | 0.595 | 0.304 | 1.645 |
| 5.69 | 0.846 | 0.618 | 0.311 | 1.556 |

Hop 26 takes the ion from the site of atom 16 in cell [−1 0 0] to that of atom 11. At the highest image its neighbours are Si at 2.13, Ce at 2.79, F at 3.21, S at 3.33, S at 3.39, Si at 3.52 Å.

| Path (Å) | x | y | z | Energy (eV) |
| --- | --- | --- | --- | --- |
| 0.00 | -0.440 | 0.200 | 0.427 | 2.389 |
| 1.31 | -0.430 | 0.201 | 0.428 | 1.707 |
| 2.61 | -0.415 | 0.192 | 0.423 | 1.857 |
| 3.92 | -0.370 | 0.184 | 0.416 | 2.487 |
| 5.24 | -0.256 | 0.174 | 0.458 | 3.355 |
| 6.28 | -0.191 | 0.141 | 0.488 | 2.630 |
| 7.32 | -0.132 | 0.136 | 0.513 | 1.698 |
| 8.36 | -0.039 | 0.160 | 0.533 | 1.416 |
| 9.40 | 0.025 | 0.176 | 0.551 | 1.296 |

Hop 28 takes the ion from the site of atom 19 in cell [0 0 0] to that of atom 17. At the highest image its neighbours are Si at 2.45, Si at 2.74, Ce at 2.88, Ce at 3.07, S at 3.24, S at 3.31 Å.

| Path (Å) | x | y | z | Energy (eV) |
| --- | --- | --- | --- | --- |
| 0.00 | 0.870 | 0.643 | 0.317 | 1.890 |
| 1.17 | 0.853 | 0.631 | 0.314 | 1.502 |
| 2.34 | 0.806 | 0.598 | 0.311 | 2.007 |
| 3.52 | 0.713 | 0.550 | 0.317 | 3.561 |
| 4.33 | 0.629 | 0.526 | 0.335 | 2.874 |
| 5.12 | 0.539 | 0.510 | 0.355 | 2.124 |
| 5.92 | 0.442 | 0.490 | 0.365 | 1.410 |
| 6.71 | 0.358 | 0.468 | 0.367 | 0.894 |
| 7.50 | 0.330 | 0.462 | 0.366 | 0.807 |

Hop 29 takes the ion from the site of atom 26 in cell [0 −1 0] to that of atom 16. At the highest image its neighbours are Si at 2.18, Cu at 2.34, Si at 2.86, Ce at 3.00, S at 3.15, S at 3.25 Å. The tries that converged had saddles at 2.021 and 2.023 eV.

| Path (Å) | x | y | z | Energy (eV) |
| --- | --- | --- | --- | --- |
| 0.00 | 0.214 | -0.112 | 0.606 | 1.302 |
| 1.34 | 0.284 | -0.021 | 0.594 | 1.411 |
| 2.69 | 0.309 | 0.022 | 0.563 | 1.254 |
| 4.06 | 0.318 | 0.038 | 0.547 | 1.513 |
| 5.43 | 0.340 | 0.069 | 0.517 | 1.467 |
| 6.82 | 0.427 | 0.120 | 0.489 | 2.021 |
| 8.36 | 0.512 | 0.164 | 0.455 | 1.226 |
| 9.91 | 0.530 | 0.176 | 0.441 | 0.959 |
| 11.45 | 0.553 | 0.207 | 0.440 | 1.367 |

Hop 30 takes the ion from the site of atom 17 in cell [0 0 0] to that of atom 14. At the highest image its neighbours are Si at 2.27, Ce at 2.90, Si at 3.02, S at 3.17, Ce at 3.22, S at 3.36 Å.

| Path (Å) | x | y | z | Energy (eV) |
| --- | --- | --- | --- | --- |
| 0.00 | 0.335 | 0.464 | 0.372 | 1.148 |
| 0.97 | 0.321 | 0.470 | 0.360 | 1.254 |
| 1.94 | 0.302 | 0.491 | 0.339 | 1.797 |
| 2.92 | 0.287 | 0.562 | 0.325 | 2.975 |
| 4.61 | 0.351 | 0.717 | 0.310 | 2.115 |
| 6.29 | 0.386 | 0.825 | 0.262 | 1.614 |
| 7.96 | 0.393 | 0.833 | 0.259 | 1.824 |
| 9.62 | 0.395 | 0.822 | 0.258 | 1.521 |
| 11.28 | 0.390 | 0.818 | 0.253 | 1.890 |

Hop 31 takes the ion from the site of atom 16 in cell [0 0 0] to that of atom 11. At the highest image its neighbours are Si at 2.20, Si at 2.21, Ce at 2.82, F at 3.03, S at 3.18, S at 3.32 Å.

| Path (Å) | x | y | z | Energy (eV) |
| --- | --- | --- | --- | --- |
| 0.00 | 0.552 | 0.194 | 0.433 | 2.390 |
| 2.24 | 0.535 | 0.186 | 0.440 | 0.704 |
| 4.49 | 0.469 | 0.145 | 0.484 | 1.428 |
| 6.73 | 0.331 | 0.105 | 0.539 | 2.400 |
| 8.98 | 0.256 | 0.146 | 0.545 | 2.741 |
| 11.29 | 0.129 | 0.182 | 0.563 | 1.806 |
| 13.60 | 0.043 | 0.182 | 0.564 | 1.415 |
| 15.91 | 0.045 | 0.184 | 0.572 | 1.980 |
| 18.21 | 0.030 | 0.184 | 0.565 | 1.301 |

Hop 32 takes the ion from the site of atom 24 in cell [1 0 0] to that of atom 22. At the highest image its neighbours are Si at 2.26, Ce at 2.81, Si at 2.84, Ce at 3.01, S at 3.29, S at 3.37 Å.

| Path (Å) | x | y | z | Energy (eV) |
| --- | --- | --- | --- | --- |
| 0.00 | 1.440 | 0.680 | 0.648 | 0.942 |
| 1.12 | 1.415 | 0.661 | 0.651 | 1.148 |
| 2.24 | 1.374 | 0.638 | 0.661 | 1.613 |
| 3.35 | 1.314 | 0.600 | 0.675 | 2.203 |
| 4.47 | 1.207 | 0.540 | 0.673 | 3.076 |
| 5.49 | 1.130 | 0.518 | 0.654 | 2.777 |
| 6.51 | 1.055 | 0.508 | 0.629 | 2.483 |
| 7.53 | 0.960 | 0.501 | 0.613 | 1.993 |
| 8.56 | 0.883 | 0.495 | 0.602 | 1.557 |

Hop 33 takes the ion from the site of atom 26 in cell [1 0 0] to that of atom 19. At the highest image its neighbours are Si at 2.11, Si at 3.00, F at 3.09, Ce at 3.18, S at 3.40, S at 3.58 Å.

| Path (Å) | x | y | z | Energy (eV) |
| --- | --- | --- | --- | --- |
| 0.00 | 1.134 | 0.844 | 0.535 | 0.807 |
| 1.10 | 1.094 | 0.812 | 0.511 | 0.938 |
| 2.20 | 1.078 | 0.806 | 0.465 | 1.420 |
| 3.30 | 1.091 | 0.798 | 0.444 | 1.308 |
| 4.40 | 1.009 | 0.761 | 0.430 | 1.426 |
| 5.48 | 0.919 | 0.748 | 0.397 | 1.523 |
| 6.55 | 0.877 | 0.709 | 0.354 | 1.887 |
| 7.54 | 0.865 | 0.646 | 0.333 | 1.465 |
| 8.54 | 0.861 | 0.621 | 0.322 | 1.366 |

Hop 35 takes the ion from the site of atom 15 in cell [0 1 0] to that of atom 13. At the highest image its neighbours are Si at 2.12, Cu at 2.16, Ce at 3.27, S at 3.41, S at 3.42, F at 3.42 Å. The tries that converged had saddles at 2.573, 2.573 and 2.574 eV.

| Path (Å) | x | y | z | Energy (eV) |
| --- | --- | --- | --- | --- |
| 0.00 | 0.618 | 1.168 | 0.738 | 1.297 |
| 2.04 | 0.623 | 1.164 | 0.738 | 1.570 |
| 4.05 | 0.606 | 1.124 | 0.730 | 1.699 |
| 6.06 | 0.440 | 0.990 | 0.765 | 2.573 |
| 7.12 | 0.415 | 0.947 | 0.794 | 2.499 |
| 8.18 | 0.405 | 0.909 | 0.827 | 2.140 |
| 9.24 | 0.409 | 0.879 | 0.863 | 1.554 |
| 10.29 | 0.417 | 0.824 | 0.909 | 1.278 |
| 11.35 | 0.425 | 0.794 | 0.931 | 1.149 |

Hop 36 takes the ion from the site of atom 21 in cell [1 0 1] to that of atom 20. At the highest image its neighbours are Si at 2.17, Ce at 2.97, Ce at 3.09, Si at 3.26, S at 3.28, S at 3.46 Å. The tries that converged had saddles at 2.565, 2.570 and 2.565 eV.

| Path (Å) | x | y | z | Energy (eV) |
| --- | --- | --- | --- | --- |
| 0.00 | 1.118 | 0.523 | 1.083 | 1.890 |
| 1.28 | 1.115 | 0.524 | 1.079 | 1.403 |
| 2.55 | 1.098 | 0.532 | 1.069 | 1.513 |
| 3.81 | 1.040 | 0.545 | 1.049 | 1.877 |
| 5.05 | 0.945 | 0.570 | 1.025 | 2.378 |
| 6.28 | 0.892 | 0.617 | 0.991 | 2.565 |
| 7.68 | 0.790 | 0.600 | 0.933 | 1.610 |
| 9.07 | 0.724 | 0.558 | 0.899 | 1.123 |
| 10.46 | 0.692 | 0.545 | 0.877 | 0.942 |

Hop 40 takes the ion from the site of atom 19 in cell [−1 0 0] to that of atom 17. At the highest image its neighbours are Si at 2.06, Ce at 2.72, S at 3.01, S at 3.32, S at 3.42, S at 3.55 Å. The tries that converged had saddles at 2.331, 2.331 and 2.330 eV.

| Path (Å) | x | y | z | Energy (eV) |
| --- | --- | --- | --- | --- |
| 0.00 | -0.135 | 0.622 | 0.318 | 1.890 |
| 1.54 | -0.130 | 0.623 | 0.319 | 1.423 |
| 3.08 | -0.036 | 0.599 | 0.355 | 2.033 |
| 4.61 | 0.092 | 0.571 | 0.372 | 2.330 |
| 5.96 | 0.207 | 0.552 | 0.353 | 2.201 |
| 7.30 | 0.220 | 0.548 | 0.351 | 2.247 |
| 8.63 | 0.280 | 0.472 | 0.346 | 1.642 |
| 9.98 | 0.317 | 0.452 | 0.365 | 0.876 |
| 11.31 | 0.329 | 0.449 | 0.372 | 0.807 |

Hop 41 takes the ion from the site of atom 18 in cell [0 0 0] to that of atom 13. At the highest image its neighbours are Si at 2.30, Ce at 2.75, S at 3.02, Ce at 3.04, S at 3.07, S at 3.14 Å.

| Path (Å) | x | y | z | Energy (eV) |
| --- | --- | --- | --- | --- |
| 0.00 | 0.118 | 0.356 | 0.813 | 1.295 |
| 1.07 | 0.142 | 0.379 | 0.811 | 1.463 |
| 2.12 | 0.183 | 0.418 | 0.807 | 2.350 |
| 3.15 | 0.270 | 0.472 | 0.824 | 4.019 |
| 4.19 | 0.319 | 0.545 | 0.870 | 3.664 |
| 5.21 | 0.366 | 0.636 | 0.907 | 2.450 |
| 6.23 | 0.413 | 0.731 | 0.924 | 1.466 |
| 7.25 | 0.448 | 0.796 | 0.934 | 0.925 |
| 8.29 | 0.457 | 0.813 | 0.939 | 0.807 |

Hop 42 takes the ion from the site of atom 18 in cell [1 1 0] to that of atom 9. At the highest image its neighbours are Si at 2.14, Si at 2.19, Cu at 2.85, S at 3.11, F at 3.15, F at 3.17 Å.

| Path (Å) | x | y | z | Energy (eV) |
| --- | --- | --- | --- | --- |
| 0.00 | 1.129 | 1.368 | 0.812 | 1.762 |
| 1.58 | 1.133 | 1.365 | 0.813 | 2.003 |
| 3.15 | 1.131 | 1.364 | 0.811 | 2.032 |
| 4.73 | 1.114 | 1.250 | 0.787 | 1.572 |
| 6.31 | 1.081 | 1.185 | 0.779 | 1.521 |
| 7.89 | 1.005 | 1.109 | 0.785 | 2.084 |
| 9.47 | 0.915 | 1.015 | 0.778 | 2.245 |
| 11.25 | 0.870 | 0.908 | 0.789 | 1.111 |
| 13.02 | 0.872 | 0.888 | 0.797 | 0.808 |

A hop's forward barrier is its saddle less its start, and its backward one the saddle less its end. The last column is the furthest that any other atom ends from where it began, which is large when the hop rearranges its surroundings.

| Hop | Length (Å) | Start (eV) | Saddle (eV) | End (eV) | Forward (eV) | Back (eV) | Steps | Others move (Å) |
| --- | --- | --- | --- | --- | --- | --- | --- | --- |
| 1 | 3.09 | 1.557 | 1.977 | 1.365 | 0.420 | 0.612 | 379 | 0.64 |
| 2 | 3.17 | 1.762 | 2.075 | 1.366 | 0.313 | 0.709 | 95 | 1.13 |
| 3 | 3.21 | 2.389 | 3.660 | 1.762 | 1.271 | 1.898 | 237 | 0.86 |
| 4 | 3.30 | 0.807 | 2.594 | 0.944 | 1.787 | 1.650 | 194 | 1.01 |
| 5 | 3.33 | did not converge |  |  |  |  |  |  |
| 6 | 3.33 | 2.387 | 2.387 | 0.807 | 0.000 | 1.579 | 239 | 0.53 |
| 7 | 3.35 | 1.762 | 2.783 | 1.303 | 1.021 | 1.480 | 110 | 0.88 |
| 8 | 3.41 | 1.296 | 2.737 | 1.148 | 1.441 | 1.589 | 146 | 2.09 |
| 9 | 3.42 | 0.808 | 1.269 | 0.943 | 0.461 | 0.325 | 91 | 0.89 |
| 10 | 3.42 | 1.297 | 1.890 | 1.890 | 0.592 | 0.000 | 107 | 1.10 |
| 11 | 3.42 | 1.297 | 1.664 | 0.942 | 0.367 | 0.722 | 189 | 1.19 |
| 12 | 3.44 | 1.149 | 1.594 | 0.943 | 0.445 | 0.651 | 220 | 2.60 |
| 13 | 3.45 | 1.889 | 1.889 | 1.558 | 0.000 | 0.330 | 158 | 0.35 |
| 14 | 3.45 | did not converge |  |  |  |  |  |  |
| 15 | 3.46 | 1.889 | 4.441 | 1.557 | 2.552 | 2.884 | 175 | 0.53 |
| 16 | 3.48 | 1.762 | 3.280 | 1.889 | 1.518 | 1.391 | 153 | 0.82 |
| 17 | 3.48 | 1.306 | 1.968 | 1.560 | 0.662 | 0.408 | 123 | 0.95 |
| 18 | 3.51 | 2.389 | 2.389 | 1.367 | 0.000 | 1.022 | 292 | 0.58 |
| 19 | 3.54 | 2.388 | 2.388 | 1.148 | 0.000 | 1.240 | 301 | 2.14 |
| 20 | 3.54 | 1.762 | 2.009 | 1.560 | 0.247 | 0.449 | 176 | 0.85 |
| 21 | 3.57 | did not converge |  |  |  |  |  |  |
| 22 | 3.60 | 1.762 | 1.762 | 1.148 | 0.000 | 0.615 | 335 | 2.41 |
| 23 | 3.60 | did not converge |  |  |  |  |  |  |
| 24 | 3.65 | 1.148 | 1.824 | 0.807 | 0.676 | 1.017 | 95 | 2.18 |
| 25 | 3.66 | 0.807 | 2.457 | 1.556 | 1.649 | 0.901 | 130 | 1.03 |
| 26 | 3.69 | 2.389 | 3.355 | 1.296 | 0.967 | 2.059 | 258 | 1.07 |
| 27 | 3.70 | did not converge |  |  |  |  |  |  |
| 28 | 3.71 | 1.890 | 3.561 | 0.807 | 1.671 | 2.753 | 112 | 1.20 |
| 29 | 3.78 | 1.302 | 2.021 | 1.367 | 0.720 | 0.655 | 219 | 1.43 |
| 30 | 3.78 | 1.148 | 2.975 | 1.890 | 1.827 | 1.084 | 173 | 2.07 |
| 31 | 3.86 | 2.390 | 2.741 | 1.301 | 0.351 | 1.440 | 335 | 0.97 |
| 32 | 3.88 | 0.942 | 3.076 | 1.557 | 2.134 | 1.519 | 190 | 0.82 |
| 33 | 3.89 | 0.807 | 1.887 | 1.366 | 1.079 | 0.521 | 282 | 0.99 |
| 34 | 3.90 | did not converge |  |  |  |  |  |  |
| 35 | 3.93 | 1.297 | 2.573 | 1.149 | 1.276 | 1.424 | 197 | 2.54 |
| 36 | 3.96 | 1.890 | 2.565 | 0.942 | 0.675 | 1.623 | 297 | 0.76 |
| 37 | 4.00 | did not converge |  |  |  |  |  |  |
| 38 | 4.05 | did not converge |  |  |  |  |  |  |
| 39 | 4.07 | did not converge |  |  |  |  |  |  |
| 40 | 4.11 | 1.890 | 2.330 | 0.807 | 0.440 | 1.523 | 225 | 1.07 |
| 41 | 4.28 | 1.295 | 4.019 | 0.807 | 2.723 | 3.212 | 135 | 1.22 |
| 42 | 4.30 | 1.762 | 2.245 | 0.808 | 0.483 | 1.438 | 357 | 1.31 |

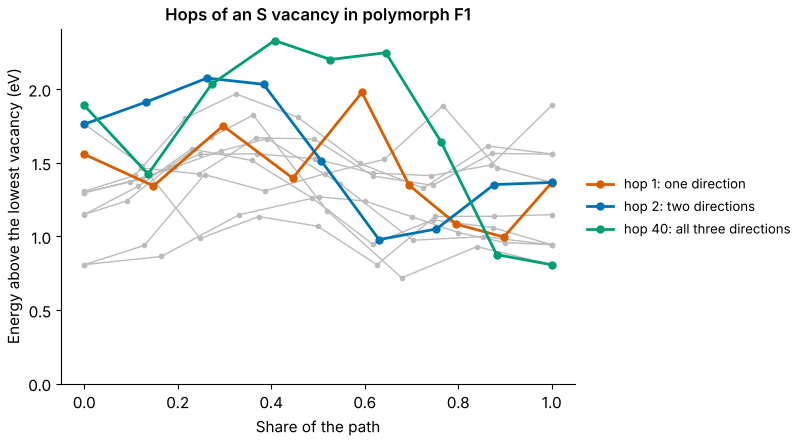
The energy along the ten lowest hops of an S vacancy in polymorph F1, and 2 more that open a way across, with a point for each image of the band. The coloured ones are those that first open a way across the crystal.

The ends also give a vacancy's energy on each kind of site. Where the lowest and highest differ, the vacancy can relax in more than one way.

| Atoms | Lowest end (eV) | Highest end (eV) |
| --- | --- | --- |
| 18 and 19 | 0.807 | 0.808 |
| 21 and 22 | 0.942 | 0.944 |
| 14 and 15 | 1.148 | 1.149 |
| 13 and 16 | 1.295 | 1.306 |
| 25 and 26 | 1.365 | 1.367 |
| 23 and 24 | 1.556 | 1.560 |
| 9 and 12 | 1.762 | 1.762 |
| 17 and 20 | 1.889 | 1.890 |
| 10 and 11 | 2.387 | 2.390 |

An easy hop may only rattle a vacancy between two sites. So the hops and their copies under the symmetry were added in order of their saddles, until they joined a site to its own image in another cell. That saddle, measured from the lowest vacancy, is the barrier to crossing the crystal.

| Crosses | Barrier (eV) | Set by hop |
| --- | --- | --- |
| along [0 0 1] | 1.977 | 1 |
| within the (0 1 0) planes | 2.075 | 2 |
| in all three directions | 2.330 | 40 |

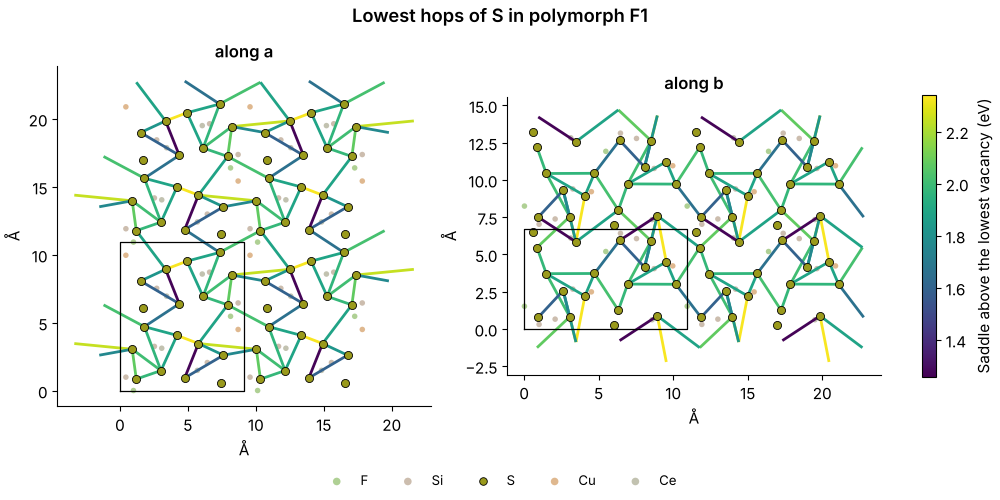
The S sites of polymorph F1 (outlined) and the hops between them whose saddles lie at most 2.33 eV above the lowest vacancy, drawn as straight lines and coloured by that height. They cross the crystal in all three directions. The black outline is the smallest cell (a, b, c = 7.06, 9.59, 10.92 Å; α, β, γ = 90°, 90°, 108°), whose axes needn't be the conventional cell's. Hops that overlap in projection may lie at different depths.

A vacancy's strain and charge reach its images, so the limiting hops were found again in 3×2×2 cells (384 sites, 18.3 Å wide). The largest of the changes in a hop's forward barrier, its backward barrier and its saddle's height above the band's lowest point is taken as the error, or 0.01 eV if it's less.

| Hop | The band's energies in the larger box (eV) | Forward and back there (eV) | In the first box (eV) |
| --- | --- | --- | --- |
| 1 | 0.000, 0.009, 0.111, 0.463, 1.185, 0.226, -0.467, -0.853, -0.930 | 1.185, 2.114 | 0.420, 0.612 |
| 40 | 0.000, 0.239, 0.642, 0.878, 0.980, 0.444, -0.309, -0.320, -0.345 | 0.980, 1.325 | 0.440, 1.523 |

In hops 1 and 40 the difference between the ends, or the band's dip below its start, changes by over 0.1 eV, so the vacancy relaxed differently in the larger box.

An S vacancy crosses the crystal along [0 0 1] over 1.98 ± 1.50 eV, within the (0 1 0) planes over 2.08 eV and in all three directions over 2.33 ± 0.54 eV. The error is the change in the limiting hop's own barrier in a larger box,
  though a way in more directions may need an earlier row's hop too, and share its error. It leaves out any change in that hop's height above the lowest vacancy, and the potential's own error. Of the 42 bands, 9 did not converge and are left out, so an easier way may exist.

With no vacancies put in, the molecular dynamics of the perfect crystal resolved a D for S at 1550 K (only as an upper limit at 1550 K). At 1550 K it was at most 6.4 × 10⁻⁷ cm²/s, with 12 of 144 atoms beyond 2 Å and 0 beyond 6 Å. Of the other atoms 15% went beyond 2 Å, so this may be a part of the box that slid, and not this ion's own motion.

### Diffusion of Cu with vacancies

A perfect crystal this small has no vacancies, so 1 of its 16 Cu ions was taken out, at random, and the cell was given a charge of -1. That stands for a doped sample whose dopants don't trap the vacancies. Each run had the lattice of the perfect crystal at its temperature, settled for 10 ps and was followed for 120 ps. D is a sixth of the slope of the mean squared displacement, between a tenth and four tenths of the run, with an error from resampling the ions. A hop is a move of over 1.8 Å in 2 ps. A run counts if under a tenth of the other atoms ended over 2 Å from where they began, and either D is over three times its error with ten ions beyond 2 Å, or over twice its error with five beyond 6 Å.

| Time (ps) | 830 K (Å²) | 1010 K (Å²) | 1190 K (Å²) | 1370 K (Å²) | 1550 K (Å²) |
| --- | --- | --- | --- | --- | --- |
| 0.1 | 0.249 | 0.302 | 0.371 | 0.419 | 0.479 |
| 0.2 | 0.671 | 0.836 | 1.055 | 1.207 | 1.366 |
| 0.3 | 1.003 | 1.288 | 1.663 | 1.938 | 2.193 |
| 0.6 | 1.169 | 1.738 | 2.475 | 3.081 | 3.728 |
| 1.1 | 1.302 | 2.063 | 3.058 | 4.040 | 5.345 |
| 2.0 | 1.342 | 2.320 | 3.778 | 5.127 | 7.897 |
| 3.6 | 1.416 | 2.601 | 4.703 | 6.683 | 11.843 |
| 6.6 | 1.582 | 3.051 | 6.044 | 8.852 | 18.589 |
| 12.0 | 1.917 | 3.874 | 7.798 | 12.860 | 30.358 |
| 18.0 | 2.320 | 4.629 | 9.644 | 16.493 | 42.391 |
| 24.0 | 2.795 | 5.187 | 11.325 | 22.279 | 53.877 |
| 30.0 | 3.319 | 6.255 | 12.821 | 27.300 | 65.509 |
| 36.0 | 3.519 | 7.387 | 15.347 | 33.319 | 78.639 |
| 42.0 | 4.551 | 6.947 | 17.638 | 42.533 | 88.446 |
| 48.0 | 4.618 | 8.894 | 20.275 | 48.566 | 95.128 |

The Nernst–Einstein conductivity is σ = n q² D / kT, which takes the ions to move independently. The second conductivity uses the displacement of all the ions together over 5 ps, which includes their correlations but is noisier, and counts hops that are later undone. Where under two ions went beyond 6 Å, the motion may be only local, and both are upper limits.

| T (K) | Hops | Ions beyond 2 Å | Beyond 6 Å | Other atoms moved (%) | D (cm²/s) | Principal values of D (cm²/s) | σ, independent (S/cm) | σ, together (S/cm) |
| --- | --- | --- | --- | --- | --- | --- | --- | --- |
| 830 | 29 | 4 | 1 | 0 | not resolved |  |  |  |
| 1010 | 87 | 5 | 2 | 0 | not resolved |  |  |  |
| 1190 | 203 | 10 | 6 | 0 | 5.70e-6 ± 1.57e-6 | 1.04e-5, 5.20e-6, 1.46e-6 | 2.22e-2 | 7.40e-2 ± 1.02e-2 |
| 1370 | 260 | 11 | 10 | 0 | 1.69e-5 ± 6.54e-6 | 3.85e-5, 1.16e-5, 5.86e-7 | 5.63e-2 | 8.67e-2 ± 1.31e-2 |
| 1550 | 423 | 15 | 13 | 88 | not given |  |  |  |

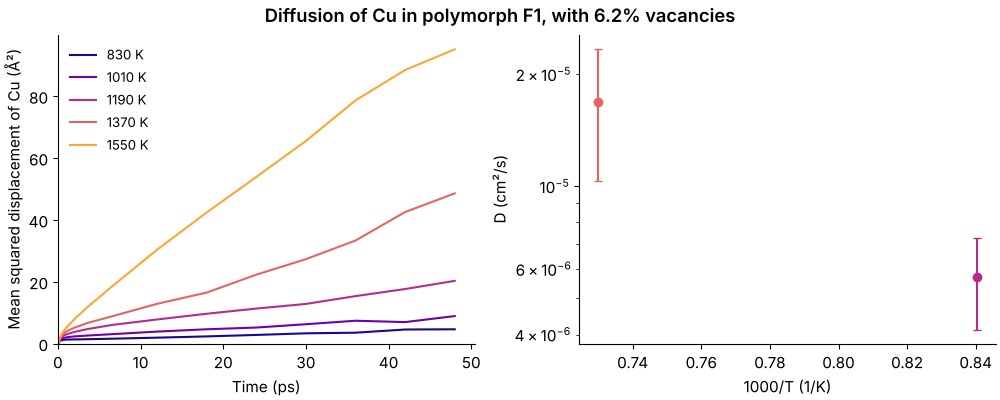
The mean squared displacement of Cu in polymorph F1 with 6.2% of its sites empty, and its diffusion coefficient against inverse temperature in the runs with a resolved D and an intact framework.

At 1370 K the slope is 1.013 Å²/ps, so D = 1.013/6 Å²/ps = 1.69 × 10⁻⁵ cm²/s. There n = 15/6106 Å³ = 2.46 × 10²¹ cm⁻³, q = e and kT = 0.1181 eV. So σ = 2.46 × 10²¹ × 1.602 × 10⁻¹⁹ × 1.69 × 10⁻⁵ / 0.1181 = 5.63 × 10⁻² S/cm.

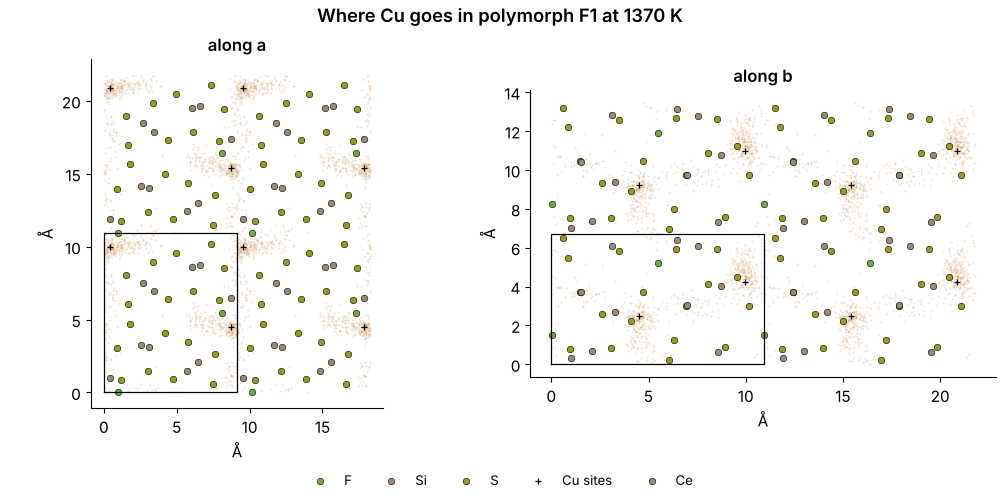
The positions that Cu took in polymorph F1 at 1370 K (small dots), from 40 frames folded into one cell and repeated. Crosses are its sites at rest, and circles the other atoms.

With 1 vacancy on 16 Cu sites (6.2%), Cu has a D of 1.7 × 10⁻⁵ cm²/s at 1370 K, which by Nernst and Einstein is a conductivity of 5.6 × 10⁻² S/cm. Under three of the runs that count showed ions travelling beyond 6 Å, which is too few for an activation energy. The number of vacancies was chosen and not calculated.

In the bands of Cu and F taken together the potential warned, for 85% of the configurations, that its answers are less reliable.

In the bands of Ce and S taken together the potential warned, for 86% of the configurations, that its answers are less reliable.

In the runs with vacancies the potential warned, for 78% of the configurations, that its answers are less reliable.

## Field gradients and hyperfine fields at the nuclei of Ce2CuSi3S9F, polymorph F1

A nucleus with a spin above 1/2 isn't spherical, so its energy depends on its direction in the gradient of the electric field at its site. That gradient is a traceless tensor, zero at a cubic site, and comes mostly from the atom's own p and d electrons close to the nucleus. It is therefore a sensitive mark of how a site is bonded. Its principal values are ordered so that |Vxx| ≤ |Vyy| ≤ |Vzz|, and it is described by Vzz and the asymmetry η = |Vxx − Vyy|/|Vzz|. The sign of Vzz means little where η is near 1.

VASP finds the tensor from the all-electron density that the PAW method rebuilds inside each atom. The structures are held as they were relaxed in r²SCAN+rVV10, and the dispersion term, which hardly touches the density, is left out here. Each run is made in r²SCAN+U and again in LAK, a meta-GGA of another design, and the difference is the error bar. Each functional has its own zero of total energy, so the two energies can't be compared. The bar shows how far a value hangs on the functional, and leaves out the error of the structure, vibrations and spin–orbit coupling. Like atoms' values are averaged. A gradient under 0.005×10²¹ V/m² is within the numerical noise, and gets no η or coupling.

The coupling C_Q = eQVzz/h sets the levels of H = h C_Q [3Iz² − I(I + 1) + η(Ix² − Iy²)]/(4I(2I − 1)), whose transitions in no magnetic field are the lines of quadrupole resonance. Nuclear constants, which are inputs: ³³S, spin 3/2, Q = -69.4 mb; ⁶³Cu, spin 3/2, Q = -220 mb. The usual NMR nuclei of F, Si have no quadrupole moment, so their gradients split no NMR line.

In a magnet, the spin density at and around a nucleus gives it a field. The contact part has a share from the valence electrons and one from the core, which their exchange polarises. VASP estimates the core's share afterwards, and in PBE whatever the valence's functional. The field at an ion with a large moment also hangs strongly on how exchange is treated, so it is far less sure than the change between two meta-GGAs says. The core here is only what the PAW file freezes, so a semicore s shell that the file treats as valence counts in the valence share. The two shares have opposite signs at an ion with a large moment. The dipolar part, from the spin density round the nucleus, is a traceless tensor, of which the principal value of largest size is given. The orbital part is left out.

Ordering of polymorph F1: F1-1, P21, 32 atoms, standing for orderings with 100% of the polymorph's weight at 300 K.

Spins in F1-1 are collinear and opposed, the lowest order found in this cell, though all that were tried are within 1 meV a cell; in Ce3CuSiS7 are parallel (ferromagnetic), as relaxed, which need not be the lowest order; in CeSiF7 are parallel (ferromagnetic), as relaxed, which need not be the lowest order. The atoms of F1-1 stay where they were relaxed with parallel spins, and ± leaves out relaxing them again. U − J is 6.3 eV on Ce (set by linear response), in r²SCAN and LAK alike. The orbitals' filling isn't controlled, so a shell that can be filled in several ways need not be in the lowest, or in the same one in every run.

For reference, Ce3CuSiS7, SiS2, CeSiF7 and Cu2SiS3 are relaxed in the same way and put through the same calculation. They made up the lowest mixture of competing phases at 0 K in the learned potential of the structure search. DFT may favour another mixture, so a sample that split could hold other phases, with other spectra.

Values at Ce are in VASP's tables but aren't used, since they hang on shells that this calculation treats poorly.

### Ce2CuSi3S9F, polymorph F1, ordering F1-1

Within 0.02 Å its space group is P21, and its cell of 32 atoms has these vectors in Å, which fix x, y and z: a₁ = (-7.0763, 0.0000, 0.0121); a₂ = (2.9411, 0.0000, -9.1613); a₃ = (0.0000, -10.9921, 0.0000). Each atom's number in VASP's tables for this cell (a supercell has its own), its site and its fractional coordinates are:

```
  1 F1    0.77046 0.89147 0.00168
  2 F1    0.22954 0.10853 0.50168
  3 Si1   0.90341 0.29374 0.19100
  4 Si2   0.39557 0.27848 0.79980
  5 Si2   0.60443 0.72152 0.29980
  6 Si1   0.09659 0.70626 0.69100
  7 Si3   0.04558 0.04940 0.59071
  8 Si3   0.95442 0.95060 0.09071
  9 S1    0.88222 0.90070 0.27858
 10 S2    0.96203 0.81761 0.55661
 11 S2    0.03797 0.18239 0.05661
 12 S1    0.11778 0.09930 0.77858
 13 S3    0.44934 0.80568 0.43055
 14 S4    0.38186 0.83617 0.74294
 15 S4    0.61814 0.16383 0.24294
 16 S3    0.55066 0.19432 0.93055
 17 S5    0.32721 0.45916 0.87397
 18 S6    0.12976 0.36565 0.31950
 19 S6    0.87024 0.63435 0.81950
 20 S5    0.67279 0.54084 0.37397
 21 S7    0.11594 0.52510 0.58747
 22 S7    0.88406 0.47491 0.08747
 23 S8    0.54964 0.33260 0.63733
 24 S8    0.45036 0.66740 0.13733
 25 S9    0.81636 0.13520 0.57199
 26 S9    0.18364 0.86480 0.07199
 27 Cu1   0.36052 0.95704 0.90971
 28 Cu1   0.63948 0.04296 0.40971
 29 Ce1   0.90482 0.33823 0.78427
 30 Ce2   0.45439 0.37364 0.14298
 31 Ce2   0.54561 0.62636 0.64298
 32 Ce1   0.09518 0.66177 0.28427
```

| Site | Atoms in the cell | Neighbours (within 1.2 times either atom's nearest, as they are or scaled by covalent radii, with no atom but hydrogen between; a cation among anions lists only those) |
| --- | --- | --- |
| F1 | 2 | 1 Si at 1.59 Å |
| Si1 | 2 | 4 S at 2.09–2.21 Å |
| Si2 | 2 | 4 S at 2.07–2.19 Å |
| Si3 | 2 | 1 F at 1.59 Å; 3 S at 2.04–2.16 Å |
| S1 | 2 | 2 Si at 2.15–2.19 Å; 1 Ce at 3.11 Å |
| S2 | 2 | 2 Si at 2.16–2.21 Å; 1 Ce at 3.10 Å; 1 Ce at 3.60 Å |
| S3 | 2 | 1 Si at 2.11 Å; 1 Cu at 2.28 Å; 2 Ce at 2.94–3.10 Å |
| S4 | 2 | 1 Si at 2.10 Å; 1 Cu at 2.20 Å; 1 Ce at 2.84 Å |
| S5 | 2 | 1 Si at 2.11 Å; 3 Ce at 3.02–3.27 Å |
| S6 | 2 | 1 Si at 2.09 Å; 2 Ce at 2.96–2.99 Å |
| S7 | 2 | 1 Si at 2.12 Å; 2 Ce at 2.91–2.96 Å |
| S8 | 2 | 1 Si at 2.07 Å; 2 Ce at 2.84–2.97 Å |
| S9 | 2 | 1 Si at 2.04 Å; 1 Cu at 2.20 Å; 1 Ce at 2.98 Å |
| Cu1 | 2 | 3 S at 2.20–2.28 Å |
| Ce1 | 2 | 7 S at 2.91–3.11 Å; 1 S at 3.60 Å |
| Ce2 | 2 | 8 S at 2.84–3.27 Å |

The main run is in r²SCAN+U, on a 4×3×2 mesh of k-points. Its settings, its last cycles and its gradients are:

```
ENCUT = 600
LASPH = True
EDIFF = 6.4e-06
ISMEAR = 0
SIGMA = 0.03
ISPIN = 2
LDAU = True
LDAUL = -1 -1 -1 -1 3
LDAUU = 0.0 0.0 0.0 0.0 6.3
METAGGA = R2SCAN
LEFG = True

       N       E                     dE             d eps       ncg     rms          rms(c)
DAV:  60    -0.391581849941E+03   -0.51352E-04   -0.48049E-05 10130   0.352E-02    0.397E-02
DAV:  61    -0.391581866365E+03   -0.16424E-04   -0.11236E-05  7720   0.153E-02    0.402E-02
DAV:  62    -0.391581864737E+03    0.16278E-05   -0.28641E-06  6650   0.148E-02
   1 F= -.39158186E+03 E0= -.39158186E+03  d E =-.332908E-52  mag=    -0.0000

Electric field gradients (V/A^2)
---------------------------------------------------------------------
 ion       V_xx      V_yy      V_zz      V_xy      V_xz      V_yz
---------------------------------------------------------------------
   1      27.695    19.438   -47.133    75.121    37.731    34.506
   2      27.695    19.438   -47.133   -75.121    37.731   -34.506
   3      -8.975     6.651     2.324   -17.657   -19.868    14.255
   4       8.051   -16.700     8.649    11.366    16.727     7.942
   5       8.051   -16.700     8.649   -11.366    16.727    -7.942
   6      -8.975     6.651     2.324    17.657   -19.868   -14.255
   7     -27.684    13.901    13.783     4.955    14.587     1.785
   8     -27.684    13.901    13.783    -4.955    14.587    -1.785
   9     -43.803    39.658     4.145   -20.367    64.750   -47.666
  10     -41.478   -35.040    76.519    55.090   -41.397    -1.237
  11     -41.478   -35.040    76.519   -55.090   -41.397     1.237
  12     -43.803    39.658     4.145    20.367    64.750    47.666
  13      -4.462     8.717    -4.256   -49.381   -27.452    36.633
  14      51.906   -42.127    -9.779    26.786    61.239    46.974
  15      51.906   -42.127    -9.779   -26.786    61.239   -46.974
  16      -4.462     8.717    -4.256    49.381   -27.452   -36.633
  17     -20.052   -17.369    37.421   -16.193   -46.241    40.384
  18      36.276   -12.565   -23.711    58.310    31.920    32.281
  19      36.276   -12.565   -23.711   -58.310    31.920   -32.281
  20     -20.052   -17.369    37.421    16.193   -46.241   -40.384
  21     -31.215    -7.288    38.504   -19.930   -32.467    55.188
  22     -31.215    -7.288    38.504    19.930   -32.467   -55.188
  23       0.055    46.117   -46.172   -45.383    18.848   -43.375
  24       0.055    46.117   -46.172    45.383    18.848    43.375
  25      66.249   -40.109   -26.140    13.585   -54.982    28.815
  26      66.249   -40.109   -26.140   -13.585   -54.982   -28.815
  27      68.053   -37.168   -30.884    50.731   -32.809   -19.016
  28      68.053   -37.168   -30.884   -50.731   -32.809    19.016
  29     -34.360    34.674    -0.314     9.035   -26.229     5.348
  30     -31.835    65.623   -33.787    21.971    62.304    -6.087
  31     -31.835    65.623   -33.787   -21.971    62.304     6.087
  32     -34.360    34.674    -0.314    -9.035   -26.229    -5.348
```

For an error bar it is repeated in LAK+U, on a 4×3×2 mesh of k-points. Its settings, its last cycles and its gradients are:

```
ENCUT = 600
LASPH = True
EDIFF = 6.4e-06
ISMEAR = 0
SIGMA = 0.03
ISPIN = 2
LDAU = True
LDAUL = -1 -1 -1 -1 3
LDAUU = 0.0 0.0 0.0 0.0 6.3
METAGGA = LAK
LEFG = True

       N       E                     dE             d eps       ncg     rms          rms(c)
DAV:  43     0.591261640087E+02   -0.70891E-04   -0.17533E-04 11160   0.428E-02    0.205E-01
DAV:  44     0.591258494903E+02   -0.31452E-03   -0.34641E-05 10104   0.539E-02    0.203E-01
DAV:  45     0.591258433945E+02   -0.60958E-05   -0.14692E-05  8592   0.169E-02
   1 F= 0.59125843E+02 E0= 0.59125843E+02  d E =-.135671E-15  mag=     0.0000

Electric field gradients (V/A^2)
---------------------------------------------------------------------
 ion       V_xx      V_yy      V_zz      V_xy      V_xz      V_yz
---------------------------------------------------------------------
   1      28.081    19.696   -47.777    76.088    37.635    35.119
   2      28.081    19.696   -47.777   -76.088    37.635   -35.119
   3      -9.311     6.898     2.412   -18.250   -20.089    14.464
   4       8.130   -17.127     8.996    11.215    17.262     8.149
   5       8.130   -17.127     8.996   -11.215    17.262    -8.149
   6      -9.311     6.898     2.412    18.250   -20.089   -14.464
   7     -28.377    14.517    13.859     4.393    15.540     1.311
   8     -28.377    14.517    13.859    -4.393    15.540    -1.311
   9     -44.584    41.340     3.244   -20.407    71.005   -49.861
  10     -42.960   -36.655    79.615    57.119   -43.928    -2.360
  11     -42.960   -36.655    79.615   -57.119   -43.928     2.360
  12     -44.584    41.340     3.244    20.407    71.005    49.861
  13      -2.190    10.247    -8.057   -53.226   -30.299    40.227
  14      56.078   -46.838    -9.240    29.033    63.883    47.268
  15      56.078   -46.838    -9.240   -29.033    63.883   -47.268
  16      -2.190    10.247    -8.057    53.226   -30.299   -40.227
  17     -19.323   -20.178    39.501   -18.294   -49.552    45.595
  18      37.393   -12.958   -24.435    63.779    31.302    33.488
  19      37.393   -12.958   -24.435   -63.779    31.302   -33.488
  20     -19.323   -20.178    39.501    18.294   -49.552   -45.595
  21     -32.725    -8.434    41.159   -22.237   -34.382    59.741
  22     -32.725    -8.434    41.159    22.237   -34.382   -59.741
  23      -1.815    49.279   -47.464   -47.808    18.632   -45.377
  24      -1.815    49.279   -47.464    47.808    18.632    45.377
  25      70.268   -42.565   -27.703    13.317   -57.352    26.390
  26      70.268   -42.565   -27.703   -13.317   -57.352   -26.390
  27      74.259   -40.600   -33.659    56.281   -35.954   -19.964
  28      74.259   -40.600   -33.659   -56.281   -35.954    19.964
  29     -38.395    39.450    -1.055    15.404   -26.127     8.524
  30     -65.062    51.297    13.765    32.811    54.739   -76.763
  31     -65.062    51.297    13.765   -32.811    54.739    76.763
  32     -38.395    39.450    -1.055   -15.404   -26.127    -8.524
```

VASP's hyperfine couplings need a net moment, so for those the cell is run in r²SCAN with its spins parallel, as a strong field would leave them.

```
       N       E                     dE             d eps       ncg     rms          rms(c)
DAV:  97    -0.391621322303E+03    0.15032E-04   -0.70658E-06  6816   0.127E-02    0.592E-02
DAV:  98    -0.391621312301E+03    0.10002E-04   -0.42644E-06  6160   0.897E-03    0.590E-02
DAV:  99    -0.391621311349E+03    0.95243E-06   -0.11115E-06  5600   0.614E-03
   1 F= -.39162131E+03 E0= -.39162131E+03  d E =-.638485E-38  mag=     4.0000
```

In r²SCAN, every nucleus was given a gyromagnetic ratio of 1 MHz/T, so a coupling in MHz, times half of the cell's moment of 4.000 μB, is a field in tesla.

```
Fermi contact (isotropic) hyperfine coupling parameter (MHz)
 -------------------------------------------------------------
  ion      A_pw      A_1PS     A_1AE     A_1c      A_tot
 -------------------------------------------------------------
   1      -0.002    -0.002    -0.006     0.001    -0.006
   2      -0.002    -0.002    -0.006     0.001    -0.006
   3      -0.000    -0.000     0.098     0.001     0.098
   4      -0.000    -0.000     0.062     0.001     0.062
   5      -0.000    -0.000     0.062     0.001     0.062
   6      -0.000    -0.000     0.098     0.001     0.098
   7      -0.000    -0.000     0.007     0.000     0.007
   8      -0.000    -0.000     0.007     0.000     0.007
   9       0.002     0.002    -0.070     0.003    -0.070
  10       0.002     0.002    -0.082     0.004    -0.082
  11       0.002     0.002    -0.082     0.004    -0.082
  12       0.002     0.002    -0.070     0.003    -0.070
  13       0.004     0.004    -0.196     0.007    -0.196
  14       0.003     0.003    -0.180     0.005    -0.180
  15       0.003     0.003    -0.180     0.005    -0.180
  16       0.004     0.004    -0.196     0.007    -0.196
  17       0.004     0.004    -0.156     0.008    -0.156
  18       0.005     0.005    -0.164     0.009    -0.164
  19       0.005     0.005    -0.164     0.009    -0.164
  20       0.004     0.004    -0.156     0.008    -0.156
  21       0.004     0.004    -0.196     0.008    -0.196
  22       0.004     0.004    -0.196     0.008    -0.196
  23       0.005     0.005    -0.172     0.008    -0.171
  24       0.005     0.005    -0.172     0.008    -0.171
  25       0.002     0.002    -0.172     0.003    -0.172
  26       0.002     0.002    -0.172     0.003    -0.172
  27      -0.038    -0.038    -0.101     0.017    -0.100
  28      -0.038    -0.038    -0.101     0.017    -0.100
  29       5.226     5.250    21.247   -21.259    21.222
  30       5.219     5.244    21.166   -21.234    21.142
  31       5.219     5.244    21.166   -21.234    21.142
  32       5.226     5.250    21.247   -21.259    21.222

Dipolar hyperfine coupling parameters (MHz)
 ---------------------------------------------------------------------
  ion      A_xx      A_yy      A_zz      A_xy      A_xz      A_yz
 ---------------------------------------------------------------------
   1      -0.008     0.000     0.008     0.003    -0.002    -0.004
   2      -0.008     0.000     0.008    -0.003    -0.002     0.004
   3       0.014    -0.009    -0.005     0.004     0.002     0.004
   4       0.017    -0.005    -0.012    -0.002    -0.000    -0.006
   5       0.017    -0.005    -0.012     0.002    -0.000     0.006
   6       0.014    -0.009    -0.005    -0.004     0.002    -0.004
   7      -0.008    -0.008     0.016    -0.008    -0.002     0.009
   8      -0.008    -0.008     0.016     0.008    -0.002    -0.009
   9      -0.013     0.001     0.012    -0.005     0.011    -0.003
  10      -0.026     0.005     0.021     0.015    -0.012     0.005
  11      -0.026     0.005     0.021    -0.015    -0.012    -0.005
  12      -0.013     0.001     0.012     0.005     0.011     0.003
  13       0.006    -0.005    -0.000    -0.016     0.002     0.027
  14      -0.009     0.008     0.001     0.006     0.032     0.019
  15      -0.009     0.008     0.001    -0.006     0.032    -0.019
  16       0.006    -0.005    -0.000     0.016     0.002    -0.027
  17      -0.007     0.007    -0.000    -0.018    -0.009     0.004
  18       0.011     0.021    -0.032     0.031     0.014     0.016
  19       0.011     0.021    -0.032    -0.031     0.014    -0.016
  20      -0.007     0.007    -0.000     0.018    -0.009    -0.004
  21      -0.004     0.013    -0.009     0.005    -0.005     0.016
  22      -0.004     0.013    -0.009    -0.005    -0.005    -0.016
  23      -0.032     0.023     0.008    -0.033    -0.008    -0.002
  24      -0.032     0.023     0.008     0.033    -0.008     0.002
  25       0.008    -0.003    -0.006     0.008    -0.010     0.010
  26       0.008    -0.003    -0.006    -0.008    -0.010    -0.010
  27       0.018    -0.019     0.001     0.012    -0.015    -0.010
  28       0.018    -0.019     0.001    -0.012    -0.015     0.010
  29       0.004     0.101    -0.105    -0.092    -0.102     0.110
  30      -0.123    -0.110     0.233     0.185     0.181    -0.169
  31      -0.123    -0.110     0.233    -0.185     0.181     0.169
  32       0.004     0.101    -0.105     0.092    -0.102    -0.110
```

VASP's hyperfine couplings need a net moment, so for those the cell is run in LAK with its spins parallel, as a strong field would leave them.

```
       N       E                     dE             d eps       ncg     rms          rms(c)
DAV:   3     0.587989034025E+02    0.46137E-04   -0.14594E-04 10503   0.844E-02    0.162E-02
DAV:   4     0.587988955112E+02   -0.78914E-05   -0.50707E-05  9291   0.242E-02    0.157E-02
DAV:   5     0.587988924789E+02   -0.30322E-05   -0.49227E-06  7200   0.155E-02
   1 F= 0.58798892E+02 E0= 0.58798892E+02  d E =-.114581E-68  mag=     4.0000
```

In LAK, every nucleus was given a gyromagnetic ratio of 1 MHz/T, so a coupling in MHz, times half of the cell's moment of 4.000 μB, is a field in tesla.

```
Fermi contact (isotropic) hyperfine coupling parameter (MHz)
 -------------------------------------------------------------
  ion      A_pw      A_1PS     A_1AE     A_1c      A_tot
 -------------------------------------------------------------
   1      -0.003    -0.003    -0.012     0.003    -0.012
   2      -0.003    -0.003    -0.012     0.003    -0.012
   3      -0.000    -0.000     0.100     0.001     0.100
   4      -0.000    -0.000     0.088     0.001     0.088
   5      -0.000    -0.000     0.088     0.001     0.088
   6      -0.000    -0.000     0.100     0.001     0.100
   7       0.000     0.000     0.006     0.000     0.006
   8       0.000     0.000     0.006     0.000     0.006
   9       0.002     0.002    -0.108     0.003    -0.108
  10       0.003     0.002    -0.103     0.004    -0.103
  11       0.003     0.002    -0.103     0.004    -0.103
  12       0.002     0.002    -0.108     0.003    -0.108
  13       0.005     0.005    -0.292     0.008    -0.292
  14       0.004     0.004    -0.216     0.006    -0.216
  15       0.004     0.004    -0.216     0.006    -0.216
  16       0.005     0.005    -0.292     0.008    -0.292
  17       0.005     0.005    -0.248     0.008    -0.248
  18       0.005     0.005    -0.238     0.009    -0.238
  19       0.005     0.005    -0.238     0.009    -0.238
  20       0.005     0.005    -0.248     0.008    -0.248
  21       0.005     0.005    -0.258     0.009    -0.258
  22       0.005     0.005    -0.258     0.009    -0.258
  23       0.005     0.005    -0.228     0.009    -0.227
  24       0.005     0.005    -0.228     0.009    -0.227
  25       0.003     0.003    -0.219     0.004    -0.219
  26       0.003     0.003    -0.219     0.004    -0.219
  27      -0.044    -0.044    -0.125     0.020    -0.125
  28      -0.044    -0.044    -0.125     0.020    -0.125
  29       5.174     5.245   -20.123   -21.339   -20.194
  30       5.156     5.227   -20.361   -21.269   -20.432
  31       5.156     5.227   -20.361   -21.269   -20.432
  32       5.174     5.245   -20.123   -21.339   -20.194

Dipolar hyperfine coupling parameters (MHz)
 ---------------------------------------------------------------------
  ion      A_xx      A_yy      A_zz      A_xy      A_xz      A_yz
 ---------------------------------------------------------------------
   1      -0.008     0.000     0.008     0.004    -0.002    -0.004
   2      -0.008     0.000     0.008    -0.004    -0.002     0.004
   3       0.013    -0.009    -0.004     0.004     0.002     0.004
   4       0.016    -0.004    -0.012    -0.001    -0.001    -0.005
   5       0.016    -0.004    -0.012     0.001    -0.001     0.005
   6       0.013    -0.009    -0.004    -0.004     0.002    -0.004
   7      -0.008    -0.008     0.016    -0.008    -0.002     0.008
   8      -0.008    -0.008     0.016     0.008    -0.002    -0.008
   9      -0.018     0.005     0.013    -0.005     0.017    -0.004
  10      -0.027     0.006     0.021     0.013    -0.013     0.006
  11      -0.027     0.006     0.021    -0.013    -0.013    -0.006
  12      -0.018     0.005     0.013     0.005     0.017     0.004
  13      -0.002    -0.003     0.005    -0.020    -0.008     0.022
  14      -0.013     0.008     0.005     0.010     0.032     0.015
  15      -0.013     0.008     0.005    -0.010     0.032    -0.015
  16      -0.002    -0.003     0.005     0.020    -0.008    -0.022
  17      -0.005     0.006    -0.000    -0.008    -0.010     0.014
  18       0.005     0.019    -0.024     0.033     0.009     0.014
  19       0.005     0.019    -0.024    -0.033     0.009    -0.014
  20      -0.005     0.006    -0.000     0.008    -0.010    -0.014
  21      -0.012     0.014    -0.002    -0.003    -0.007     0.014
  22      -0.012     0.014    -0.002     0.003    -0.007    -0.014
  23      -0.021     0.031    -0.010    -0.027    -0.002    -0.004
  24      -0.021     0.031    -0.010     0.027    -0.002     0.004
  25       0.016    -0.011    -0.005     0.005    -0.010    -0.006
  26       0.016    -0.011    -0.005    -0.005    -0.010     0.006
  27       0.018    -0.020     0.002     0.018    -0.016    -0.012
  28       0.018    -0.020     0.002    -0.018    -0.016     0.012
  29       0.451    -0.060    -0.392    -0.048    -0.050     0.062
  30      -0.149    -0.030     0.179     0.109     0.088    -0.125
  31      -0.149    -0.030     0.179    -0.109     0.088     0.125
  32       0.451    -0.060    -0.392     0.048    -0.050    -0.062
```

At Cu1, atom 27 of the table, the tensor's principal values are -40.19, -59.17 and 99.36 V/Å². As 1 V/Å² is 10²⁰ V/m², Vzz = 9.936×10²¹ V/m², and η = |-4.019 − (-5.917)|/9.936 = 0.19. Its coupling is C_Q = eQVzz/h = 0.02418 × (-220) × (9.936) = -52.857 MHz.

| Site | Atoms | Vzz (10²¹ V/m²) | η |
| --- | --- | --- | --- |
| F1 | 2 | +11.493 ± 0.132 | 0.10 ± <0.01 |
| Si1 | 2 | +3.484 ± 0.071 | 0.46 ± <0.01 |
| Si2 | 2 | +2.915 ± 0.067 | 0.46 ± 0.01 |
| Si3 | 2 | -3.268 ± 0.109 | 0.23 ± 0.03 |
| S1 | 2 | +9.569 ± 0.525 | 0.88 ± 0.04 |
| S2 | 2 | -9.855 ± 0.375 | 0.88 ± 0.02 |
| S3 | 2 | +7.747 ± 0.732 | 0.24 ± 0.05 |
| S4 | 2 | +10.536 ± 0.568 | 0.48 ± 0.03 |
| S5 | 2 | +8.193 ± 0.746 | 0.17 ± 0.02 |
| S6 | 2 | +9.221 ± 0.509 | 0.22 ± 0.03 |
| S7 | 2 | +8.756 ± 0.669 | 0.03 ± <0.01 |
| S8 | 2 | +9.011 ± 0.444 | 0.41 ± 0.02 |
| S9 | 2 | +9.187 ± 0.485 | 0.71 ± 0.08 |
| Cu1 | 2 | +9.936 ± 0.958 | 0.19 ± <0.01 |

| Site | Nucleus | C_Q (MHz) | Lines with no applied or hyperfine field (MHz) |
| --- | --- | --- | --- |
| S1 | ³³S | -16.06 ± 0.88 | 9.00 |
| S2 | ³³S | +16.54 ± 0.63 | 9.27 |
| S3 | ³³S | -13.00 ± 1.23 | 6.56 |
| S4 | ³³S | -17.68 ± 0.95 | 9.17 |
| S5 | ³³S | -13.75 ± 1.25 | 6.91 |
| S6 | ³³S | -15.47 ± 0.85 | 7.80 |
| S7 | ³³S | -14.69 ± 1.12 | 7.35 |
| S8 | ³³S | -15.12 ± 0.75 | 7.77 |
| S9 | ³³S | -15.42 ± 0.81 | 8.32 |
| Cu1 | ⁶³Cu | -52.9 ± 5.1 | 26.6 |

A contact field is the valence coupling A_tot and the core's A_1c together. The table's values are r²SCAN's, but for its last column. At S3 the field is (-0.196 + (0.007)) × 2.000 = -0.38 T. A negative field opposes the cell's net magnetic moment. Moments are those inside a sphere round each atom.

| Site | Moment (μB) | Valence part (T) | Core part (T) | Contact field (T) | Largest dipolar part (T) | Contact field in LAK (T) |
| --- | --- | --- | --- | --- | --- | --- |
| F1 | +0.000 | -0.01 | +0.00 | -0.01 ± 0.01 | +0.02 | -0.02 |
| Si1 | +0.000 | +0.20 | +0.00 | +0.20 ± <0.01 | +0.03 | +0.20 |
| Si2 | +0.000 | +0.12 | +0.00 | +0.13 ± 0.05 | +0.03 | +0.18 |
| Si3 | +0.000 | +0.01 | +0.00 | +0.01 ± <0.01 | +0.04 | +0.01 |
| S1 | -0.002 | -0.14 | +0.01 | -0.13 ± 0.08 | -0.04 | -0.21 |
| S2 | -0.003 | -0.16 | +0.01 | -0.16 ± 0.04 | -0.07 | -0.20 |
| S3 | -0.005 | -0.39 | +0.01 | -0.38 ± 0.19 | -0.07 | -0.57 |
| S4 | -0.004 | -0.36 | +0.01 | -0.35 ± 0.07 | +0.08 | -0.42 |
| S5 | -0.005 | -0.31 | +0.02 | -0.30 ± 0.18 | +0.05 | -0.48 |
| S6 | -0.005 | -0.33 | +0.02 | -0.31 ± 0.15 | +0.11 | -0.46 |
| S7 | -0.005 | -0.39 | +0.02 | -0.38 ± 0.12 | +0.04 | -0.50 |
| S8 | -0.005 | -0.34 | +0.02 | -0.33 ± 0.11 | -0.10 | -0.44 |
| S9 | -0.003 | -0.34 | +0.01 | -0.34 ± 0.09 | -0.04 | -0.43 |
| Cu1 | -0.003 | -0.20 | +0.03 | -0.17 ± 0.04 | +0.06 | -0.21 |

### Ce3CuSiS7, a competing phase

Within 0.02 Å its space group is P63, and its cell of 24 atoms has these vectors in Å, which fix x, y and z: a₁ = (0.0000, 0.0000, 5.7565); a₂ = (10.2217, 0.0000, 0.0000); a₃ = (-5.1109, 8.8523, 0.0000). Each atom's number in VASP's tables for this cell (a supercell has its own), its site and its fractional coordinates are:

```
  1 Si1   0.33674 0.66667 0.33333
  2 Si1   0.83674 0.33333 0.66667
  3 S1    0.73622 0.08618 0.24862
  4 S2    0.97576 0.41256 0.52550
  5 S2    0.47576 0.88706 0.41256
  6 S2    0.47576 0.52550 0.11294
  7 S2    0.97576 0.47450 0.88706
  8 S1    0.23622 0.83756 0.08618
  9 S1    0.23622 0.24862 0.16243
 10 S1    0.23622 0.91382 0.75138
 11 S2    0.97576 0.11294 0.58744
 12 S1    0.73622 0.75138 0.83756
 13 S2    0.47576 0.58744 0.47450
 14 S3    0.47215 0.33333 0.66667
 15 S3    0.97215 0.66667 0.33333
 16 S1    0.73622 0.16243 0.91382
 17 Cu1   0.72507 0.00000 0.00000
 18 Cu1   0.22507 0.00000 0.00000
 19 Ce1   0.75201 0.35795 0.23302
 20 Ce1   0.25201 0.12494 0.35795
 21 Ce1   0.25201 0.23302 0.87506
 22 Ce1   0.75201 0.76698 0.12494
 23 Ce1   0.25201 0.64204 0.76698
 24 Ce1   0.75201 0.87506 0.64204
```

| Site | Atoms in the cell | Neighbours (within 1.2 times either atom's nearest, as they are or scaled by covalent radii, with no atom but hydrogen between; a cation among anions lists only those) |
| --- | --- | --- |
| Si1 | 2 | 4 S at 2.10–2.13 Å |
| S1 | 6 | 1 Cu at 2.24 Å; 4 Ce at 2.85–3.13 Å |
| S2 | 6 | 1 Si at 2.13 Å; 3 Ce at 2.89–3.04 Å |
| S3 | 2 | 1 Si at 2.10 Å; 3 Ce at 3.06 Å |
| Cu1 | 2 | 3 S at 2.24 Å |
| Ce1 | 6 | 8 S at 2.85–3.13 Å |

The main run is in r²SCAN+U, on a 4×3×3 mesh of k-points. Its settings, its last cycles and its gradients are:

```
ENCUT = 600
LASPH = True
EDIFF = 7.2e-06
ISMEAR = 0
SIGMA = 0.03
ISPIN = 2
LDAU = True
LDAUL = -1 -1 -1 3
LDAUU = 0.0 0.0 0.0 6.3
METAGGA = R2SCAN
LEFG = True
LHYPERFINE = True
NGYROMAG = 1 1 1 1

       N       E                     dE             d eps       ncg     rms          rms(c)
DAV:   3    -0.377419075350E+03   -0.84961E-06   -0.24362E-06  4608   0.148E-02    0.113E-02
DAV:   4    -0.377419077540E+03   -0.21909E-05   -0.34218E-06  4368   0.183E-02    0.816E-03
DAV:   5    -0.377419077944E+03   -0.40305E-06   -0.46021E-06  4400   0.118E-02
   1 F= -.37741908E+03 E0= -.37741908E+03  d E =-.176794E-15  mag=     6.0000

Electric field gradients (V/A^2)
---------------------------------------------------------------------
 ion       V_xx      V_yy      V_zz      V_xy      V_xz      V_yz
---------------------------------------------------------------------
   1       4.308     4.307    -8.615     0.000     0.000     0.000
   2       4.307     4.308    -8.615     0.000     0.000     0.000
   3     -21.681    29.848    -8.167    -9.292    -9.405    -0.564
   4      26.600     4.711   -31.311   -60.065    40.397   -32.670
   5      62.201   -30.890   -31.311    39.509    48.491    18.649
   6     -41.833    73.144   -31.311    20.554    -8.095   -51.320
   7     -41.832    73.143   -31.311    20.554     8.095    51.319
   8      25.013   -16.846    -8.167   -17.670    -4.214    -8.427
   9       8.920    -0.753    -8.167    26.959    -5.191     7.863
  10     -21.681    29.849    -8.167    -9.292     9.405     0.564
  11      62.201   -30.890   -31.311    39.509   -48.492   -18.649
  12       8.921    -0.753    -8.168    26.959     5.191    -7.863
  13      26.600     4.711   -31.311   -60.065   -40.396    32.670
  14     -44.128   -44.130    88.258    -0.001    -0.000    -0.000
  15     -44.129   -44.130    88.258    -0.001    -0.000    -0.000
  16      25.013   -16.846    -8.167   -17.670     4.214     8.427
  17     -43.138   -43.144    86.282    -0.007    -0.000     0.000
  18     -43.138   -43.145    86.282    -0.006     0.000     0.000
  19     -10.115   -20.232    30.348   -46.163    57.070    10.656
  20      22.275   -52.622    30.347    27.473    19.307    54.752
  21     -57.690    27.342    30.348    18.706    37.763   -44.096
  22     -57.690    27.342    30.348    18.706   -37.763    44.096
  23     -10.116   -20.232    30.348   -46.163   -57.070   -10.656
  24      22.275   -52.623    30.347    27.473   -19.306   -54.752
```

For an error bar it is repeated in LAK+U, on a 4×3×3 mesh of k-points. Its settings, its last cycles and its gradients are:

```
ENCUT = 600
LASPH = True
EDIFF = 7.2e-06
ISMEAR = 0
SIGMA = 0.03
ISPIN = 2
LDAU = True
LDAUL = -1 -1 -1 3
LDAUU = 0.0 0.0 0.0 6.3
METAGGA = LAK
LEFG = True
LHYPERFINE = True
NGYROMAG = 1 1 1 1

       N       E                     dE             d eps       ncg     rms          rms(c)
DAV: 137     0.164399883883E+03    0.10398E-02   -0.10320E-04  6976   0.690E-02    0.380E-01
DAV: 138     0.164399984383E+03    0.10050E-03   -0.27980E-05  5240   0.310E-02    0.403E-01
DAV: 139     0.164399982350E+03   -0.20326E-05   -0.95068E-06  3640   0.174E-02
   1 F= 0.16439998E+03 E0= 0.16439998E+03  d E =-.124938E-41  mag=     5.9956

Electric field gradients (V/A^2)
---------------------------------------------------------------------
 ion       V_xx      V_yy      V_zz      V_xy      V_xz      V_yz
---------------------------------------------------------------------
   1       4.406     4.405    -8.811     0.003     0.001     0.001
   2       4.405     4.406    -8.811     0.003    -0.000    -0.000
   3     -17.942    28.429   -10.487    -7.638   -11.631    -1.781
   4      28.864     3.531   -32.395   -63.805    44.084   -34.099
   5      65.121   -32.726   -32.395    42.870    51.572    21.128
   6     -45.392    77.787   -32.395    20.933    -7.489   -55.228
   7     -45.391    77.786   -32.395    20.933     7.488    55.227
   8      23.452   -12.966   -10.485   -16.266    -4.274   -10.965
   9      10.223     0.264   -10.487    23.898    -7.358     9.182
  10     -17.942    28.430   -10.488    -7.638    11.631     1.781
  11      65.121   -32.726   -32.395    42.871   -51.573   -21.128
  12      10.223     0.265   -10.488    23.899     7.358    -9.182
  13      28.864     3.531   -32.395   -63.805   -44.084    34.099
  14     -46.211   -46.213    92.424    -0.001    -0.000    -0.000
  15     -46.211   -46.212    92.424    -0.001    -0.000    -0.000
  16      23.452   -12.966   -10.485   -16.266     4.274    10.965
  17     -47.771   -47.779    95.550    -0.008    -0.000    -0.000
  18     -47.771   -47.779    95.550    -0.007     0.000     0.000
  19     -18.224     0.357    17.868   -64.899   109.406   -49.708
  20      51.910   -69.781    17.871    24.394    97.744    69.894
  21     -60.492    42.621    17.871    40.488    11.660  -119.605
  22     -60.492    42.621    17.871    40.487   -11.660   119.605
  23     -18.224     0.357    17.868   -64.899  -109.406    49.708
  24      51.910   -69.781    17.871    24.394   -97.744   -69.894
```

In r²SCAN, every nucleus was given a gyromagnetic ratio of 1 MHz/T, so a coupling in MHz, times half of the cell's moment of 6.000 μB, is a field in tesla.

```
Fermi contact (isotropic) hyperfine coupling parameter (MHz)
 -------------------------------------------------------------
  ion      A_pw      A_1PS     A_1AE     A_1c      A_tot
 -------------------------------------------------------------
   1      -0.000    -0.000     0.067     0.001     0.067
   2      -0.000    -0.000     0.067     0.001     0.067
   3       0.007     0.007    -0.309     0.012    -0.309
   4       0.003     0.003    -0.178     0.004    -0.178
   5       0.003     0.003    -0.178     0.004    -0.178
   6       0.003     0.003    -0.178     0.004    -0.178
   7       0.003     0.003    -0.178     0.004    -0.178
   8       0.007     0.007    -0.309     0.012    -0.309
   9       0.007     0.007    -0.309     0.012    -0.309
  10       0.007     0.007    -0.309     0.012    -0.309
  11       0.003     0.003    -0.178     0.004    -0.178
  12       0.007     0.007    -0.309     0.012    -0.309
  13       0.003     0.003    -0.178     0.004    -0.178
  14       0.002     0.002    -0.154     0.003    -0.154
  15       0.002     0.002    -0.154     0.003    -0.154
  16       0.007     0.007    -0.309     0.012    -0.309
  17      -0.072    -0.072    -0.053     0.031    -0.053
  18      -0.072    -0.072    -0.053     0.031    -0.053
  19       3.460     3.476    13.937   -14.077    13.920
  20       3.460     3.476    13.937   -14.077    13.921
  21       3.460     3.476    13.937   -14.077    13.921
  22       3.460     3.476    13.937   -14.077    13.921
  23       3.460     3.476    13.937   -14.077    13.921
  24       3.460     3.476    13.937   -14.077    13.921

Dipolar hyperfine coupling parameters (MHz)
 ---------------------------------------------------------------------
  ion      A_xx      A_yy      A_zz      A_xy      A_xz      A_yz
 ---------------------------------------------------------------------
   1      -0.001    -0.001     0.003    -0.000    -0.000     0.000
   2      -0.001    -0.001     0.003    -0.000     0.000    -0.000
   3      -0.022     0.013     0.010    -0.014    -0.000    -0.001
   4      -0.001     0.011    -0.010    -0.009     0.003     0.010
   5       0.016    -0.006    -0.010    -0.001    -0.007     0.007
   6       0.000     0.010    -0.010     0.010     0.010     0.003
   7       0.000     0.010    -0.010     0.010    -0.010    -0.003
   8       0.016    -0.026     0.010    -0.008     0.001    -0.001
   9      -0.008    -0.002     0.010     0.022    -0.001    -0.000
  10      -0.022     0.013     0.010    -0.014     0.000     0.001
  11       0.016    -0.006    -0.010    -0.001     0.007    -0.007
  12      -0.008    -0.002     0.010     0.022     0.001     0.000
  13      -0.001     0.011    -0.010    -0.009    -0.003    -0.010
  14      -0.004    -0.004     0.007    -0.000     0.000     0.000
  15      -0.004    -0.004     0.007     0.000     0.000     0.000
  16       0.016    -0.026     0.010    -0.008    -0.001     0.001
  17      -0.024    -0.024     0.048    -0.000    -0.000    -0.000
  18      -0.024    -0.024     0.048    -0.000     0.000     0.000
  19      -0.140    -0.025     0.165    -0.184     0.159    -0.110
  20       0.106    -0.271     0.165     0.042     0.175     0.083
  21      -0.213     0.048     0.165     0.142    -0.016    -0.193
  22      -0.213     0.048     0.165     0.142     0.016     0.193
  23      -0.140    -0.025     0.165    -0.184    -0.159     0.110
  24       0.106    -0.271     0.165     0.042    -0.175    -0.083
```

In LAK, every nucleus was given a gyromagnetic ratio of 1 MHz/T, so a coupling in MHz, times half of the cell's moment of 5.996 μB, is a field in tesla.

```
Fermi contact (isotropic) hyperfine coupling parameter (MHz)
 -------------------------------------------------------------
  ion      A_pw      A_1PS     A_1AE     A_1c      A_tot
 -------------------------------------------------------------
   1      -0.000    -0.000     0.075     0.001     0.075
   2      -0.000    -0.000     0.075     0.001     0.075
   3       0.007     0.006    -0.361     0.010    -0.361
   4       0.004     0.004    -0.227     0.006    -0.227
   5       0.004     0.004    -0.227     0.006    -0.227
   6       0.004     0.004    -0.227     0.006    -0.227
   7       0.004     0.004    -0.227     0.006    -0.227
   8       0.007     0.006    -0.361     0.010    -0.361
   9       0.007     0.006    -0.361     0.010    -0.361
  10       0.007     0.006    -0.361     0.010    -0.361
  11       0.004     0.004    -0.227     0.006    -0.227
  12       0.007     0.006    -0.361     0.010    -0.361
  13       0.004     0.004    -0.227     0.006    -0.227
  14       0.004     0.003    -0.228     0.005    -0.228
  15       0.004     0.003    -0.228     0.005    -0.228
  16       0.007     0.006    -0.361     0.010    -0.361
  17      -0.051    -0.051    -0.040     0.038    -0.041
  18      -0.051    -0.051    -0.040     0.038    -0.041
  19       3.410     3.454    -6.823   -14.034    -6.868
  20       3.410     3.454    -6.823   -14.034    -6.867
  21       3.410     3.454    -6.823   -14.034    -6.867
  22       3.410     3.454    -6.823   -14.034    -6.867
  23       3.410     3.454    -6.823   -14.034    -6.868
  24       3.410     3.454    -6.823   -14.034    -6.867

Dipolar hyperfine coupling parameters (MHz)
 ---------------------------------------------------------------------
  ion      A_xx      A_yy      A_zz      A_xy      A_xz      A_yz
 ---------------------------------------------------------------------
   1      -0.001    -0.001     0.002    -0.000    -0.000    -0.000
   2      -0.001    -0.001     0.002    -0.000     0.000     0.000
   3      -0.009     0.003     0.006     0.001     0.004    -0.001
   4       0.002     0.009    -0.011    -0.020     0.002     0.002
   5       0.025    -0.013    -0.011     0.007    -0.001     0.003
   6      -0.010     0.021    -0.011     0.013     0.003    -0.001
   7      -0.010     0.021    -0.011     0.013    -0.003     0.001
   8      -0.000    -0.006     0.006    -0.006     0.003     0.003
   9       0.001    -0.007     0.006     0.005     0.001    -0.004
  10      -0.009     0.003     0.006     0.001    -0.004     0.001
  11       0.025    -0.013    -0.011     0.007     0.001    -0.003
  12       0.001    -0.007     0.006     0.005    -0.001     0.004
  13       0.002     0.009    -0.011    -0.020    -0.002    -0.002
  14      -0.011    -0.011     0.022     0.000     0.000    -0.000
  15      -0.011    -0.011     0.022     0.000     0.000     0.000
  16      -0.000    -0.006     0.006    -0.006    -0.003    -0.003
  17      -0.019    -0.019     0.037    -0.000     0.000     0.000
  18      -0.019    -0.019     0.037    -0.000    -0.000    -0.000
  19       0.180    -1.200     1.020     0.740    -3.360     4.078
  20      -1.496     0.476     1.020     0.227    -5.212    -0.871
  21      -0.214    -0.806     1.020    -0.967     1.851     4.949
  22      -0.214    -0.806     1.020    -0.967    -1.851    -4.949
  23       0.180    -1.200     1.020     0.740     3.360    -4.078
  24      -1.496     0.476     1.020     0.227     5.212     0.871
```

At Cu1, atom 17 of the table, the tensor's principal values are -43.13, -43.15 and 86.28 V/Å². As 1 V/Å² is 10²⁰ V/m², Vzz = 8.628×10²¹ V/m², and η = |-4.313 − (-4.315)|/8.628 = 0.00. Its coupling is C_Q = eQVzz/h = 0.02418 × (-220) × (8.628) = -45.898 MHz.

| Site | Atoms | Vzz (10²¹ V/m²) | η |
| --- | --- | --- | --- |
| Si1 | 2 | -0.862 ± 0.020 | 0.00 ± <0.01 |
| S1 | 6 | +3.150 ± 0.185 | 0.76 ± 0.08 |
| S2 | 6 | +9.764 ± 0.637 | 0.07 ± <0.01 |
| S3 | 2 | +8.826 ± 0.417 | 0.00 ± <0.01 |
| Cu1 | 2 | +8.628 ± 0.927 | 0.00 ± <0.01 |

| Site | Nucleus | C_Q (MHz) | Lines with no applied or hyperfine field (MHz) |
| --- | --- | --- | --- |
| S1 | ³³S | -5.29 ± 0.31 | 2.89 |
| S2 | ³³S | -16.38 ± 1.07 | 8.20 |
| S3 | ³³S | -14.81 ± 0.70 | 7.41 |
| Cu1 | ⁶³Cu | -45.9 ± 4.9 | 22.9 |

A contact field is the valence coupling A_tot and the core's A_1c together. The table's values are r²SCAN's, but for its last column. At S1 the field is (-0.309 + (0.012)) × 3.000 = -0.89 T. A negative field opposes the cell's net magnetic moment. Moments are those inside a sphere round each atom.

| Site | Moment (μB) | Valence part (T) | Core part (T) | Contact field (T) | Largest dipolar part (T) | Contact field in LAK (T) |
| --- | --- | --- | --- | --- | --- | --- |
| Si1 | +0.000 | +0.20 | +0.00 | +0.20 ± 0.02 | +0.01 | +0.23 |
| S1 | -0.012 | -0.93 | +0.04 | -0.89 ± 0.16 | -0.08 | -1.05 |
| S2 | -0.005 | -0.53 | +0.01 | -0.52 ± 0.14 | +0.05 | -0.66 |
| S3 | -0.004 | -0.46 | +0.01 | -0.45 ± 0.22 | +0.02 | -0.67 |
| Cu1 | -0.009 | -0.16 | +0.09 | -0.07 ± 0.06 | +0.14 | -0.01 |

### SiS2, a competing phase

Within 0.02 Å its space group is P21/c, and its cell of 12 atoms has these vectors in Å, which fix x, y and z: a₁ = (-1.4123, 0.0000, 5.6612); a₂ = (6.1742, 0.0000, 0.0275); a₃ = (0.0000, 7.8368, 0.0000). Each atom's number in VASP's tables for this cell (a supercell has its own), its site and its fractional coordinates are:

```
  1 Si1   0.61725 0.12208 0.36484
  2 Si1   0.88275 0.87792 0.86484
  3 Si1   0.38275 0.87792 0.63516
  4 Si1   0.11725 0.12208 0.13516
  5 S1    0.51263 0.22933 0.60575
  6 S1    0.98737 0.77067 0.10575
  7 S1    0.48737 0.77067 0.39425
  8 S1    0.01263 0.22933 0.89425
  9 S2    0.49076 0.25136 0.14160
 10 S2    0.00924 0.74864 0.64160
 11 S2    0.50924 0.74864 0.85840
 12 S2    0.99076 0.25136 0.35840
```

| Site | Atoms in the cell | Neighbours (within 1.2 times either atom's nearest, as they are or scaled by covalent radii, with no atom but hydrogen between; a cation among anions lists only those) |
| --- | --- | --- |
| Si1 | 4 | 4 S at 2.13–2.14 Å |
| S1 | 4 | 2 Si at 2.13 Å |
| S2 | 4 | 2 Si at 2.13–2.14 Å |

The main run is in r²SCAN, on a 4×4×3 mesh of k-points. Its settings, its last cycles and its gradients are:

```
ENCUT = 600
LASPH = True
EDIFF = 2.4e-06
ISMEAR = 0
SIGMA = 0.03
METAGGA = R2SCAN
LEFG = True

       N       E                     dE             d eps       ncg     rms          rms(c)
DAV:   5    -0.108128767628E+03   -0.33601E-04   -0.82807E-04  2300   0.106E-01    0.740E-02
DAV:   6    -0.108128764189E+03    0.34392E-05   -0.84417E-05  2176   0.392E-02    0.362E-02
DAV:   7    -0.108128766055E+03   -0.18664E-05   -0.13559E-05  2144   0.201E-02
   1 F= -.10812877E+03 E0= -.10812877E+03  d E =-.162168E-16

Electric field gradients (V/A^2)
---------------------------------------------------------------------
 ion       V_xx      V_yy      V_zz      V_xy      V_xz      V_yz
---------------------------------------------------------------------
   1       2.785    -3.785     1.000     4.053    -4.853    -0.656
   2       2.785    -3.785     1.000    -4.053    -4.853     0.656
   3       2.785    -3.785     1.000     4.053    -4.853    -0.656
   4       2.785    -3.785     1.000    -4.053    -4.853     0.656
   5      23.286    48.527   -71.814   -11.021    54.567   -77.283
   6      23.286    48.527   -71.814    11.021    54.567    77.283
   7      23.286    48.527   -71.814   -11.021    54.567   -77.283
   8      23.286    48.527   -71.814    11.021    54.567    77.283
   9     -84.068     1.795    82.273   -75.825    -0.621    50.484
  10     -84.068     1.795    82.273    75.825    -0.621   -50.484
  11     -84.068     1.795    82.273   -75.825    -0.621    50.484
  12     -84.068     1.795    82.273    75.825    -0.621   -50.484
```

For an error bar it is repeated in LAK, on a 4×4×3 mesh of k-points. Its settings, its last cycles and its gradients are:

```
ENCUT = 600
LASPH = True
EDIFF = 2.4e-06
ISMEAR = 0
SIGMA = 0.03
METAGGA = LAK
LEFG = True

       N       E                     dE             d eps       ncg     rms          rms(c)
DAV:   6    -0.430667723507E+02   -0.98058E-04   -0.22717E-04  2064   0.726E-02    0.666E-02
DAV:   7    -0.430668262152E+02   -0.53865E-04   -0.15829E-04  1940   0.720E-02    0.194E-02
DAV:   8    -0.430668247172E+02    0.14980E-05   -0.82536E-06  1880   0.137E-02
   1 F= -.43066825E+02 E0= -.43066825E+02  d E =-.928583E-12

Electric field gradients (V/A^2)
---------------------------------------------------------------------
 ion       V_xx      V_yy      V_zz      V_xy      V_xz      V_yz
---------------------------------------------------------------------
   1       3.392    -4.025     0.633     4.381    -4.919    -0.663
   2       3.392    -4.025     0.633    -4.381    -4.919     0.663
   3       3.392    -4.025     0.633     4.381    -4.919    -0.663
   4       3.392    -4.025     0.633    -4.381    -4.919     0.663
   5      26.953    49.388   -76.340    -8.430    56.418   -78.892
   6      26.953    49.388   -76.340     8.430    56.418    78.892
   7      26.953    49.388   -76.340    -8.430    56.418   -78.892
   8      26.953    49.388   -76.340     8.430    56.418    78.892
   9     -86.242     2.080    84.161   -78.642    -0.097    52.816
  10     -86.242     2.080    84.161    78.642    -0.097   -52.816
  11     -86.242     2.080    84.161   -78.642    -0.097    52.816
  12     -86.242     2.080    84.161    78.642    -0.097   -52.816
```

At S2, atom 9 of the table, the tensor's principal values are 17.88, 113.44 and -131.33 V/Å². As 1 V/Å² is 10²⁰ V/m², Vzz = -13.133×10²¹ V/m², and η = |1.788 − (11.344)|/13.133 = 0.73. Its coupling is C_Q = eQVzz/h = 0.02418 × (-69.4) × (-13.133) = 22.038 MHz.

| Site | Atoms | Vzz (10²¹ V/m²) | η |
| --- | --- | --- | --- |
| Si1 | 4 | +0.793 ± 0.045 | 0.55 ± 0.01 |
| S1 | 4 | -12.341 ± 0.565 | 0.66 ± 0.07 |
| S2 | 4 | -13.133 ± 0.434 | 0.73 ± <0.01 |

| Site | Nucleus | C_Q (MHz) | Lines with no applied or hyperfine field (MHz) |
| --- | --- | --- | --- |
| S1 | ³³S | +20.71 ± 0.95 | 11.09 |
| S2 | ³³S | +22.04 ± 0.73 | 11.95 |

### CeSiF7, a competing phase

Within 0.02 Å its space group is P21/c, and its cell of 36 atoms has these vectors in Å, which fix x, y and z: a₁ = (0.0000, -5.0536, 0.0000); a₂ = (-8.9185, 0.0000, 0.0236); a₃ = (-2.9215, 0.0000, -10.4513). Each atom's number in VASP's tables for this cell (a supercell has its own), its site and its fractional coordinates are:

```
  1 F1    0.02391 0.32439 0.46224
  2 F1    0.52390 0.17561 0.03776
  3 F1    0.97610 0.67561 0.53776
  4 F1    0.47610 0.82439 0.96224
  5 F2    0.94187 0.85923 0.93338
  6 F2    0.44187 0.64077 0.56662
  7 F2    0.05813 0.14077 0.06662
  8 F2    0.55813 0.35923 0.43338
  9 F3    0.25986 0.12856 0.87032
 10 F3    0.75986 0.37144 0.62968
 11 F3    0.74014 0.87144 0.12968
 12 F3    0.24015 0.62856 0.37032
 13 F4    0.25589 0.39397 0.04252
 14 F4    0.75589 0.10603 0.45748
 15 F4    0.74411 0.60603 0.95748
 16 F4    0.24411 0.89397 0.54252
 17 F5    0.94752 0.12145 0.65489
 18 F5    0.44752 0.37855 0.84511
 19 F5    0.05248 0.87855 0.34511
 20 F5    0.55248 0.62145 0.15489
 21 F6    0.98491 0.34571 0.87607
 22 F6    0.48491 0.15429 0.62393
 23 F6    0.01509 0.65429 0.12393
 24 F6    0.51509 0.84571 0.37607
 25 F7    0.81747 0.33230 0.21976
 26 F7    0.31747 0.16770 0.28024
 27 F7    0.18253 0.66770 0.78024
 28 F7    0.68253 0.83230 0.71976
 29 Si1   0.75345 0.24026 0.54324
 30 Si1   0.25345 0.25974 0.95676
 31 Si1   0.24655 0.75974 0.45676
 32 Si1   0.74655 0.74026 0.04324
 33 Ce1   0.24237 0.42776 0.25750
 34 Ce1   0.74237 0.07224 0.24250
 35 Ce1   0.75763 0.57224 0.74250
 36 Ce1   0.25763 0.92776 0.75750
```

| Site | Atoms in the cell | Neighbours (within 1.2 times either atom's nearest, as they are or scaled by covalent radii, with no atom but hydrogen between; a cation among anions lists only those) |
| --- | --- | --- |
| F1 | 4 | 1 Si at 1.69 Å; 1 Ce at 2.43 Å |
| F2 | 4 | 1 Si at 1.69 Å; 1 Ce at 2.44 Å; 1 F at 2.73 Å |
| F3 | 4 | 1 Si at 1.68 Å; 1 Ce at 2.42 Å |
| F4 | 4 | 1 Si at 1.70 Å; 1 Ce at 2.43 Å |
| F5 | 4 | 1 Si at 1.69 Å; 1 Ce at 2.38 Å |
| F6 | 4 | 1 Si at 1.68 Å; 1 Ce at 2.44 Å |
| F7 | 4 | 2 Ce at 2.30–2.39 Å; 1 F at 2.73 Å |
| Si1 | 4 | 6 F at 1.68–1.70 Å |
| Ce1 | 4 | 8 F at 2.30–2.44 Å |

The main run is in r²SCAN+U, on a 5×3×3 mesh of k-points. Its settings, its last cycles and its gradients are:

```
ENCUT = 600
LASPH = True
EDIFF = 7.2e-06
ISMEAR = 0
SIGMA = 0.03
ISPIN = 2
LDAU = True
LDAUL = -1 -1 3
LDAUU = 0.0 0.0 6.3
METAGGA = R2SCAN
LEFG = True
LHYPERFINE = True
NGYROMAG = 1 1 1

       N       E                     dE             d eps       ncg     rms          rms(c)
DAV:  42    -0.382740208852E+03   -0.15529E-03   -0.50453E-04 10756   0.644E-02    0.944E-02
DAV:  43    -0.382740234465E+03   -0.25612E-04   -0.18811E-05  8784   0.219E-02    0.917E-02
DAV:  44    -0.382740233020E+03    0.14449E-05   -0.73559E-06  7080   0.138E-02
   1 F= -.38274023E+03 E0= -.38274023E+03  d E =-.372979E-26  mag=     4.0000

Electric field gradients (V/A^2)
---------------------------------------------------------------------
 ion       V_xx      V_yy      V_zz      V_xy      V_xz      V_yz
---------------------------------------------------------------------
   1     -52.447    47.256     5.191    43.804   -33.411   -87.805
   2     -52.447    47.256     5.191   -43.804   -33.411    87.805
   3     -52.447    47.256     5.191    43.804   -33.411   -87.805
   4     -52.447    47.256     5.191   -43.804   -33.411    87.805
   5     -32.880     0.669    32.211    44.363   -56.369   -90.243
   6     -32.880     0.669    32.211   -44.363   -56.369    90.243
   7     -32.880     0.669    32.211    44.363   -56.369   -90.243
   8     -32.880     0.669    32.211   -44.363   -56.369    90.243
   9      81.798   -66.616   -15.182    -4.674    96.785    -2.628
  10      81.798   -66.616   -15.182     4.674    96.785     2.628
  11      81.798   -66.616   -15.182    -4.674    96.785    -2.628
  12      81.798   -66.616   -15.182     4.674    96.785     2.628
  13      61.929   -70.756     8.827     3.239    92.624     1.331
  14      61.929   -70.756     8.827    -3.239    92.624    -1.331
  15      61.929   -70.756     8.827     3.239    92.624     1.331
  16      61.929   -70.756     8.827    -3.239    92.624    -1.331
  17     -25.149    -0.263    25.412   -59.569   -62.690    77.336
  18     -25.149    -0.263    25.412    59.569   -62.690   -77.336
  19     -25.149    -0.263    25.412   -59.569   -62.690    77.336
  20     -25.149    -0.263    25.412    59.569   -62.690   -77.336
  21     -36.395    47.393   -10.997   -58.186   -43.461    80.749
  22     -36.395    47.393   -10.997    58.186   -43.461   -80.749
  23     -36.395    47.393   -10.997   -58.186   -43.461    80.749
  24     -36.395    47.393   -10.997    58.186   -43.461   -80.749
  25      10.563    25.713   -36.277    13.206     0.709     7.883
  26      10.563    25.713   -36.277   -13.206     0.709    -7.883
  27      10.563    25.713   -36.277    13.206     0.709     7.883
  28      10.563    25.713   -36.277   -13.206     0.709    -7.883
  29       0.833     0.004    -0.837    -1.329     0.930     2.056
  30       0.833     0.004    -0.837     1.329     0.930    -2.056
  31       0.833     0.004    -0.837    -1.329     0.930     2.056
  32       0.833     0.004    -0.837     1.329     0.930    -2.056
  33     -90.369    96.903    -6.534   -62.200    27.515   -34.672
  34     -90.369    96.903    -6.534    62.200    27.515    34.672
  35     -90.369    96.903    -6.534   -62.200    27.515   -34.672
  36     -90.369    96.903    -6.534    62.200    27.515    34.672
```

For an error bar it is repeated in LAK+U, on a 5×3×3 mesh of k-points. Its settings, its last cycles and its gradients are:

```
ENCUT = 600
LASPH = True
EDIFF = 7.2e-06
ISMEAR = 0
SIGMA = 0.03
ISPIN = 2
LDAU = True
LDAUL = -1 -1 3
LDAUU = 0.0 0.0 6.3
METAGGA = LAK
LEFG = True
LHYPERFINE = True
NGYROMAG = 1 1 1

       N       E                     dE             d eps       ncg     rms          rms(c)
DAV:  35    -0.481331361879E+02   -0.72522E-04   -0.40565E-05  9608   0.312E-02    0.173E-02
DAV:  36    -0.481331668074E+02   -0.30619E-04   -0.23594E-05  8608   0.210E-02    0.167E-02
DAV:  37    -0.481331722293E+02   -0.54219E-05   -0.69531E-06  7360   0.134E-02
   1 F= -.48133172E+02 E0= -.48133172E+02  d E =-.134449E-37  mag=     4.0000

Electric field gradients (V/A^2)
---------------------------------------------------------------------
 ion       V_xx      V_yy      V_zz      V_xy      V_xz      V_yz
---------------------------------------------------------------------
   1     -50.128    47.278     2.850    42.995   -32.796   -85.301
   2     -50.128    47.278     2.850   -42.995   -32.796    85.301
   3     -50.128    47.278     2.850    42.995   -32.796   -85.301
   4     -50.128    47.278     2.850   -42.995   -32.796    85.301
   5     -30.983     0.348    30.635    43.806   -56.108   -87.201
   6     -30.983     0.348    30.635   -43.806   -56.108    87.201
   7     -30.983     0.348    30.635    43.806   -56.108   -87.201
   8     -30.983     0.348    30.635   -43.806   -56.108    87.201
   9      78.756   -63.850   -14.906    -4.830    93.886    -2.763
  10      78.756   -63.850   -14.906     4.830    93.886     2.763
  11      78.756   -63.850   -14.906    -4.830    93.886    -2.763
  12      78.756   -63.850   -14.906     4.830    93.886     2.763
  13      62.376   -68.351     5.975     3.286    90.421     1.450
  14      62.376   -68.351     5.975    -3.286    90.421    -1.450
  15      62.376   -68.351     5.975     3.286    90.421     1.450
  16      62.376   -68.351     5.975    -3.286    90.421    -1.450
  17     -25.224    -0.849    26.073   -57.165   -60.620    74.992
  18     -25.224    -0.849    26.073    57.165   -60.620   -74.992
  19     -25.224    -0.849    26.073   -57.165   -60.620    74.992
  20     -25.224    -0.849    26.073    57.165   -60.620   -74.992
  21     -36.890    47.187   -10.297   -56.364   -41.180    78.588
  22     -36.890    47.187   -10.297    56.364   -41.180   -78.588
  23     -36.890    47.187   -10.297   -56.364   -41.180    78.588
  24     -36.890    47.187   -10.297    56.364   -41.180   -78.588
  25       8.623    23.711   -32.333    10.326     1.080     7.710
  26       8.623    23.711   -32.333   -10.326     1.080    -7.710
  27       8.623    23.711   -32.333    10.326     1.080     7.710
  28       8.623    23.711   -32.333   -10.326     1.080    -7.710
  29       0.879    -0.026    -0.854    -1.369     0.979     2.109
  30       0.879    -0.026    -0.854     1.369     0.979    -2.109
  31       0.879    -0.026    -0.854    -1.369     0.979     2.109
  32       0.879    -0.026    -0.854     1.369     0.979    -2.109
  33     -88.632    98.752   -10.119   -63.378    26.252   -34.814
  34     -88.632    98.752   -10.119    63.378    26.252    34.814
  35     -88.632    98.752   -10.119   -63.378    26.252   -34.814
  36     -88.632    98.752   -10.119    63.378    26.252    34.814
```

In r²SCAN, every nucleus was given a gyromagnetic ratio of 1 MHz/T, so a coupling in MHz, times half of the cell's moment of 4.000 μB, is a field in tesla.

```
Fermi contact (isotropic) hyperfine coupling parameter (MHz)
 -------------------------------------------------------------
  ion      A_pw      A_1PS     A_1AE     A_1c      A_tot
 -------------------------------------------------------------
   1      -0.016    -0.016    -0.079     0.011    -0.079
   2      -0.016    -0.016    -0.079     0.011    -0.079
   3      -0.016    -0.016    -0.079     0.011    -0.079
   4      -0.016    -0.016    -0.079     0.011    -0.079
   5      -0.011    -0.011    -0.066     0.007    -0.066
   6      -0.011    -0.011    -0.066     0.007    -0.066
   7      -0.011    -0.011    -0.066     0.007    -0.066
   8      -0.011    -0.011    -0.066     0.007    -0.066
   9      -0.014    -0.014    -0.082     0.009    -0.081
  10      -0.014    -0.014    -0.082     0.009    -0.081
  11      -0.014    -0.014    -0.082     0.009    -0.081
  12      -0.014    -0.014    -0.082     0.009    -0.081
  13      -0.014    -0.014    -0.076     0.010    -0.076
  14      -0.014    -0.014    -0.076     0.010    -0.076
  15      -0.014    -0.014    -0.076     0.010    -0.076
  16      -0.014    -0.014    -0.076     0.010    -0.076
  17      -0.018    -0.018    -0.096     0.012    -0.096
  18      -0.018    -0.018    -0.096     0.012    -0.096
  19      -0.018    -0.018    -0.096     0.012    -0.096
  20      -0.018    -0.018    -0.096     0.012    -0.096
  21      -0.019    -0.019    -0.116     0.012    -0.116
  22      -0.019    -0.019    -0.116     0.012    -0.116
  23      -0.019    -0.019    -0.116     0.012    -0.116
  24      -0.019    -0.019    -0.116     0.012    -0.116
  25      -0.052    -0.052    -0.173     0.040    -0.173
  26      -0.052    -0.052    -0.173     0.040    -0.173
  27      -0.052    -0.052    -0.173     0.040    -0.173
  28      -0.052    -0.052    -0.173     0.040    -0.173
  29       0.000     0.000    -0.020    -0.001    -0.020
  30       0.000     0.000    -0.020    -0.001    -0.020
  31       0.000     0.000    -0.020    -0.001    -0.020
  32       0.000     0.000    -0.020    -0.001    -0.020
  33       5.238     5.264    18.956   -21.302    18.931
  34       5.238     5.264    18.956   -21.302    18.931
  35       5.238     5.264    18.956   -21.302    18.931
  36       5.238     5.264    18.956   -21.302    18.931

Dipolar hyperfine coupling parameters (MHz)
 ---------------------------------------------------------------------
  ion      A_xx      A_yy      A_zz      A_xy      A_xz      A_yz
 ---------------------------------------------------------------------
   1      -0.018    -0.001     0.019     0.004    -0.001    -0.020
   2      -0.018    -0.001     0.019    -0.004    -0.001     0.020
   3      -0.018    -0.001     0.019     0.004    -0.001    -0.020
   4      -0.018    -0.001     0.019    -0.004    -0.001     0.020
   5      -0.025     0.007     0.019     0.004     0.006    -0.015
   6      -0.025     0.007     0.019    -0.004     0.006     0.015
   7      -0.025     0.007     0.019     0.004     0.006    -0.015
   8      -0.025     0.007     0.019    -0.004     0.006     0.015
   9       0.029    -0.022    -0.008    -0.005     0.031     0.004
  10       0.029    -0.022    -0.008     0.005     0.031    -0.004
  11       0.029    -0.022    -0.008    -0.005     0.031     0.004
  12       0.029    -0.022    -0.008     0.005     0.031    -0.004
  13      -0.014    -0.019     0.032    -0.006     0.002     0.003
  14      -0.014    -0.019     0.032     0.006     0.002    -0.003
  15      -0.014    -0.019     0.032    -0.006     0.002     0.003
  16      -0.014    -0.019     0.032     0.006     0.002    -0.003
  17      -0.002     0.008    -0.006    -0.017    -0.017     0.021
  18      -0.002     0.008    -0.006     0.017    -0.017    -0.021
  19      -0.002     0.008    -0.006    -0.017    -0.017     0.021
  20      -0.002     0.008    -0.006     0.017    -0.017    -0.021
  21       0.005    -0.006     0.000    -0.018    -0.020     0.013
  22       0.005    -0.006     0.000     0.018    -0.020    -0.013
  23       0.005    -0.006     0.000    -0.018    -0.020     0.013
  24       0.005    -0.006     0.000     0.018    -0.020    -0.013
  25       0.014     0.031    -0.045     0.013    -0.015     0.009
  26       0.014     0.031    -0.045    -0.013    -0.015    -0.009
  27       0.014     0.031    -0.045     0.013    -0.015     0.009
  28       0.014     0.031    -0.045    -0.013    -0.015    -0.009
  29      -0.003    -0.008     0.011     0.000     0.000    -0.001
  30      -0.003    -0.008     0.011    -0.000     0.000     0.001
  31      -0.003    -0.008     0.011     0.000     0.000    -0.001
  32      -0.003    -0.008     0.011    -0.000     0.000     0.001
  33      -0.312     0.367    -0.055    -0.393     0.352     0.007
  34      -0.312     0.367    -0.055     0.393     0.352    -0.007
  35      -0.312     0.367    -0.055    -0.393     0.352     0.007
  36      -0.312     0.367    -0.055     0.393     0.352    -0.007
```

In LAK, every nucleus was given a gyromagnetic ratio of 1 MHz/T, so a coupling in MHz, times half of the cell's moment of 4.000 μB, is a field in tesla.

```
Fermi contact (isotropic) hyperfine coupling parameter (MHz)
 -------------------------------------------------------------
  ion      A_pw      A_1PS     A_1AE     A_1c      A_tot
 -------------------------------------------------------------
   1      -0.018    -0.018    -0.093     0.012    -0.093
   2      -0.018    -0.018    -0.093     0.012    -0.093
   3      -0.018    -0.018    -0.093     0.012    -0.093
   4      -0.018    -0.018    -0.093     0.012    -0.093
   5      -0.012    -0.012    -0.072     0.007    -0.072
   6      -0.012    -0.012    -0.072     0.007    -0.072
   7      -0.012    -0.012    -0.072     0.007    -0.072
   8      -0.012    -0.012    -0.072     0.007    -0.072
   9      -0.015    -0.015    -0.096     0.009    -0.096
  10      -0.015    -0.015    -0.096     0.009    -0.096
  11      -0.015    -0.015    -0.096     0.009    -0.096
  12      -0.015    -0.015    -0.096     0.009    -0.096
  13      -0.016    -0.016    -0.089     0.010    -0.089
  14      -0.016    -0.016    -0.089     0.010    -0.089
  15      -0.016    -0.016    -0.089     0.010    -0.089
  16      -0.016    -0.016    -0.089     0.010    -0.089
  17      -0.023    -0.023    -0.136     0.014    -0.136
  18      -0.023    -0.023    -0.136     0.014    -0.136
  19      -0.023    -0.023    -0.136     0.014    -0.136
  20      -0.023    -0.023    -0.136     0.014    -0.136
  21      -0.023    -0.023    -0.138     0.014    -0.138
  22      -0.023    -0.023    -0.138     0.014    -0.138
  23      -0.023    -0.023    -0.138     0.014    -0.138
  24      -0.023    -0.023    -0.138     0.014    -0.138
  25      -0.061    -0.061    -0.208     0.048    -0.208
  26      -0.061    -0.061    -0.208     0.048    -0.208
  27      -0.061    -0.061    -0.208     0.048    -0.208
  28      -0.061    -0.061    -0.208     0.048    -0.208
  29       0.000     0.000    -0.040    -0.002    -0.040
  30       0.000     0.000    -0.040    -0.002    -0.040
  31       0.000     0.000    -0.040    -0.002    -0.040
  32       0.000     0.000    -0.040    -0.002    -0.040
  33       5.183     5.253   -20.575   -21.352   -20.645
  34       5.183     5.253   -20.575   -21.352   -20.645
  35       5.183     5.253   -20.575   -21.352   -20.645
  36       5.183     5.253   -20.575   -21.352   -20.645

Dipolar hyperfine coupling parameters (MHz)
 ---------------------------------------------------------------------
  ion      A_xx      A_yy      A_zz      A_xy      A_xz      A_yz
 ---------------------------------------------------------------------
   1      -0.015     0.001     0.014     0.001    -0.001    -0.021
   2      -0.015     0.001     0.014    -0.001    -0.001     0.021
   3      -0.015     0.001     0.014     0.001    -0.001    -0.021
   4      -0.015     0.001     0.014    -0.001    -0.001     0.021
   5      -0.026     0.006     0.020     0.002     0.005    -0.014
   6      -0.026     0.006     0.020    -0.002     0.005     0.014
   7      -0.026     0.006     0.020     0.002     0.005    -0.014
   8      -0.026     0.006     0.020    -0.002     0.005     0.014
   9       0.027    -0.021    -0.006    -0.007     0.030     0.007
  10       0.027    -0.021    -0.006     0.007     0.030    -0.007
  11       0.027    -0.021    -0.006    -0.007     0.030     0.007
  12       0.027    -0.021    -0.006     0.007     0.030    -0.007
  13      -0.014    -0.017     0.030    -0.007     0.002     0.007
  14      -0.014    -0.017     0.030     0.007     0.002    -0.007
  15      -0.014    -0.017     0.030    -0.007     0.002     0.007
  16      -0.014    -0.017     0.030     0.007     0.002    -0.007
  17      -0.004     0.009    -0.005    -0.015    -0.017     0.022
  18      -0.004     0.009    -0.005     0.015    -0.017    -0.022
  19      -0.004     0.009    -0.005    -0.015    -0.017     0.022
  20      -0.004     0.009    -0.005     0.015    -0.017    -0.022
  21       0.006    -0.004    -0.002    -0.018    -0.017     0.012
  22       0.006    -0.004    -0.002     0.018    -0.017    -0.012
  23       0.006    -0.004    -0.002    -0.018    -0.017     0.012
  24       0.006    -0.004    -0.002     0.018    -0.017    -0.012
  25       0.012     0.033    -0.045     0.018    -0.015     0.005
  26       0.012     0.033    -0.045    -0.018    -0.015    -0.005
  27       0.012     0.033    -0.045     0.018    -0.015     0.005
  28       0.012     0.033    -0.045    -0.018    -0.015    -0.005
  29      -0.003    -0.008     0.011     0.000    -0.000    -0.001
  30      -0.003    -0.008     0.011    -0.000    -0.000     0.001
  31      -0.003    -0.008     0.011     0.000    -0.000    -0.001
  32      -0.003    -0.008     0.011    -0.000    -0.000     0.001
  33      -0.507     0.503     0.004    -0.550     0.418    -0.067
  34      -0.507     0.503     0.004     0.550     0.418     0.067
  35      -0.507     0.503     0.004    -0.550     0.418    -0.067
  36      -0.507     0.503     0.004     0.550     0.418     0.067
```

At F3, atom 9 of the table, the tensor's principal values are -66.75, -74.95 and 141.70 V/Å². As 1 V/Å² is 10²⁰ V/m², Vzz = 14.170×10²¹ V/m², and η = |-6.675 − (-7.495)|/14.170 = 0.06.

| Site | Atoms | Vzz (10²¹ V/m²) | η |
| --- | --- | --- | --- |
| F1 | 4 | +13.288 ± 0.340 | 0.04 ± 0.01 |
| F2 | 4 | +13.812 ± 0.355 | 0.09 ± <0.01 |
| F3 | 4 | +14.170 ± 0.470 | 0.06 ± 0.01 |
| F4 | 4 | +13.179 ± 0.283 | 0.08 ± 0.01 |
| F5 | 4 | +13.698 ± 0.432 | 0.07 ± <0.01 |
| F6 | 4 | +13.484 ± 0.373 | 0.03 ± 0.01 |
| F7 | 4 | -3.728 ± 0.391 | 0.83 ± 0.04 |
| Si1 | 4 | -0.314 ± 0.010 | 0.27 ± 0.02 |

A contact field is the valence coupling A_tot and the core's A_1c together. The table's values are r²SCAN's, but for its last column. At F7 the field is (-0.173 + (0.040)) × 2.000 = -0.27 T. A negative field opposes the cell's net magnetic moment. Moments are those inside a sphere round each atom.

| Site | Moment (μB) | Valence part (T) | Core part (T) | Contact field (T) | Largest dipolar part (T) | Contact field in LAK (T) |
| --- | --- | --- | --- | --- | --- | --- |
| F1 | -0.001 | -0.16 | +0.02 | -0.14 ± 0.03 | +0.06 | -0.16 |
| F2 | -0.001 | -0.13 | +0.01 | -0.12 ± 0.01 | +0.06 | -0.13 |
| F3 | -0.001 | -0.16 | +0.02 | -0.14 ± 0.03 | +0.09 | -0.17 |
| F4 | -0.001 | -0.15 | +0.02 | -0.13 ± 0.03 | +0.06 | -0.16 |
| F5 | -0.002 | -0.19 | +0.02 | -0.17 ± 0.08 | +0.07 | -0.24 |
| F6 | -0.002 | -0.23 | +0.02 | -0.21 ± 0.04 | +0.07 | -0.25 |
| F7 | -0.005 | -0.35 | +0.08 | -0.27 ± 0.05 | -0.10 | -0.32 |
| Si1 | +0.000 | -0.04 | +0.00 | -0.04 ± 0.04 | +0.02 | -0.08 |

### Cu2SiS3, a competing phase

Within 0.02 Å its space group is Cc, and its cell of 12 atoms has these vectors in Å, which fix x, y and z: a₁ = (1.9346, 0.0000, -5.9568); a₂ = (-6.2793, 0.0000, 0.0332); a₃ = (-3.1397, 5.5297, 0.0166). Each atom's number in VASP's tables for this cell (a supercell has its own), its site and its fractional coordinates are:

```
  1 Si1   0.97962 0.06089 0.82995
  2 Si1   0.47962 0.89084 0.17005
  3 S1    0.88223 0.35499 0.52151
  4 S1    0.38223 0.87650 0.47849
  5 S2    0.35517 0.18661 0.84860
  6 S2    0.85517 0.03522 0.15140
  7 S3    0.88290 0.70918 0.83144
  8 S3    0.38290 0.54063 0.16856
  9 Cu1   0.00260 0.75310 0.48934
 10 Cu1   0.50260 0.24244 0.51066
 11 Cu2   0.50018 0.58426 0.82527
 12 Cu2   0.00018 0.40953 0.17473
```

| Site | Atoms in the cell | Neighbours (within 1.2 times either atom's nearest, as they are or scaled by covalent radii, with no atom but hydrogen between; a cation among anions lists only those) |
| --- | --- | --- |
| Si1 | 2 | 4 S at 2.09–2.24 Å |
| S1 | 2 | 1 Si at 2.09 Å; 3 Cu at 2.26–2.28 Å |
| S2 | 2 | 2 Si at 2.21–2.24 Å; 2 Cu at 2.29–2.31 Å |
| S3 | 2 | 1 Si at 2.09 Å; 3 Cu at 2.27–2.28 Å |
| Cu1 | 2 | 4 S at 2.26–2.29 Å |
| Cu2 | 2 | 4 S at 2.26–2.31 Å |

The main run is in r²SCAN, on a 4×5×4 mesh of k-points. Its settings, its last cycles and its gradients are:

```
ENCUT = 600
LASPH = True
EDIFF = 2.4e-06
ISMEAR = 0
SIGMA = 0.03
METAGGA = R2SCAN
LEFG = True

       N       E                     dE             d eps       ncg     rms          rms(c)
DAV:   8    -0.115548907208E+03    0.48847E-04   -0.65443E-04  7164   0.490E-01    0.242E-02
DAV:   9    -0.115548917462E+03   -0.10255E-04   -0.88988E-05  6012   0.536E-02    0.213E-02
DAV:  10    -0.115548918122E+03   -0.65954E-06   -0.23513E-05  6932   0.866E-02
   1 F= -.11554892E+03 E0= -.11554892E+03  d E =-.181021E-45

Electric field gradients (V/A^2)
---------------------------------------------------------------------
 ion       V_xx      V_yy      V_zz      V_xy      V_xz      V_yz
---------------------------------------------------------------------
   1     -24.666    -0.085    24.752   -18.127    -4.941     7.084
   2     -24.666    -0.086    24.752    18.126    -4.941    -7.084
   3     -19.343    47.786   -28.443    62.532   -27.671   -36.810
   4     -19.343    47.786   -28.443   -62.533   -27.671    36.808
   5     -60.842    -6.008    66.851    59.853   -18.257   -30.687
   6     -60.843    -6.008    66.851   -59.853   -18.256    30.687
   7      86.452   -42.716   -43.736    -6.716    42.229     2.220
   8      86.453   -42.717   -43.736     6.715    42.228    -2.221
   9      -6.964    14.495    -7.531     0.548     1.317    -7.563
  10      -6.964    14.496    -7.531    -0.578     1.316     7.565
  11      35.158   -27.338    -7.820     3.905    -2.297     0.525
  12      35.159   -27.336    -7.823    -3.926    -2.293    -0.527
```

For an error bar it is repeated in LAK, on a 4×5×4 mesh of k-points. Its settings, its last cycles and its gradients are:

```
ENCUT = 600
LASPH = True
EDIFF = 2.4e-06
ISMEAR = 0
SIGMA = 0.03
METAGGA = LAK
LEFG = True

       N       E                     dE             d eps       ncg     rms          rms(c)
DAV:  10     0.177314556719E+02   -0.49595E-04   -0.41437E-05  7404   0.778E-02    0.808E-03
DAV:  11     0.177314260075E+02   -0.29664E-04   -0.10464E-05  4620   0.201E-02    0.338E-03
DAV:  12     0.177314277864E+02    0.17789E-05   -0.59605E-07  3107   0.103E-02
   1 F= 0.17731428E+02 E0= 0.17731428E+02  d E =-.718871E-61

Electric field gradients (V/A^2)
---------------------------------------------------------------------
 ion       V_xx      V_yy      V_zz      V_xy      V_xz      V_yz
---------------------------------------------------------------------
   1     -25.290    -0.182    25.472   -18.851    -4.989     7.393
   2     -25.290    -0.182    25.472    18.850    -4.988    -7.393
   3     -20.364    52.292   -31.928    67.782   -29.394   -39.865
   4     -20.363    52.291   -31.928   -67.783   -29.393    39.863
   5     -65.735    -6.186    71.921    64.877   -19.570   -34.073
   6     -65.735    -6.186    71.921   -64.877   -19.569    34.073
   7      94.415   -47.386   -47.029    -6.774    45.395     2.110
   8      94.417   -47.387   -47.029     6.773    45.394    -2.111
   9      -6.731    14.872    -8.141     0.823     1.836    -8.264
  10      -6.731    14.871    -8.141    -0.853     1.835     8.266
  11      37.267   -29.274    -7.993     3.933    -2.822     0.610
  12      37.268   -29.272    -7.996    -3.953    -2.818    -0.612
```

At Cu2, atom 11 of the table, the tensor's principal values are -7.92, -27.60 and 35.52 V/Å². As 1 V/Å² is 10²⁰ V/m², Vzz = 3.552×10²¹ V/m², and η = |-0.792 − (-2.760)|/3.552 = 0.55. Its coupling is C_Q = eQVzz/h = 0.02418 × (-220) × (3.552) = -18.895 MHz.

| Site | Atoms | Vzz (10²¹ V/m²) | η |
| --- | --- | --- | --- |
| Si1 | 2 | -3.430 ± 0.110 | 0.67 ± <0.01 |
| S1 | 2 | +10.137 ± 0.864 | 0.15 ± 0.01 |
| S2 | 2 | -9.927 ± 0.810 | 0.80 ± 0.01 |
| S3 | 2 | +9.919 ± 0.877 | 0.16 ± 0.02 |
| Cu1 | 2 | +1.684 ± 0.069 | 0.24 ± 0.08 |
| Cu2 | 2 | +3.552 ± 0.215 | 0.55 ± 0.01 |

| Site | Nucleus | C_Q (MHz) | Lines with no applied or hyperfine field (MHz) |
| --- | --- | --- | --- |
| S1 | ³³S | -17.01 ± 1.45 | 8.54 |
| S2 | ³³S | +16.66 ± 1.36 | 9.17 |
| S3 | ³³S | -16.64 ± 1.47 | 8.36 |
| Cu1 | ⁶³Cu | -8.96 ± 0.37 | 4.52 |
| Cu2 | ⁶³Cu | -18.90 ± 1.14 | 9.92 |

### Pictures

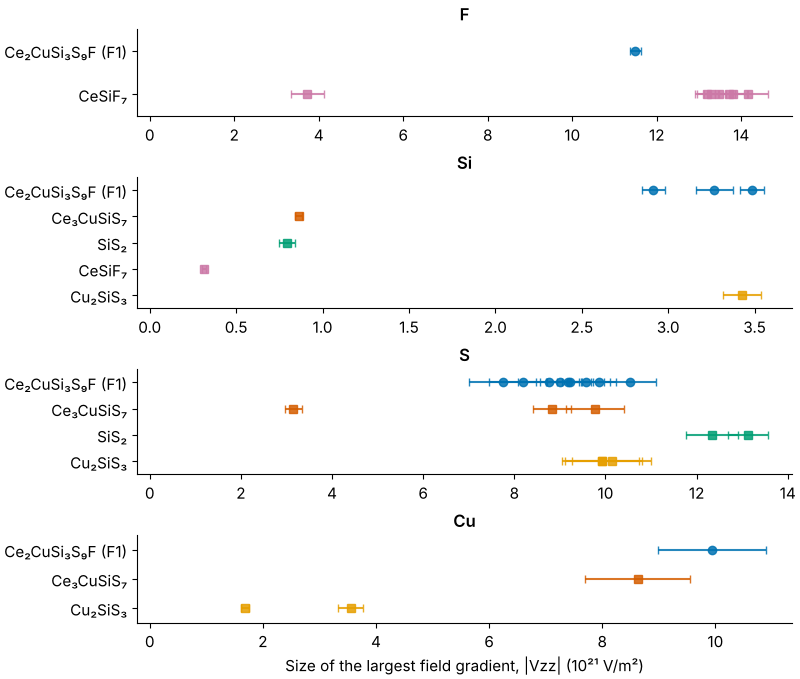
The size of the largest principal field gradient, |Vzz|, at each site of Ce2CuSi3S9F (F1), as circles, and of its competing phases, as squares, in VASP's r²SCAN+U. A bar is the change to LAK. Each element has its own scale.


Each is the whole time from the start to the converged result. Like runs can differ several times over from one machine to another.

```
```

Further known sources of error: the PAW files or their frozen cores.

